# Simulated properties of Ag4B2OF8, polymorph S38 (part 1 of 2)

The nominal charges in Ag4B2OF8 are Ag +1, B +3, O -2 and F -1. A structure search gave the polymorphs and their orderings their names. “The learned potential” is the interatomic potential of that search. PET-MAD and PET-OMat are open learned potentials, and are named wherever they're used. Our DFT code, like VASP, is a plane-wave DFT code. These logs supplement a report on the compound, whose other calculations supply the inputs that aren't derived here.

S38, an ordered state, as relaxed in r²SCAN+rVV10 with no U, in fractional coordinates:
P1; a 6.671, b 6.678, c 9.382, α 95.9, β 96.7, γ 116.1
Ag 0.247 0.462 0.074
Ag 0.711 0.418 0.938
Ag 0.483 0.942 0.006
Ag 0.983 0.941 0.005
Ag 0.039 0.718 0.342
Ag 0.386 0.535 0.673
Ag 0.568 0.342 0.339
Ag 0.916 0.159 0.669
B 0.995 0.208 0.342
B 0.311 0.014 0.652
B 0.645 0.863 0.359
B 0.961 0.669 0.670
O 0.850 0.060 0.424
O 0.106 0.817 0.587
F 0.809 0.460 0.580
F 0.584 0.707 0.456
F 0.372 0.170 0.556
F 0.147 0.417 0.432
F 0.436 0.237 0.091
F 0.897 0.198 0.909
F 0.287 0.126 0.783
F 0.873 0.256 0.226
F 0.082 0.622 0.786
F 0.669 0.751 0.228
F 0.128 0.120 0.277
F 0.492 0.962 0.692
F 0.464 0.916 0.320
F 0.827 0.757 0.734
F 0.060 0.681 0.103
F 0.522 0.641 0.920
Ag has 2 to 7 O/F at 2.21–2.74 Å (uncounted ones from 2.64); B has 4 O/F at 1.41–1.43 Å.
By those neighbours, the Ag polyhedra share corners and edges with one another and form a three-dimensional network; the B polyhedra share corners with one another and form isolated groups. All the bonds between cations and anions together form a three-dimensional network.

A calculation below may use another cell or other axes, or relax the structure again.

## Elastic constants of Ag4B2OF8, polymorph S38

The elastic tensor says how hard the crystal is to deform in each way, and so whether it is mechanically stable, how stiff a polycrystal or a film of it would be, and how fast sound travels in it. It is found here by straining the cell a little, relaxing the atoms and reading the stress.

### The set-up

The calculations are in VASP, with the projector augmented-wave method, plane waves up to 600 eV and r²SCAN+rVV10. The cell has 30 atoms, and its k-mesh is 3×3×2, centred on Γ. There is no spin polarisation or spin–orbit coupling. Every distorted cell keeps that mesh and the same Fourier grids, of which the finer is 96×96×144, so that the errors of the grids cancel between cells. VASP calculates one fixed geometry at a time, which is called a point, and a quasi-Newton optimiser outside it moves the atoms between points, with a first guess at the curvatures that it corrects as it goes. The first point of a run starts from rough orbitals in PBE.

These settings move the minimum a little, so the cell was relaxed again, from where an earlier relaxation had ended, and then the atoms alone. The points' volumes were 367.23, 359.93, 366.85, 366.85, 366.85, 366.85, 366.85, 366.85, 366.85, 366.85, 366.85, 366.85 and 366.85 Å³. The second is a deliberate change, which tests the stress against the energy. A soft crystal's stress depends strongly on where its atoms sit, so the limit on forces is 3 meV/Å, or 6 after eight points. VASP's input for the last of these points was:

```
ENCUT = 600
PREC = Normal
LASPH = True
GGA_COMPAT = False
LMAXMIX = 6
LREAL = False
ISIF = 2
ALGO = Normal
EDIFF = 1.5e-06
NELM = 100
NELMIN = 14
NBANDS = 171
ISMEAR = 0
SIGMA = 0.03
NGXF = 96
NGYF = 96
NGZF = 144
NGX = 48
NGY = 48
NGZ = 60
AMIX = 0.4
AMIX_MAG = 0.6
BMIX_MAG = 0.3
AMIN = 0.1
METAGGA = R2SCAN
LUSE_VDW = True
IVDW_NL = 2
BPARAM = 11.95
CPARAM = 0.0093
```

At the first point the electrons settled in these cycles, whose columns are the step, the energy in eV, its change, the change of the band energy, the number of evaluations, and the residuals of the orbitals and of the density:

```
DAV:   1    -0.297036869070E+03   -0.29704E+03   -0.77403E+00  4824   0.173E+01    0.276E+00
DAV:   2    -0.296939802906E+03    0.97066E-01   -0.54880E-01  5112   0.743E+00    0.143E+00
DAV:   3    -0.296930866259E+03    0.89366E-02   -0.11371E-01  5040   0.204E+00    0.705E-01
DAV:   4    -0.296929244240E+03    0.16220E-02   -0.13674E-02  5104   0.970E-01    0.238E-01
DAV:   5    -0.296928598375E+03    0.64587E-03   -0.34556E-03  5936   0.452E-01    0.628E-02
DAV:   6    -0.296928674787E+03   -0.76412E-04   -0.95087E-04  5144   0.233E-01    0.414E-02
DAV:   7    -0.296928648703E+03    0.26084E-04   -0.16845E-04  5416   0.142E-01    0.200E-02
DAV:   8    -0.296928659911E+03   -0.11208E-04   -0.76301E-05  5128   0.617E-02    0.112E-02
DAV:   9    -0.296928660907E+03   -0.99620E-06   -0.17324E-05  3760   0.362E-02    0.586E-03
DAV:  10    -0.296928661793E+03   -0.88547E-06   -0.10876E-06  2352   0.120E-02
```

For each point the next listing has VASP's last cycle, its energy in eV and its stress, and then the largest force. The stress is in kbar, in the order xx, yy, zz, xy, yz, zx, and is positive in compression. Below, stresses are multiplied by −0.1, to be in GPa and positive in tension, and are put in the order xx, yy, zz, yz, xz, xy.

```
point 1
DAV:  10    -0.296928661793E+03   -0.88547E-06   -0.10876E-06  2352   0.120E-02
   1 F= -.29692866E+03 E0= -.29692866E+03  d E =-.191172E-17
  in kB      -7.28779    -7.24885    -7.00714     0.18786     0.01197    -0.06246
  largest force 25.5 meV/Å
point 2
DAV:  11    -0.296902943990E+03    0.32016E-06   -0.21583E-06  2328   0.136E-02
   1 F= -.29690294E+03 E0= -.29690294E+03  d E =-.251348E-18
  in kB       4.24001     4.68639     4.81183     0.22552     0.13852    -0.07847
  largest force 30.2 meV/Å
point 3
DAV:  11    -0.296929614860E+03    0.92637E-06   -0.93208E-07  2344   0.994E-03
   1 F= -.29692961E+03 E0= -.29692961E+03  d E =-.137724E-15
  in kB      -6.57880    -6.62221    -6.53825    -0.02047     0.02666    -0.03041
  largest force 9.5 meV/Å
point 4
DAV:   5    -0.296929615640E+03   -0.65265E-08   -0.26585E-07  2080   0.465E-03
   1 F= -.29692962E+03 E0= -.29692962E+03  d E =-.614340E-14
  in kB      -6.57156    -6.61430    -6.52740    -0.02483     0.02591    -0.02938
  largest force 8.8 meV/Å
point 5
DAV:   9    -0.296929724835E+03    0.87245E-06   -0.19453E-06  2264   0.175E-02
   1 F= -.29692972E+03 E0= -.29692972E+03  d E =-.939648E-13
  in kB      -6.48605    -6.75633    -6.46345    -0.16462     0.06754    -0.07766
  largest force 5.2 meV/Å
point 6
DAV:   9    -0.296929680220E+03   -0.35659E-06   -0.56446E-06  2912   0.181E-02
   1 F= -.29692968E+03 E0= -.29692968E+03  d E =-.258154E-12
  in kB      -6.49756    -6.91854    -6.41329    -0.26890     0.05988    -0.11261
  largest force 3.5 meV/Å
point 7
DAV:  12    -0.296924655715E+03    0.74111E-06   -0.14205E-05  4840   0.271E-02
   1 F= -.29692466E+03 E0= -.29692466E+03  d E =-.406347E-83
  in kB      -7.28218    -8.61016    -6.87556    -0.95120     0.12028    -0.41017
  largest force 52.8 meV/Å
point 8
DAV:  14    -0.296929556656E+03   -0.29647E-06   -0.11880E-06  2080   0.920E-03
   1 F= -.29692956E+03 E0= -.29692956E+03  d E =-.810043E-12
  in kB      -6.48475    -7.00460    -6.36718    -0.32871     0.03852    -0.10671
  largest force 4.9 meV/Å
point 9
DAV:  14    -0.296929668075E+03   -0.67346E-07   -0.19575E-07  1936   0.362E-03
   1 F= -.29692967E+03 E0= -.29692967E+03  d E =-.593949E-12
  in kB      -6.51015    -6.95554    -6.42739    -0.27612     0.05078    -0.10157
  largest force 3.4 meV/Å
point 10
DAV:  14    -0.296929618167E+03   -0.40309E-08   -0.32309E-08  1840   0.160E-03
   1 F= -.29692962E+03 E0= -.29692962E+03  d E =-.868254E-12
  in kB      -6.48166    -6.94566    -6.41744    -0.27671     0.03963    -0.08029
  largest force 4.5 meV/Å
point 11
DAV:  14    -0.296929650323E+03   -0.22264E-08   -0.23204E-08  1840   0.138E-03
   1 F= -.29692965E+03 E0= -.29692965E+03  d E =-.793589E-12
  in kB      -6.51370    -6.94041    -6.43381    -0.26463     0.03968    -0.08658
  largest force 3.7 meV/Å
point 12
DAV:  14    -0.296929664541E+03    0.24665E-08   -0.13686E-08  1840   0.111E-03
   1 F= -.29692966E+03 E0= -.29692966E+03  d E =-.800734E-12
  in kB      -6.51088    -6.91236    -6.43572    -0.24970     0.03861    -0.08265
  largest force 2.9 meV/Å
point 13
DAV:  14    -0.296929664547E+03    0.26193E-09   -0.57949E-10  1816   0.180E-04
   1 F= -.29692966E+03 E0= -.29692966E+03  d E =-.801075E-12
  in kB      -6.51241    -6.91387    -6.43718    -0.24974     0.03867    -0.08277
  largest force 3.0 meV/Å
```

The last point's cell, and its atoms' positions in Å and forces in eV/Å, follow. The atoms are in the order 4 B, 2 O, 16 F and 8 Ag.

```
  volume of cell :      366.85
      direct lattice vectors                 reciprocal lattice vectors
     2.934404226 -5.991639865 -0.003577405     0.000010369 -0.166876790 -0.029055945
    -6.666810254 -0.000980675  0.003253068    -0.150000939 -0.073444603 -0.030686392
     1.095712858  1.598986817 -9.183057790    -0.000053141  0.000038992 -0.108895741

 POSITION                                       TOTAL-FORCE (eV/Angst)
 -----------------------------------------------------------------------------------
      3.01073     -3.69044     -6.04991        -0.000220     -0.000085      0.000208
     -1.31279     -5.34977     -3.20038        -0.000668      0.000000      0.000248
     -1.26321      0.20554     -5.88021         0.000083     -0.000262     -0.000167
      1.07953     -1.45055     -3.02980         0.000312      0.000198      0.000030
      2.38563     -4.70697     -5.29389         0.000133     -0.000083     -0.000176
     -4.96946     -0.43254     -3.78563        -0.000450     -0.000365     -0.000022
      0.77364     -2.56149     -3.84703         0.000311     -0.000549      0.000370
     -1.29188     -0.89289     -4.99621        -0.000472     -0.000013      0.000265
     -1.28195     -4.25030     -4.08328        -0.000005     -0.000025     -0.000502
     -3.35173     -2.58081     -5.22845         0.000047     -0.000016      0.000190
     -0.53247     -3.11523     -8.34038        -0.000544     -0.001218     -0.000707
      1.76830     -4.65353     -0.84504        -0.000202     -0.000785     -0.000028
     -1.92806     -4.89654     -1.98723        -0.000194     -0.000313      0.000489
      2.18813     -3.22161     -7.11940        -0.000180     -0.000276      0.000378
     -4.75861     -1.91846     -1.96187        -0.000819      0.000062     -0.000185
     -0.64304     -0.24570     -7.09113        -0.000503      0.000066      0.001090
     -2.43639     -4.11866     -6.64362         0.000294      0.000461      0.000329
     -2.92200      0.27511     -2.86411         0.000967     -0.000281      0.000443
     -2.58947      0.56637     -6.21725         0.000200      0.000023     -0.000444
     -0.13902     -1.02701     -2.42694         0.000151     -0.000274     -0.001224
     -4.35343     -0.47698     -8.23960         0.000265     -0.000351      0.000229
     -2.05534     -2.01784     -0.73184         0.000039     -0.000663     -0.000258
     -2.43020     -1.74823     -8.50012         0.001091     -0.000833     -0.000728
     -0.15739     -3.39593     -0.57431         0.000267     -0.000574     -0.000682
     -2.23230      1.21774     -9.13080         0.002790      0.001190      0.000059
      1.09810      1.22114     -9.12382         0.001526      0.001227     -0.000632
     -4.87728     -0.64270     -6.04135         0.000923      0.001339      0.001796
     -2.35959     -2.25089     -3.00667        -0.001488      0.000062     -0.000524
     -0.21108     -2.89652     -6.06809        -0.001534      0.001954     -0.000549
      2.30129     -4.50412     -3.03930        -0.002120      0.000385      0.000704
 -----------------------------------------------------------------------------------
    total drift:                               -0.000248      0.001052     -0.007980
```

This is the unstrained structure of polymorph S38. Reduced by its symmetry, with the conventional cell in Å and degrees and one atom of each site, it is:

```
P1; a 6.667, b 6.672, c 9.385, α 95.8, β 96.7, γ 116.1
Ag 0.246 0.461 0.074
Ag 0.709 0.417 0.938
Ag 0.474 0.938 0.006
Ag 0.974 0.939 0.006
Ag 0.036 0.717 0.342
Ag 0.388 0.537 0.673
Ag 0.569 0.340 0.339
Ag 0.921 0.160 0.669
B 0.995 0.208 0.341
B 0.312 0.014 0.652
B 0.645 0.863 0.360
B 0.962 0.670 0.670
O 0.850 0.061 0.424
O 0.107 0.818 0.588
F 0.810 0.461 0.581
F 0.587 0.706 0.456
F 0.370 0.172 0.555
F 0.147 0.417 0.431
F 0.435 0.238 0.092
F 0.898 0.199 0.908
F 0.290 0.125 0.784
F 0.873 0.256 0.225
F 0.085 0.623 0.786
F 0.668 0.753 0.228
F 0.128 0.120 0.277
F 0.494 0.963 0.688
F 0.462 0.914 0.323
F 0.829 0.758 0.736
F 0.059 0.681 0.103
F 0.521 0.642 0.920
Ag has 2 to 7 O/F at 2.21–2.73 Å; B has 4 O/F at 1.41–1.43 Å.
```

Tensors and directions refer to the frame that has x along a and y in the plane of a and b. In it the conventional cell's vectors, in Å, are:

```
a = 6.6668 0.0010 -0.0033
b = -2.9344 5.9916 0.0036
c = -1.0957 -1.5990 9.1831
```

### The strained cells

Hooke's law in Voigt's notation is σ = C ε, where the indices 1 to 6 stand for xx, yy, zz, yz, xz and xy, and a shear is the engineering strain, twice the tensor's entry. The symmetry of this cell leaves 21 independent constants. Each strain gives six stresses, and 6 strains fix them all. Each is taken with both signs, and half the difference of the two stresses is used, which cancels the stress at rest and the term of second order. In each run the first point has the atoms carried along by the strain, and the later ones relax them at a fixed cell. The last geometry is calculated again, from its own orbitals, since the stress settles later than the energy. The forces' change between such repeats is their noise, and can take them a little over the limit.

Strain 1 is ε₁ = 1%.

```
point 1
DAV:  10    -0.296911754996E+03   -0.85018E-06   -0.96622E-07  2320   0.130E-02
   1 F= -.29691175E+03 E0= -.29691175E+03  d E =-.182798E-20
  in kB     -23.06993   -14.42999   -13.47791     1.09812    -0.22086    -0.19041
  largest force 342.2 meV/Å
point 2
DAV:  10    -0.296923738959E+03    0.21126E-06   -0.87571E-06  3704   0.358E-02
   1 F= -.29692374E+03 E0= -.29692374E+03  d E =-.747703E-17
  in kB     -12.51193   -12.09045   -10.81951    -0.47542     0.09647    -0.15229
  largest force 13.9 meV/Å
point 3
DAV:   9    -0.296923560921E+03    0.58299E-06   -0.47094E-06  2768   0.184E-02
   1 F= -.29692356E+03 E0= -.29692356E+03  d E =-.598394E-15
  in kB     -11.69361   -11.67464   -10.48065    -0.45200     0.10379    -0.17749
  largest force 8.8 meV/Å
point 4
DAV:   9    -0.296923788654E+03    0.97643E-07   -0.29309E-06  2680   0.155E-02
   1 F= -.29692379E+03 E0= -.29692379E+03  d E =-.493312E-14
  in kB     -12.17819   -11.81258   -10.47959    -0.48968     0.03846    -0.16818
  largest force 7.8 meV/Å
point 5
DAV:  14    -0.296923788035E+03    0.97716E-08   -0.49991E-08  1840   0.214E-03
   1 F= -.29692379E+03 E0= -.29692379E+03  d E =-.576595E-14
  in kB     -12.23846   -11.78363   -10.45405    -0.48531    -0.00336    -0.18464
  largest force 12.1 meV/Å
point 6
DAV:  14    -0.296923837264E+03   -0.40018E-09   -0.31858E-08  1888   0.143E-03
   1 F= -.29692384E+03 E0= -.29692384E+03  d E =-.830655E-14
  in kB     -12.38738   -11.83244   -10.63548    -0.42609     0.02025    -0.14760
  largest force 3.1 meV/Å
point 7
DAV:  14    -0.296923848914E+03   -0.64319E-08   -0.26397E-08  1840   0.141E-03
   1 F= -.29692385E+03 E0= -.29692385E+03  d E =-.121281E-13
  in kB     -12.47439   -11.86710   -10.69248    -0.42353     0.01877    -0.12250
  largest force 1.2 meV/Å
point 8
DAV:  14    -0.296923848934E+03   -0.31214E-08   -0.14441E-09  1828   0.289E-04
   1 F= -.29692385E+03 E0= -.29692385E+03  d E =-.123943E-13
  in kB     -12.47662   -11.86967   -10.69498    -0.42361     0.01891    -0.12245
  largest force 1.9 meV/Å
```

The last point's cell, positions and forces are:

```
  volume of cell :      370.51
      direct lattice vectors                 reciprocal lattice vectors
     2.963748200 -5.991639900 -0.003577400     0.000010267 -0.166876789 -0.029055945
    -6.733478400 -0.000980700  0.003253100    -0.148515780 -0.073444601 -0.030686391
     1.106670000  1.598986800 -9.183057800    -0.000052616  0.000038992 -0.108895741

 POSITION                                       TOTAL-FORCE (eV/Angst)
 -----------------------------------------------------------------------------------
      3.02705     -3.68587     -6.03943         0.000149     -0.000491     -0.000032
     -1.34011     -5.34213     -3.20038         0.000283     -0.000061     -0.000117
     -1.26662      0.20028     -5.87790        -0.000233      0.000024     -0.000081
      1.10081     -1.45548     -3.04104        -0.000244      0.000558     -0.000071
      2.41851     -4.71789     -5.28885         0.000286      0.000661     -0.000376
     -5.02551     -0.42408     -3.78911        -0.000053     -0.000569      0.000375
      0.79461     -2.55886     -3.86805        -0.000327      0.000187      0.000604
     -1.30971     -0.89730     -4.99146         0.000135     -0.000059      0.000095
     -1.29564     -4.24529     -4.08733        -0.000132     -0.000018      0.000035
     -3.40150     -2.58328     -5.20897         0.000441     -0.000165     -0.000549
     -0.54944     -3.13043     -8.35214         0.000351      0.000496      0.000256
      1.76680     -4.66716     -0.83404         0.000892      0.000245     -0.000212
     -1.96341     -4.88142     -1.99475         0.000217     -0.000139      0.000171
      2.19020     -3.21259     -7.09593         0.000708     -0.000455     -0.000220
     -4.79420     -1.93020     -1.98283        -0.000732      0.000625      0.000079
     -0.64378     -0.25940     -7.08416        -0.000276      0.000403     -0.000235
     -2.48741     -4.09698     -6.65104        -0.000017     -0.000248      0.000326
     -2.98096      0.27960     -2.85119         0.000305     -0.000095     -0.000816
     -2.58990      0.56950     -6.22228        -0.000533      0.000018      0.000237
     -0.11742     -1.04557     -2.42425        -0.000091      0.000340     -0.000489
     -4.37460     -0.47541     -8.24440        -0.000683     -0.000315      0.000160
     -2.05805     -2.01356     -0.72541        -0.000570     -0.000302     -0.000322
     -2.44989     -1.75019     -8.52752         0.000542      0.000374     -0.000170
     -0.15792     -3.39578     -0.55002        -0.000713      0.000967     -0.000914
     -2.23689      1.22081     -9.12996         0.000227     -0.000270      0.000558
      1.12895      1.22235     -9.12818         0.000060     -0.000032     -0.000823
     -4.91034     -0.62254     -6.04544        -0.001281      0.000311      0.001327
     -2.37817     -2.24337     -3.00152         0.001001     -0.000919      0.000547
     -0.22539     -2.89711     -6.07743        -0.000656     -0.000231      0.000751
      2.30368     -4.52046     -3.03267         0.000946     -0.000841     -0.000095
 -----------------------------------------------------------------------------------
    total drift:                               -0.001101     -0.003809     -0.005280
```

Strain 1 reversed is ε₁ = −1%.

```
point 1
DAV:  10    -0.296909407087E+03   -0.68035E-06   -0.10727E-06  2352   0.115E-02
   1 F= -.29690941E+03 E0= -.29690941E+03  d E =-.193907E-29
  in kB      11.09325     0.99428     0.95305    -1.78433     0.32150    -0.00101
  largest force 371.8 meV/Å
point 2
DAV:  11    -0.296920980756E+03    0.70033E-06   -0.61831E-06  2848   0.210E-02
   1 F= -.29692098E+03 E0= -.29692098E+03  d E =-.142344E-21
  in kB      -0.36283    -1.62536    -2.47878     0.20909     0.08368     0.16910
  largest force 28.0 meV/Å
point 3
DAV:  10    -0.296921210824E+03    0.77771E-06   -0.19233E-06  2312   0.142E-02
   1 F= -.29692121E+03 E0= -.29692121E+03  d E =-.133520E-11
  in kB      -0.12499    -1.28283    -1.95481     0.22559     0.11180    -0.30473
  largest force 28.6 meV/Å
point 4
DAV:   9    -0.296921510693E+03    0.92624E-06   -0.29683E-06  2488   0.175E-02
   1 F= -.29692151E+03 E0= -.29692151E+03  d E =-.226961E-85
  in kB       0.62347    -0.91387    -1.72248     0.20664     0.14360    -0.22909
  largest force 15.1 meV/Å
point 5
DAV:  14    -0.296920986664E+03    0.38490E-07   -0.11575E-07  2080   0.304E-03
   1 F= -.29692099E+03 E0= -.29692099E+03  d E =-.206165E-84
  in kB       1.03529    -1.05511    -1.87977     0.08301     0.10253     0.17080
  largest force 37.9 meV/Å
point 6
DAV:  14    -0.296921764373E+03    0.21610E-08   -0.10316E-07  2056   0.287E-03
   1 F= -.29692176E+03 E0= -.29692176E+03  d E =-.151397E-85
  in kB       0.61685    -1.03613    -1.76062     0.16750     0.16097    -0.13738
  largest force 5.6 meV/Å
point 7
DAV:  14    -0.296921775636E+03   -0.24505E-07   -0.11761E-07  2008   0.284E-03
   1 F= -.29692178E+03 E0= -.29692178E+03  d E =-.111421E-84
  in kB       0.31805    -1.21172    -1.95321     0.14641     0.09065    -0.06392
  largest force 10.4 meV/Å
point 8
DAV:  14    -0.296921830762E+03   -0.18968E-07   -0.54458E-08  2008   0.224E-03
   1 F= -.29692183E+03 E0= -.29692183E+03  d E =-.324049E-83
  in kB       0.12227    -1.27704    -2.06614     0.16487     0.03282    -0.04391
  largest force 4.9 meV/Å
point 9
DAV:  14    -0.296921895016E+03   -0.59277E-07   -0.58576E-08  1936   0.233E-03
   1 F= -.29692190E+03 E0= -.29692190E+03  d E =-.209867E-84
  in kB       0.31614    -1.17358    -1.92144     0.17314     0.07957    -0.08516
  largest force 2.4 meV/Å
point 10
DAV:  14    -0.296921895021E+03    0.22046E-08   -0.53394E-09  1816   0.496E-04
   1 F= -.29692190E+03 E0= -.29692190E+03  d E =-.213292E-84
  in kB       0.31202    -1.17749    -1.92587     0.17317     0.07919    -0.08488
  largest force 1.5 meV/Å
```

The last point's cell, positions and forces are:

```
  volume of cell :      363.18
      direct lattice vectors                 reciprocal lattice vectors
     2.905060200 -5.991639900 -0.003577400     0.000010475 -0.166876789 -0.029055945
    -6.600142200 -0.000980700  0.003253100    -0.151516099 -0.073444603 -0.030686393
     1.084755800  1.598986800 -9.183057800    -0.000053679  0.000038992 -0.108895741

 POSITION                                       TOTAL-FORCE (eV/Angst)
 -----------------------------------------------------------------------------------
      2.98946     -3.69338     -6.05795        -0.000208      0.000381     -0.000353
     -1.29332     -5.35662     -3.19587         0.000214     -0.000332      0.001025
     -1.26231      0.21366     -5.88139        -0.000291      0.000319     -0.000254
      1.05517     -1.44875     -3.02349         0.000259     -0.000440      0.000138
      2.35786     -4.69987     -5.29608        -0.001040     -0.000136      0.000867
     -4.91162     -0.44407     -3.78181         0.000326      0.000084     -0.000014
      0.74914     -2.56372     -3.83493         0.000110     -0.000355      0.000075
     -1.28857     -0.88422     -4.99856        -0.000177     -0.000154     -0.000026
     -1.26699     -4.25891     -4.07881        -0.000434      0.000172      0.000428
     -3.30460     -2.57937     -5.24326        -0.000294      0.000303      0.000040
     -0.51196     -3.11183     -8.33871         0.000069     -0.000159     -0.000124
      1.76995     -4.65436     -0.84640         0.000248     -0.000140      0.000428
     -1.91323     -4.90752     -1.98356         0.000050     -0.000371     -0.000046
      2.17278     -3.22840     -7.13256         0.000365      0.000043     -0.000768
     -4.72965     -1.91497     -1.94462        -0.000080     -0.000177      0.000514
     -0.64413     -0.23600     -7.09443         0.000475      0.000087      0.000346
     -2.39236     -4.13179     -6.64333         0.001095     -0.000503      0.000660
     -2.87373      0.27355     -2.85514        -0.000087      0.000313     -0.001139
     -2.58701      0.57636     -6.21662         0.000442     -0.000325     -0.000608
     -0.16339     -1.01024     -2.43614        -0.000552      0.000474     -0.000391
     -4.32497     -0.48844     -8.23051         0.000205      0.000007      0.000022
     -2.04294     -2.03200     -0.73988         0.000184      0.000142     -0.000296
     -2.40418     -1.74620     -8.47737         0.000605      0.000823     -0.000933
     -0.15064     -3.39658     -0.60019        -0.000181     -0.000685     -0.000340
     -2.18690      1.22371     -9.12852         0.000571     -0.000541     -0.000010
      1.11387      1.22451     -9.13120        -0.000502      0.000625      0.000323
     -4.83906     -0.65352     -6.03484        -0.000331     -0.000516     -0.000562
     -2.34579     -2.25711     -3.01240        -0.000583      0.000174      0.000581
     -0.21066     -2.88480     -6.06622         0.000286     -0.000237     -0.000136
      2.28335     -4.48892     -3.04284        -0.000743      0.001123      0.000554
 -----------------------------------------------------------------------------------
    total drift:                               -0.004895      0.008252     -0.006152
```

Strain 2 is ε₂ = 1%.

```
point 1
DAV:  10    -0.296910649198E+03   -0.10033E-05   -0.10822E-06  2352   0.107E-02
   1 F= -.29691065E+03 E0= -.29691065E+03  d E =-.224205E-12
  in kB     -14.03144   -23.81816   -14.42500    -1.44403     0.25132    -0.20231
  largest force 264.4 meV/Å
point 2
DAV:  10    -0.296922156622E+03    0.58092E-06   -0.28164E-06  2432   0.171E-02
   1 F= -.29692216E+03 E0= -.29692216E+03  d E =-.216724E-24
  in kB     -11.66956   -14.06296   -11.30008     0.69898     0.08198    -0.16118
  largest force 14.2 meV/Å
point 3
DAV:   9    -0.296922113152E+03    0.87911E-06   -0.12022E-05  4536   0.254E-02
   1 F= -.29692211E+03 E0= -.29692211E+03  d E =-.475053E-19
  in kB     -11.67580   -13.15272   -11.18209     1.11540     0.07033    -0.10296
  largest force 12.1 meV/Å
point 4
DAV:   9    -0.296921751882E+03    0.38937E-06   -0.23566E-06  2248   0.175E-02
   1 F= -.29692175E+03 E0= -.29692175E+03  d E =-.481243E-17
  in kB     -11.79474   -13.16892   -11.20300     1.23581    -0.03047     0.06820
  largest force 11.4 meV/Å
point 5
DAV:  14    -0.296922151279E+03   -0.29569E-07   -0.12484E-07  1936   0.276E-03
   1 F= -.29692215E+03 E0= -.29692215E+03  d E =-.784686E-15
  in kB     -11.53647   -13.40225   -11.04015     1.03501    -0.03334    -0.02852
  largest force 5.5 meV/Å
point 6
DAV:  14    -0.296922138323E+03   -0.43641E-07   -0.14223E-07  1984   0.295E-03
   1 F= -.29692214E+03 E0= -.29692214E+03  d E =-.873889E-15
  in kB     -11.52209   -13.75879   -10.96925     0.88654    -0.10537     0.02394
  largest force 16.0 meV/Å
point 7
DAV:  14    -0.296922264870E+03   -0.14668E-07   -0.57962E-08  1864   0.167E-03
   1 F= -.29692226E+03 E0= -.29692226E+03  d E =-.180227E-14
  in kB     -11.65762   -13.72449   -11.09728     0.91475    -0.05916    -0.00788
  largest force 5.0 meV/Å
point 8
DAV:  14    -0.296922331975E+03    0.33775E-07   -0.79772E-08  1936   0.256E-03
   1 F= -.29692233E+03 E0= -.29692233E+03  d E =-.542611E-14
  in kB     -11.68993   -13.71796   -11.14001     0.88845    -0.01851    -0.07330
  largest force 3.6 meV/Å
point 9
DAV:  14    -0.296922342824E+03    0.56316E-08   -0.22128E-08  1840   0.114E-03
   1 F= -.29692234E+03 E0= -.29692234E+03  d E =-.578888E-14
  in kB     -11.67299   -13.75005   -11.13591     0.86726    -0.01022    -0.07831
  largest force 2.6 meV/Å
point 10
DAV:  14    -0.296922342829E+03    0.72760E-10   -0.46638E-10  1804   0.168E-04
   1 F= -.29692234E+03 E0= -.29692234E+03  d E =-.583363E-14
  in kB     -11.67178   -13.74879   -11.13455     0.86740    -0.01061    -0.07827
  largest force 2.8 meV/Å
```

The last point's cell, positions and forces are:

```
  volume of cell :      370.51
      direct lattice vectors                 reciprocal lattice vectors
     2.934404200 -6.051556300 -0.003577400     0.000010370 -0.165224543 -0.029055945
    -6.666810300 -0.000990500  0.003253100    -0.150000938 -0.072717427 -0.030686392
     1.095712900  1.614976700 -9.183057800    -0.000053142  0.000038606 -0.108895741

 POSITION                                       TOTAL-FORCE (eV/Angst)
 -----------------------------------------------------------------------------------
      3.01135     -3.73078     -6.03653        -0.000019      0.000550      0.000160
     -1.31682     -5.42022     -3.18807         0.000525      0.000182      0.000367
     -1.26385      0.22489     -5.88910        -0.000742     -0.000538     -0.000255
      1.07549     -1.46385     -3.04468         0.000017     -0.000728     -0.000190
      2.38826     -4.75595     -5.28873        -0.000918     -0.000285     -0.000259
     -4.96792     -0.43976     -3.78914         0.000879      0.000289      0.000292
      0.76276     -2.56445     -3.87531         0.000001     -0.000362      0.000672
     -1.32705     -0.87368     -5.00813         0.000299      0.000738     -0.001467
     -1.25469     -4.32095     -4.06825        -0.000342     -0.000305      0.001045
     -3.34465     -2.63029     -5.20328        -0.000119      0.000266     -0.000450
     -0.53231     -3.15209     -8.35341        -0.000050      0.000190      0.000492
      1.77231     -4.70307     -0.83283        -0.000163      0.000130     -0.000096
     -1.95369     -4.96190     -1.98820         0.001279      0.000398     -0.000957
      2.18606     -3.24608     -7.09641        -0.000048     -0.000112      0.000031
     -4.76564     -1.95111     -1.98279         0.000259      0.000111     -0.000163
     -0.62734     -0.23524     -7.08855        -0.001378     -0.000081      0.000921
     -2.43839     -4.15511     -6.64042         0.000095     -0.000429      0.000155
     -2.93583      0.25103     -2.82009        -0.001437      0.000757     -0.001403
     -2.57878      0.60655     -6.25390         0.001718     -0.001418      0.001618
     -0.14066     -1.04001     -2.43599        -0.000495      0.000050     -0.000049
     -4.35561     -0.48710     -8.24591        -0.000083     -0.000009      0.000321
     -2.05097     -2.04098     -0.72467         0.000173      0.000003     -0.000342
     -2.42623     -1.75999     -8.50396         0.000320      0.000120      0.000437
     -0.15679     -3.43195     -0.57355        -0.000235      0.000017     -0.000049
     -2.21138      1.23701     -9.12962        -0.000559     -0.000039     -0.000389
      1.11992      1.23810     -9.12934         0.001196      0.000458     -0.000215
     -4.84763     -0.63996     -6.04094         0.000210      0.000023     -0.000273
     -2.34584     -2.29453     -2.99915         0.000633      0.000103     -0.000081
     -0.23322     -2.89966     -6.07951        -0.000642     -0.000117     -0.000090
      2.26780     -4.55428     -3.03720        -0.000373      0.000039      0.000213
 -----------------------------------------------------------------------------------
    total drift:                                0.001128      0.002230     -0.005313
```

Strain 2 reversed is ε₂ = −1%.

```
point 1
DAV:  10    -0.296909802003E+03   -0.68839E-06   -0.10601E-06  2320   0.133E-02
   1 F= -.29690980E+03 E0= -.29690980E+03  d E =-.729793E-32
  in kB       1.41503    10.98234     1.98380     1.05101    -0.17119     0.02145
  largest force 281.3 meV/Å
point 2
DAV:  10    -0.296921108549E+03    0.45761E-06   -0.52418E-06  3000   0.223E-02
   1 F= -.29692111E+03 E0= -.29692111E+03  d E =-.385091E-20
  in kB      -1.16260     0.96419    -1.51760    -1.24761    -0.04592    -0.09208
  largest force 19.7 meV/Å
point 3
DAV:   9    -0.296920726526E+03    0.12765E-05   -0.42750E-06  3096   0.244E-02
   1 F= -.29692073E+03 E0= -.29692073E+03  d E =-.196689E-84
  in kB      -1.39566    -0.42942    -1.83194    -1.74485     0.10839    -0.15293
  largest force 24.5 meV/Å
point 4
DAV:   9    -0.296921242470E+03    0.10216E-05   -0.38837E-06  2872   0.240E-02
   1 F= -.29692124E+03 E0= -.29692124E+03  d E =-.414835E-85
  in kB      -1.09419     0.64297    -1.57529    -1.44795     0.06087    -0.03638
  largest force 11.5 meV/Å
point 5
DAV:  14    -0.296921154202E+03   -0.22985E-07   -0.65027E-08  1968   0.176E-03
   1 F= -.29692115E+03 E0= -.29692115E+03  d E =-.426122E-83
  in kB      -0.76792     0.71936    -1.42494    -1.55038     0.22509    -0.00429
  largest force 20.2 meV/Å
point 6
DAV:  14    -0.296921280374E+03   -0.63737E-08   -0.10718E-07  1944   0.258E-03
   1 F= -.29692128E+03 E0= -.29692128E+03  d E =-.111665E-80
  in kB      -0.92004     0.91084    -1.39243    -1.37194     0.12814    -0.16159
  largest force 4.5 meV/Å
point 7
DAV:  14    -0.296921311456E+03   -0.14654E-07   -0.33953E-08  1864   0.128E-03
   1 F= -.29692131E+03 E0= -.29692131E+03  d E =-.226817E-81
  in kB      -0.97724     0.88775    -1.44245    -1.36702     0.09924    -0.10445
  largest force 2.5 meV/Å
point 8
DAV:  14    -0.296921319611E+03   -0.75597E-08   -0.27480E-08  1840   0.136E-03
   1 F= -.29692132E+03 E0= -.29692132E+03  d E =-.869094E-82
  in kB      -0.91777     0.91017    -1.43602    -1.37766     0.12138    -0.10333
  largest force 2.1 meV/Å
point 9
DAV:  14    -0.296921241169E+03   -0.29031E-07   -0.89679E-08  1912   0.269E-03
   1 F= -.29692124E+03 E0= -.29692124E+03  d E =-.132711E-82
  in kB      -0.82957     1.02270    -1.41213    -1.35649     0.15550    -0.11585
  largest force 6.1 meV/Å
point 10
DAV:  14    -0.296921317863E+03   -0.40971E-07   -0.10284E-07  1848   0.349E-03
   1 F= -.29692132E+03 E0= -.29692132E+03  d E =-.109127E-81
  in kB      -0.91350     0.95258    -1.42127    -1.36761     0.12442    -0.11004
  largest force 1.8 meV/Å
point 11
DAV:  14    -0.296921317872E+03   -0.94587E-09   -0.14727E-09  1804   0.305E-04
   1 F= -.29692132E+03 E0= -.29692132E+03  d E =-.109101E-81
  in kB      -0.91705     0.94923    -1.42477    -1.36786     0.12402    -0.11011
  largest force 1.1 meV/Å
```

The last point's cell, positions and forces are:

```
  volume of cell :      363.18
      direct lattice vectors                 reciprocal lattice vectors
     2.934404200 -5.931723500 -0.003577400     0.000010370 -0.168562413 -0.029055944
    -6.666810300 -0.000970900  0.003253100    -0.150000938 -0.074186466 -0.030686392
     1.095712900  1.582996900 -9.183057800    -0.000053142  0.000039385 -0.108895741

 POSITION                                       TOTAL-FORCE (eV/Angst)
 -----------------------------------------------------------------------------------
      3.00857     -3.64929     -6.06076        -0.000040     -0.000101      0.000843
     -1.31399     -5.28252     -3.20674        -0.000286      0.000463     -0.000851
     -1.26584      0.18956     -5.87221         0.000458     -0.000484      0.000883
      1.07832     -1.44166     -3.01949         0.000202      0.000249     -0.000862
      2.38637     -4.66085     -5.29761        -0.000060      0.000545     -0.000966
     -4.96881     -0.43055     -3.78098        -0.000517      0.000116      0.000790
      0.77847     -2.55894     -3.82798         0.000683     -0.000231      0.000319
     -1.27457     -0.90613     -4.98384         0.000273      0.000240     -0.000040
     -1.30462     -4.18642     -4.09464        -0.000268     -0.000419      0.000173
     -3.35931     -2.53345     -5.24799        -0.000461     -0.000310     -0.000457
     -0.53119     -3.08562     -8.33571         0.000399     -0.000077     -0.000107
      1.76229     -4.61521     -0.85108         0.000015     -0.000254      0.000025
     -1.91901     -4.83209     -1.98776         0.000111      0.000284      0.000420
      2.18511     -3.19444     -7.13536        -0.000304     -0.000233      0.000014
     -4.76308     -1.89610     -1.94314         0.000038      0.000130      0.000447
     -0.65947     -0.26022     -7.09048        -0.000246      0.000023      0.000090
     -2.43642     -4.07671     -6.64915         0.000156     -0.000099     -0.000155
     -2.91673      0.29656     -2.88693         0.000493     -0.000078     -0.000180
     -2.59791      0.54038     -6.18974        -0.000103     -0.000098     -0.000281
     -0.14312     -1.01579     -2.42592        -0.000482      0.000114     -0.000250
     -4.34743     -0.47210     -8.22886         0.000068      0.000019      0.000261
     -2.05372     -2.00278     -0.74063         0.000194     -0.000000     -0.000083
     -2.43138     -1.73296     -8.50092         0.000351     -0.000287     -0.000347
     -0.15374     -3.35629     -0.57625         0.000223      0.000249     -0.000404
     -2.21296      1.21248     -9.12865        -0.000938     -0.000312     -0.000285
      1.11970      1.21423     -9.12932        -0.000384     -0.000441      0.000868
     -4.90087     -0.63700     -6.03863        -0.000240     -0.000045      0.000230
     -2.37899     -2.21157     -3.01247         0.000403      0.000638     -0.000395
     -0.19845     -2.88228     -6.06446        -0.000335     -0.000095     -0.000005
      2.32143     -4.45644     -3.03997         0.000596      0.000493      0.000308
 -----------------------------------------------------------------------------------
    total drift:                                0.001900     -0.001624     -0.005499
```

Strain 3 is ε₃ = 1%.

```
point 1
DAV:  10    -0.296909973120E+03   -0.79787E-06   -0.99944E-07  2336   0.133E-02
   1 F= -.29690997E+03 E0= -.29690997E+03  d E =-.214242E-14
  in kB     -13.56519   -14.90216   -24.25744     0.55212    -0.03249     0.06128
  largest force 276.1 meV/Å
point 2
DAV:  11    -0.296920555319E+03    0.50784E-06   -0.27502E-06  2552   0.157E-02
   1 F= -.29692056E+03 E0= -.29692056E+03  d E =-.259368E-17
  in kB     -10.63093   -11.61302   -14.96988     0.56239    -0.07242    -0.16011
  largest force 13.5 meV/Å
point 3
DAV:   9    -0.296920635816E+03    0.25211E-06   -0.22299E-06  2256   0.133E-02
   1 F= -.29692064E+03 E0= -.29692064E+03  d E =-.228585E-12
  in kB     -10.64413   -11.41676   -14.89798     0.55621    -0.16274    -0.13407
  largest force 11.8 meV/Å
point 4
DAV:   8    -0.296920558414E+03   -0.55785E-06   -0.14084E-05  4184   0.281E-02
   1 F= -.29692056E+03 E0= -.29692056E+03  d E =-.217804E-11
  in kB     -10.63303   -11.35404   -14.95992     0.55411    -0.15268    -0.09799
  largest force 15.2 meV/Å
point 5
DAV:  14    -0.296920611100E+03   -0.15345E-07   -0.43375E-08  1912   0.159E-03
   1 F= -.29692061E+03 E0= -.29692061E+03  d E =-.576495E-85
  in kB     -10.64413   -11.47305   -15.04861     0.55954    -0.09053    -0.10536
  largest force 3.5 meV/Å
point 6
DAV:  14    -0.296920626693E+03   -0.12267E-07   -0.50006E-08  1888   0.159E-03
   1 F= -.29692063E+03 E0= -.29692063E+03  d E =-.355837E-83
  in kB     -10.66221   -11.48162   -15.03134     0.55891    -0.11485    -0.13008
  largest force 5.6 meV/Å
point 7
DAV:  14    -0.296920650432E+03   -0.27940E-08   -0.33364E-08  1864   0.154E-03
   1 F= -.29692065E+03 E0= -.29692065E+03  d E =-.832259E-83
  in kB     -10.67449   -11.45526   -15.01538     0.55100    -0.14315    -0.12848
  largest force 2.2 meV/Å
point 8
DAV:  14    -0.296920650457E+03   -0.20227E-08   -0.99567E-10  1828   0.151E-04
   1 F= -.29692065E+03 E0= -.29692065E+03  d E =-.919725E-83
  in kB     -10.67798   -11.45888   -15.01905     0.55089    -0.14349    -0.12838
  largest force 2.2 meV/Å
```

The last point's cell, positions and forces are:

```
  volume of cell :      370.51
      direct lattice vectors                 reciprocal lattice vectors
     2.934404200 -5.991639900 -0.003613200     0.000010370 -0.166876789 -0.028768262
    -6.666810300 -0.000980700  0.003285600    -0.150000938 -0.073444601 -0.030382566
     1.095712900  1.598986800 -9.274888400    -0.000053141  0.000038992 -0.107817565

 POSITION                                       TOTAL-FORCE (eV/Angst)
 -----------------------------------------------------------------------------------
      3.00698     -3.68843     -6.10039         0.000100      0.000085     -0.000388
     -1.31469     -5.34775     -3.23639        -0.000013      0.000390      0.000319
     -1.26477      0.20497     -5.93324        -0.000305     -0.000157      0.000531
      1.08074     -1.45312     -3.07085        -0.000507     -0.000119      0.000329
      2.38987     -4.71196     -5.34615         0.000474     -0.001182      0.001230
     -4.97137     -0.42980     -3.82297        -0.000529      0.001561     -0.001409
      0.77218     -2.55820     -3.89418         0.000212     -0.000465     -0.000366
     -1.29391     -0.89568     -5.05072        -0.000840     -0.000730      0.000986
     -1.28471     -4.24709     -4.11884         0.000537      0.000432     -0.000584
     -3.35299     -2.58388     -5.27382         0.000113      0.000414      0.001158
     -0.53027     -3.12318     -8.42969        -0.000084      0.000188     -0.000028
      1.77827     -4.66020     -0.86082        -0.000285      0.000010     -0.000117
     -1.92660     -4.89393     -2.02110        -0.000550     -0.000109      0.000569
      2.17661     -3.21487     -7.16342        -0.000663      0.000468     -0.000738
     -4.75321     -1.92800     -2.00694         0.000390     -0.000689      0.000761
     -0.65167     -0.24803     -7.14817        -0.000007      0.000155     -0.000589
     -2.44316     -4.11079     -6.70806         0.000970      0.000123     -0.000452
     -2.92249      0.27608     -2.90134         0.000475     -0.000941     -0.000359
     -2.59170      0.57121     -6.26537         0.000149      0.000463     -0.000041
     -0.13481     -1.03264     -2.45673        -0.000917     -0.000870     -0.000079
     -4.36129     -0.47867     -8.31014         0.000120      0.000095     -0.000382
     -2.05358     -2.01816     -0.73746        -0.000478      0.000073      0.000110
     -2.43266     -1.74687     -8.59198         0.000070      0.000571     -0.000129
     -0.15097     -3.39789     -0.57588         0.000613     -0.000402     -0.000173
     -2.21753      1.22088     -9.22016         0.000598      0.000355     -0.000177
      1.11308      1.22304     -9.21823         0.001723      0.000013     -0.000361
     -4.87386     -0.63364     -6.09251        -0.000965     -0.000395      0.000567
     -2.35441     -2.24948     -3.03040         0.000030      0.000499     -0.000696
     -0.22319     -2.89317     -6.13782        -0.000412     -0.000409      0.000714
      2.29479     -4.51055     -3.07734        -0.000019      0.000577     -0.000204
 -----------------------------------------------------------------------------------
    total drift:                                0.001608     -0.001492     -0.001456
```

Strain 3 reversed is ε₃ = −1%.

```
point 1
DAV:   9    -0.296906789909E+03   -0.10787E-05   -0.13025E-05  3832   0.307E-02
   1 F= -.29690679E+03 E0= -.29690679E+03  d E =-.557272E-44
  in kB       0.85797     1.48644    12.50651    -1.08358     0.17259    -0.28742
  largest force 293.8 meV/Å
point 2
DAV:  11    -0.296917313646E+03   -0.12705E-06   -0.53426E-06  2912   0.160E-02
   1 F= -.29691731E+03 E0= -.29691731E+03  d E =-.672549E-17
  in kB      -2.33149    -1.90404     2.91362    -1.02468     0.24140    -0.02949
  largest force 24.4 meV/Å
point 3
DAV:  10    -0.296917277789E+03    0.40161E-06   -0.37930E-06  2824   0.244E-02
   1 F= -.29691728E+03 E0= -.29691728E+03  d E =-.125570E-15
  in kB      -1.63423    -1.79822     2.91615    -1.01460     0.37585    -0.22089
  largest force 13.8 meV/Å
point 4
DAV:   9    -0.296916060387E+03    0.13804E-05   -0.35708E-06  2640   0.250E-02
   1 F= -.29691606E+03 E0= -.29691606E+03  d E =-.650156E-16
  in kB      -1.16432    -1.45957     3.23255    -0.86113     0.58440    -0.34765
  largest force 16.6 meV/Å
point 5
DAV:  14    -0.296917291065E+03   -0.51026E-07   -0.10937E-07  2032   0.337E-03
   1 F= -.29691729E+03 E0= -.29691729E+03  d E =-.425040E-15
  in kB      -1.46789    -1.57912     3.38756    -0.94600     0.39156    -0.19253
  largest force 10.1 meV/Å
point 6
DAV:  14    -0.296917412096E+03   -0.29635E-07   -0.78661E-08  1936   0.250E-03
   1 F= -.29691741E+03 E0= -.29691741E+03  d E =-.566882E-15
  in kB      -1.62147    -1.53171     3.51137    -0.90213     0.37393    -0.12834
  largest force 9.9 meV/Å
point 7
DAV:  14    -0.296917511269E+03   -0.10259E-08   -0.32523E-08  1864   0.150E-03
   1 F= -.29691751E+03 E0= -.29691751E+03  d E =-.426423E-15
  in kB      -1.78678    -1.64168     3.22992    -0.94778     0.37132    -0.11627
  largest force 4.9 meV/Å
point 8
DAV:  14    -0.296917586703E+03   -0.26448E-07   -0.57619E-08  1936   0.252E-03
   1 F= -.29691759E+03 E0= -.29691759E+03  d E =-.105556E-14
  in kB      -1.93542    -1.75639     2.98497    -1.00723     0.31802    -0.11197
  largest force 7.2 meV/Å
point 9
DAV:  14    -0.296917506790E+03   -0.17179E-07   -0.87163E-08  1960   0.272E-03
   1 F= -.29691751E+03 E0= -.29691751E+03  d E =-.506424E-14
  in kB      -2.07954    -1.89766     2.91122    -1.05996     0.24700    -0.08527
  largest force 7.1 meV/Å
point 10
DAV:  14    -0.296917624750E+03   -0.12064E-07   -0.66670E-08  1912   0.192E-03
   1 F= -.29691762E+03 E0= -.29691762E+03  d E =-.346989E-14
  in kB      -1.95359    -1.80557     3.08398    -1.01071     0.27954    -0.08676
  largest force 1.5 meV/Å
point 11
DAV:  14    -0.296917624761E+03   -0.84401E-09   -0.52888E-10  1816   0.175E-04
   1 F= -.29691762E+03 E0= -.29691762E+03  d E =-.348184E-14
  in kB      -1.95055    -1.80310     3.08681    -1.01071     0.27946    -0.08677
  largest force 1.5 meV/Å
```

The last point's cell, positions and forces are:

```
  volume of cell :      363.18
      direct lattice vectors                 reciprocal lattice vectors
     2.934404200 -5.991639900 -0.003541600     0.000010370 -0.166876789 -0.029349439
    -6.666810300 -0.000980700  0.003220600    -0.150000938 -0.073444602 -0.030996356
     1.095712900  1.598986800 -9.091227200    -0.000053142  0.000038991 -0.109995698

 POSITION                                       TOTAL-FORCE (eV/Angst)
 -----------------------------------------------------------------------------------
      3.01087     -3.69156     -5.99793         0.000526     -0.000887     -0.000046
     -1.31626     -5.35236     -3.16109         0.000798     -0.001028     -0.000774
     -1.26530      0.20937     -5.82468        -0.000619      0.000933      0.000607
      1.07517     -1.45088     -2.99284        -0.000060      0.000866      0.000038
      2.38591     -4.70478     -5.23870         0.000019      0.000047     -0.000714
     -4.96590     -0.43863     -3.74822         0.000005      0.000097      0.000907
      0.77273     -2.56588     -3.80621        -0.000100     -0.000216     -0.000105
     -1.30016     -0.88708     -4.93987         0.000100     -0.000886      0.000001
     -1.28054     -4.25575     -4.04556        -0.000003      0.000583      0.000396
     -3.35348     -2.57688     -5.18223         0.000195     -0.000119     -0.000209
     -0.53159     -3.11715     -8.25933         0.000332      0.000071      0.000249
      1.75750     -4.65898     -0.82120         0.000155      0.000080     -0.000309
     -1.94250     -4.89993     -1.95453        -0.000303      0.000342     -0.000064
      2.18976     -3.22935     -7.06876        -0.000408      0.000297      0.000551
     -4.77111     -1.91490     -1.91866         0.000007      0.000208     -0.000405
     -0.64088     -0.24376     -7.03197         0.000807     -0.000170      0.000215
     -2.43367     -4.12059     -6.58319        -0.000654     -0.000150      0.000661
     -2.92776      0.27584     -2.81414        -0.000057      0.000315     -0.000514
     -2.58838      0.57329     -6.16598         0.000295     -0.000326      0.000152
     -0.14703     -1.02279     -2.40433        -0.000063     -0.000171     -0.000675
     -4.33973     -0.48361     -8.16556        -0.000301      0.000120      0.000218
     -2.05011     -2.02713     -0.72847         0.000191      0.000397     -0.000103
     -2.42284     -1.74951     -8.41081        -0.000075     -0.000016     -0.000653
     -0.15895     -3.39236     -0.57706        -0.000100      0.000154      0.000497
     -2.20788      1.22468     -9.03740        -0.001340     -0.000375     -0.000339
      1.12518      1.22555     -9.03981        -0.000240     -0.000523      0.000340
     -4.88005     -0.64501     -5.98912        -0.000127      0.000456      0.000015
     -2.37201     -2.25288     -2.98386         0.000912     -0.000632      0.000447
     -0.21011     -2.88904     -6.00456        -0.000197      0.000632     -0.000345
      2.29778     -4.49775     -2.99811         0.000305     -0.000100     -0.000041
 -----------------------------------------------------------------------------------
    total drift:                               -0.003658      0.005106     -0.013898
```

Strain 4 is ε₄ = 1.5%.

```
point 1
DAV:  10    -0.296914646187E+03   -0.11589E-05   -0.10030E-06  2320   0.120E-02
   1 F= -.29691465E+03 E0= -.29691465E+03  d E =-.729590E-37
  in kB      -6.85553    -6.42735    -6.40769    -0.27359    -8.78252    -0.61693
  largest force 313.7 meV/Å
point 2
DAV:  10    -0.296927616155E+03    0.12927E-05   -0.18200E-06  2256   0.112E-02
   1 F= -.29692762E+03 E0= -.29692762E+03  d E =-.786260E-23
  in kB      -6.37974    -6.68422    -6.56982    -0.17437    -1.09883    -0.24392
  largest force 33.5 meV/Å
point 3
DAV:   9    -0.296927790055E+03    0.33875E-06   -0.38841E-06  2960   0.189E-02
   1 F= -.29692779E+03 E0= -.29692779E+03  d E =-.979762E-18
  in kB      -6.50392    -6.75608    -6.70432    -0.10859    -0.93477    -0.17544
  largest force 18.3 meV/Å
point 4
DAV:   9    -0.296927658758E+03   -0.41346E-06   -0.73620E-06  3424   0.190E-02
   1 F= -.29692766E+03 E0= -.29692766E+03  d E =-.258140E-16
  in kB      -6.43232    -6.76483    -6.69354    -0.08771    -1.01094    -0.19020
  largest force 18.7 meV/Å
point 5
DAV:  14    -0.296927831027E+03   -0.27481E-07   -0.90413E-08  1976   0.266E-03
   1 F= -.29692783E+03 E0= -.29692783E+03  d E =-.541763E-15
  in kB      -6.47224    -6.79180    -6.67140    -0.13558    -1.08616    -0.21574
  largest force 2.5 meV/Å
point 6
DAV:  14    -0.296927861987E+03    0.24767E-07   -0.71218E-08  1888   0.249E-03
   1 F= -.29692786E+03 E0= -.29692786E+03  d E =-.247545E-14
  in kB      -6.43986    -6.83631    -6.67433    -0.14666    -1.17678    -0.22723
  largest force 3.4 meV/Å
point 7
DAV:  14    -0.296927865461E+03   -0.11860E-08   -0.26972E-08  1852   0.154E-03
   1 F= -.29692787E+03 E0= -.29692787E+03  d E =-.301409E-14
  in kB      -6.45148    -6.84357    -6.68933    -0.14537    -1.12842    -0.21705
  largest force 3.1 meV/Å
point 8
DAV:  14    -0.296927870093E+03   -0.41473E-08   -0.26896E-08  1828   0.130E-03
   1 F= -.29692787E+03 E0= -.29692787E+03  d E =-.355097E-14
  in kB      -6.46477    -6.85112    -6.69138    -0.14584    -1.12503    -0.21745
  largest force 1.7 meV/Å
point 9
DAV:  14    -0.296927870106E+03   -0.68394E-09   -0.98825E-10  1816   0.279E-04
   1 F= -.29692787E+03 E0= -.29692787E+03  d E =-.371265E-14
  in kB      -6.46471    -6.85133    -6.69152    -0.14568    -1.12509    -0.21739
  largest force 1.2 meV/Å
```

The last point's cell, positions and forces are:

```
  volume of cell :      366.83
      direct lattice vectors                 reciprocal lattice vectors
     2.934404200 -5.991666700 -0.048514700     0.000010370 -0.166668245 -0.027805934
    -6.666810300 -0.000956300  0.003245700    -0.150000938 -0.073218572 -0.030137253
     1.095712900  1.530113900 -9.171065400    -0.000053141  0.000855758 -0.108902159

 POSITION                                       TOTAL-FORCE (eV/Angst)
 -----------------------------------------------------------------------------------
      3.00556     -3.72990     -6.07699         0.000111      0.000173      0.000037
     -1.31060     -5.37828     -3.24076        -0.000235     -0.000177      0.000310
     -1.26890      0.16703     -5.87578         0.000145      0.000060     -0.000320
      1.08211     -1.48028     -3.04247        -0.000231     -0.000259      0.000061
      2.38549     -4.75344     -5.32679        -0.000078     -0.000258      0.000087
     -4.96586     -0.45717     -3.78994         0.000041      0.000075     -0.000114
      0.77744     -2.58540     -3.86807         0.000016     -0.000018      0.000084
     -1.29922     -0.93944     -5.00152        -0.000283      0.000094      0.000337
     -1.27972     -4.27154     -4.11459        -0.000112     -0.000123     -0.000173
     -3.35668     -2.62559     -5.24833        -0.000086     -0.000150     -0.000011
     -0.52418     -3.18134     -8.36983        -0.000129      0.000015      0.000024
      1.75390     -4.67160     -0.87740        -0.000045     -0.000052     -0.000055
     -1.92718     -4.93381     -2.02470         0.000085     -0.000055     -0.000099
      2.17900     -3.25599     -7.14052        -0.000006     -0.000316      0.000038
     -4.75723     -1.95484     -1.97656         0.000042      0.000012      0.000115
     -0.65214     -0.27769     -7.09159        -0.000222     -0.000161      0.000381
     -2.44205     -4.15128     -6.67783        -0.000020      0.000001     -0.000061
     -2.92014      0.24395     -2.86168         0.000052      0.000137     -0.000053
     -2.59395      0.53586     -6.20662         0.000135     -0.000060     -0.000050
     -0.13698     -1.06078     -2.43721         0.000126     -0.000004     -0.000018
     -4.33765     -0.53588     -8.24072        -0.000109     -0.000112     -0.000007
     -2.06026     -2.02770     -0.74591        -0.000031      0.000034     -0.000054
     -2.43177     -1.82824     -8.51812        -0.000145      0.000037     -0.000551
     -0.15258     -3.38272     -0.59734        -0.000075      0.000241     -0.000049
     -2.21540      1.15414     -9.12003         0.000271      0.000225      0.000043
      1.11620      1.15520     -9.11958         0.001160      0.000330     -0.000300
     -4.87601     -0.67608     -6.04426        -0.000274     -0.000371      0.000146
     -2.36307     -2.28622     -3.01896        -0.000257      0.000440     -0.000017
     -0.21613     -2.92491     -6.09750        -0.000055     -0.000222      0.000170
      2.29668     -4.53597     -3.07275         0.000208      0.000464      0.000097
 -----------------------------------------------------------------------------------
    total drift:                               -0.004587     -0.002113     -0.007369
```

Strain 4 reversed is ε₄ = −1.5%.

```
point 1
DAV:  10    -0.296914164411E+03   -0.51970E-06   -0.10560E-06  2336   0.144E-02
   1 F= -.29691416E+03 E0= -.29691416E+03  d E =-.500144E-24
  in kB      -6.05906    -7.09400    -6.13402    -0.24446     8.88096     0.43377
  largest force 310.9 meV/Å
point 2
DAV:  10    -0.296927114877E+03    0.12422E-05   -0.16606E-06  2200   0.120E-02
   1 F= -.29692711E+03 E0= -.29692711E+03  d E =-.734120E-13
  in kB      -6.52903    -6.84711    -6.09965    -0.32957     1.23107     0.05077
  largest force 29.5 meV/Å
point 3
DAV:   9    -0.296927307229E+03    0.25942E-06   -0.30978E-06  2536   0.167E-02
   1 F= -.29692731E+03 E0= -.29692731E+03  d E =-.391881E-20
  in kB      -6.38870    -6.70656    -6.11326    -0.32309     1.07769     0.04631
  largest force 13.0 meV/Å
point 4
DAV:   9    -0.296927219680E+03   -0.22676E-06   -0.46159E-06  2952   0.158E-02
   1 F= -.29692722E+03 E0= -.29692722E+03  d E =-.287226E-14
  in kB      -6.33038    -6.64911    -6.09793    -0.32701     1.12840     0.03814
  largest force 9.2 meV/Å
point 5
DAV:  14    -0.296927231223E+03    0.62937E-08   -0.77767E-08  2016   0.243E-03
   1 F= -.29692723E+03 E0= -.29692723E+03  d E =-.708335E-85
  in kB      -6.37459    -6.69115    -6.06418    -0.34556     1.28871     0.04217
  largest force 6.2 meV/Å
point 6
DAV:  14    -0.296927329754E+03    0.48894E-08   -0.91644E-08  1936   0.249E-03
   1 F= -.29692733E+03 E0= -.29692733E+03  d E =-.468620E-84
  in kB      -6.36399    -6.70228    -6.04596    -0.35468     1.26727     0.05623
  largest force 2.7 meV/Å
point 7
DAV:  14    -0.296927329831E+03    0.14552E-10   -0.78017E-10  1828   0.218E-04
   1 F= -.29692733E+03 E0= -.29692733E+03  d E =-.233163E-83
  in kB      -6.37005    -6.70882    -6.05241    -0.35488     1.26724     0.05643
  largest force 2.7 meV/Å
```

The last point's cell, positions and forces are:

```
  volume of cell :      366.83
      direct lattice vectors                 reciprocal lattice vectors
     2.934404200 -5.991613100  0.041359900     0.000010370 -0.167104107 -0.030309225
    -6.666810300 -0.001005100  0.003260500    -0.150000938 -0.073678894 -0.031238983
     1.095712900  1.667859700 -9.195050200    -0.000053143 -0.000777771 -0.108901574

 POSITION                                       TOTAL-FORCE (eV/Angst)
 -----------------------------------------------------------------------------------
      3.01362     -3.65120     -6.02115        -0.001620     -0.001579     -0.001242
     -1.31790     -5.32123     -3.15829         0.001252      0.001889     -0.001005
     -1.25972      0.24556     -5.88310        -0.001512     -0.001930      0.001226
      1.07380     -1.42120     -3.02011         0.001708      0.001338      0.001352
      2.38868     -4.66329     -5.25866         0.001682      0.000204      0.000535
     -4.97106     -0.40981     -3.78162        -0.001703     -0.000772     -0.000632
      0.76836     -2.53742     -3.82996        -0.000624     -0.000942     -0.000942
     -1.29236     -0.84529     -4.99027        -0.000018      0.001104     -0.001146
     -1.28448     -4.23002     -4.05093        -0.000315     -0.001326      0.000993
     -3.34935     -2.53653     -5.20669         0.000315      0.001044      0.000606
     -0.53951     -3.05756     -8.31634        -0.000146      0.000193      0.000050
      1.78185     -4.64448     -0.80702         0.000054     -0.000611      0.000051
     -1.93701     -4.85946     -1.95105        -0.001151      0.000117      0.001172
      2.19115     -3.18851     -7.09364         0.000361     -0.000037      0.000025
     -4.76764     -1.88387     -1.94656        -0.001118      0.000029     -0.000287
     -0.63705     -0.21487     -7.08897         0.000313     -0.000222     -0.000718
     -2.43323     -4.08238     -6.61133         0.000392      0.000039     -0.000522
     -2.92721      0.30803     -2.85883        -0.000635     -0.000082      0.000514
     -2.58508      0.60436     -6.22728         0.000314      0.000371     -0.000013
     -0.14526     -0.99147     -2.42407        -0.000519      0.000308      0.000418
     -4.36374     -0.42244     -8.23565        -0.000150     -0.000460      0.000307
     -2.04534     -2.01481     -0.72031         0.000202     -0.000037      0.000154
     -2.42508     -1.66843     -8.48469         0.000862      0.000139     -0.000208
     -0.15841     -3.40866     -0.54996         0.000017     -0.000362     -0.000391
     -2.22334      1.28749     -9.14025         0.001696     -0.000147      0.000019
      1.10743      1.29016     -9.13557         0.001838      0.000583     -0.000430
     -4.87688     -0.60509     -6.03771         0.000269      0.000441      0.000378
     -2.36170     -2.21580     -2.99477        -0.000543      0.000004      0.000304
     -0.21352     -2.86158     -6.04318         0.000064      0.000990     -0.000448
      2.29865     -4.46988     -3.00298        -0.001285     -0.000285     -0.000119
 -----------------------------------------------------------------------------------
    total drift:                                0.003870      0.006789     -0.007741
```

Strain 5 is ε₅ = 1.5%.

```
point 1
DAV:  10    -0.296916623360E+03   -0.67780E-06   -0.10719E-06  2320   0.134E-02
   1 F= -.29691662E+03 E0= -.29691662E+03  d E =-.687620E-13
  in kB      -6.54549    -7.00840    -6.08078    -0.42388    -0.45961    -7.60404
  largest force 265.3 meV/Å
point 2
DAV:  11    -0.296927153138E+03    0.51535E-06   -0.21574E-06  2120   0.164E-02
   1 F= -.29692715E+03 E0= -.29692715E+03  d E =-.398596E-80
  in kB      -6.72066    -6.86141    -6.60110    -0.12977    -0.03341    -1.38608
  largest force 25.6 meV/Å
point 3
DAV:   9    -0.296926976756E+03    0.13628E-05   -0.14392E-05  4808   0.277E-02
   1 F= -.29692698E+03 E0= -.29692698E+03  d E =-.180859E-77
  in kB      -6.11367    -6.56190    -6.16641    -0.15166    -0.07151    -1.59006
  largest force 10.3 meV/Å
point 4
DAV:   9    -0.296927259679E+03    0.12605E-05   -0.73360E-06  3608   0.245E-02
   1 F= -.29692726E+03 E0= -.29692726E+03  d E =-.816187E-78
  in kB      -6.50602    -6.70257    -6.41939    -0.11528    -0.10731    -1.52320
  largest force 6.7 meV/Å
point 5
DAV:  14    -0.296927242867E+03   -0.11481E-07   -0.83171E-08  1896   0.291E-03
   1 F= -.29692724E+03 E0= -.29692724E+03  d E =-.950158E-78
  in kB      -6.35133    -6.57158    -6.35350    -0.09921    -0.05000    -1.49214
  largest force 6.2 meV/Å
point 6
DAV:  14    -0.296927279893E+03   -0.64756E-09   -0.30087E-08  1856   0.160E-03
   1 F= -.29692728E+03 E0= -.29692728E+03  d E =-.152308E-77
  in kB      -6.41537    -6.62192    -6.36929    -0.11225    -0.06255    -1.48550
  largest force 4.3 meV/Å
point 7
DAV:  14    -0.296927316050E+03   -0.16364E-07   -0.85967E-08  1840   0.215E-03
   1 F= -.29692732E+03 E0= -.29692732E+03  d E =-.994304E-78
  in kB      -6.42435    -6.66286    -6.39509    -0.13576    -0.05254    -1.45734
  largest force 3.3 meV/Å
point 8
DAV:  14    -0.296927310730E+03    0.11860E-08   -0.21044E-08  1828   0.131E-03
   1 F= -.29692731E+03 E0= -.29692731E+03  d E =-.128529E-77
  in kB      -6.44579    -6.62830    -6.40026    -0.11244    -0.06582    -1.45523
  largest force 1.5 meV/Å
point 9
DAV:  14    -0.296927310739E+03   -0.36380E-09   -0.49281E-10  1816   0.201E-04
   1 F= -.29692731E+03 E0= -.29692731E+03  d E =-.128343E-77
  in kB      -6.44626    -6.62896    -6.40098    -0.11242    -0.06581    -1.45539
  largest force 1.5 meV/Å
```

The last point's cell, positions and forces are:

```
  volume of cell :      366.83
      direct lattice vectors                 reciprocal lattice vectors
     2.934377400 -5.991639900  0.018430600     0.000228302 -0.166876789 -0.029057657
    -6.666785900 -0.000980700 -0.046748000    -0.149779215 -0.073444602 -0.029563048
     1.026840000  1.598986800 -9.174840000     0.000763619  0.000038992 -0.108901467

 POSITION                                       TOTAL-FORCE (eV/Angst)
 -----------------------------------------------------------------------------------
      2.97482     -3.69309     -6.02267         0.000670     -0.000798      0.000273
     -1.34597     -5.34742     -3.20448        -0.000432      0.000623      0.000366
     -1.30025      0.20309     -5.89354         0.000425     -0.000556     -0.000280
      1.04571     -1.44951     -3.02672        -0.000672      0.000726     -0.000242
      2.34449     -4.71180     -5.27511        -0.000555     -0.000032     -0.000059
     -4.99326     -0.43108     -3.82231         0.000529     -0.000099      0.000059
      0.74234     -2.55654     -3.84927         0.000160     -0.000256      0.000041
     -1.33761     -0.89601     -5.00985        -0.000353     -0.000094     -0.000107
     -1.30766     -4.24814     -4.08790        -0.000148      0.000092      0.000356
     -3.39017     -2.58684     -5.24660        -0.000330      0.000009     -0.000256
     -0.57616     -3.10132     -8.34160         0.000462     -0.000080      0.000285
      1.74768     -4.67179     -0.82046        -0.000322     -0.000309      0.000141
     -1.97253     -4.89610     -1.99811        -0.000281     -0.000286      0.000031
      2.15803     -3.21879     -7.09538        -0.000202      0.000156     -0.000157
     -4.80201     -1.92475     -2.00289        -0.000489     -0.000110      0.000240
     -0.67231     -0.24714     -7.09923         0.000052      0.000149      0.000018
     -2.47016     -4.12077     -6.66182        -0.000037     -0.000036     -0.000208
     -2.95732      0.27881     -2.87666        -0.000483      0.000093     -0.000431
     -2.62369      0.56643     -6.24108         0.000140      0.000055      0.000561
     -0.17535     -1.02360     -2.43172        -0.000442     -0.000248     -0.000156
     -4.40240     -0.46663     -8.27920         0.000247      0.000057      0.000041
     -2.07810     -2.03443     -0.75395        -0.000232     -0.000139     -0.000298
     -2.49717     -1.77180     -8.51646         0.000191     -0.000462     -0.000294
     -0.15772     -3.36870     -0.58195         0.000138      0.000881     -0.000240
     -2.28729      1.22378     -9.14630         0.000345      0.000576      0.000069
      1.04425      1.22387     -9.11890         0.001475      0.000415     -0.000150
     -4.90956     -0.63997     -6.07785         0.000325      0.000230      0.000217
     -2.39746     -2.24990     -3.02670         0.000151     -0.000158      0.000351
     -0.24667     -2.89509     -6.07019         0.000026      0.000051     -0.000173
      2.26206     -4.50457     -3.01993        -0.000358     -0.000453      0.000002
 -----------------------------------------------------------------------------------
    total drift:                               -0.007309      0.004448     -0.008190
```

Strain 5 reversed is ε₅ = −1.5%.

```
point 1
DAV:  10    -0.296916902922E+03   -0.10175E-05   -0.95919E-07  2336   0.113E-02
   1 F= -.29691690E+03 E0= -.29691690E+03  d E =-.179195E-13
  in kB      -6.27651    -6.69248    -6.59293    -0.13212     0.56090     7.35972
  largest force 263.2 meV/Å
point 2
DAV:  10    -0.296927264343E+03    0.89247E-06   -0.22525E-06  2200   0.151E-02
   1 F= -.29692726E+03 E0= -.29692726E+03  d E =-.889063E-21
  in kB      -6.20061    -6.64522    -6.29325    -0.29294     0.22300     1.22205
  largest force 27.3 meV/Å
point 3
DAV:  11    -0.296926806094E+03    0.97796E-07   -0.33185E-06  2472   0.113E-02
   1 F= -.29692681E+03 E0= -.29692681E+03  d E =-.264660E-19
  in kB      -6.26513    -6.50111    -6.12543    -0.18490     0.07371     0.56734
  largest force 24.2 meV/Å
point 4
DAV:   9    -0.296927349739E+03   -0.54579E-06   -0.70898E-06  3328   0.182E-02
   1 F= -.29692735E+03 E0= -.29692735E+03  d E =-.357607E-18
  in kB      -6.17564    -6.54276    -6.16414    -0.24390     0.15262     1.11066
  largest force 8.7 meV/Å
point 5
DAV:  14    -0.296927403952E+03    0.48130E-07   -0.99127E-08  1952   0.309E-03
   1 F= -.29692740E+03 E0= -.29692740E+03  d E =-.138327E-17
  in kB      -6.36042    -6.67343    -6.27609    -0.25263     0.16049     1.21992
  largest force 8.9 meV/Å
point 6
DAV:  14    -0.296927446380E+03   -0.49185E-08   -0.40254E-08  1864   0.210E-03
   1 F= -.29692745E+03 E0= -.29692745E+03  d E =-.196033E-17
  in kB      -6.35833    -6.67479    -6.30314    -0.25902     0.20754     1.26106
  largest force 2.0 meV/Å
point 7
DAV:  14    -0.296927446387E+03   -0.53842E-09   -0.72651E-10  1816   0.296E-04
   1 F= -.29692745E+03 E0= -.29692745E+03  d E =-.212772E-17
  in kB      -6.36161    -6.67803    -6.30617    -0.25878     0.20711     1.26127
  largest force 1.9 meV/Å
```

The last point's cell, positions and forces are:

```
  volume of cell :      366.83
      direct lattice vectors                 reciprocal lattice vectors
     2.934431000 -5.991639900 -0.025585400    -0.000207561 -0.166876789 -0.029057502
    -6.666834700 -0.000980700  0.053254200    -0.150239537 -0.073444601 -0.031813188
     1.164585800  1.598986800 -9.191275600    -0.000869909  0.000038991 -0.108902266

 POSITION                                       TOTAL-FORCE (eV/Angst)
 -----------------------------------------------------------------------------------
      3.04543     -3.68622     -6.07514         0.000229     -0.000532      0.000897
     -1.28460     -5.35467     -3.19235        -0.000480      0.000406      0.000557
     -1.22950      0.21282     -5.86551         0.000407     -0.000167      0.000365
      1.10912     -1.45579     -3.03717        -0.000308      0.000594     -0.000189
      2.43220     -4.70412     -5.31024        -0.000505      0.000797     -0.000894
     -4.94569     -0.43776     -3.74854         0.000125     -0.000793      0.000225
      0.80220     -2.56819     -3.85253        -0.000055     -0.000258      0.000210
     -1.25781     -0.88512     -4.98191        -0.000099      0.000070      0.000232
     -1.25522     -4.25664     -4.07575        -0.000197      0.000236     -0.000225
     -3.31395     -2.57412     -5.20763        -0.000249     -0.000201     -0.000183
     -0.48493     -3.13541     -8.34667         0.000207      0.000048      0.000318
      1.78712     -4.64713     -0.86382         0.000206     -0.000251      0.000363
     -1.89616     -4.89879     -1.97688        -0.000076      0.000111     -0.000302
      2.21202     -3.22332     -7.13700         0.000732     -0.000588      0.000357
     -4.72333     -1.91985     -1.92298        -0.000039     -0.000060      0.000104
     -0.61904     -0.24339     -7.08155        -0.000199      0.000276      0.000560
     -2.40447     -4.11049     -6.62876        -0.000480      0.000245     -0.000429
     -2.89348      0.26896     -2.83781         0.000537     -0.000132     -0.000031
     -2.55524      0.58096     -6.19301         0.000479     -0.000474     -0.000190
     -0.10773     -1.03422     -2.42894         0.000218      0.000180      0.000010
     -4.29871     -0.49270     -8.19537        -0.000276     -0.000625      0.000258
     -2.02756     -2.01033     -0.71185         0.000388      0.000142      0.000005
     -2.35965     -1.72425     -8.48956        -0.000640     -0.001156     -0.000117
     -0.15223     -3.42049     -0.56577        -0.000048      0.001451     -0.001281
     -2.14235      1.22208     -9.11285        -0.000926      0.000390     -0.000165
      1.18867      1.22384     -9.13827         0.001224      0.000122     -0.000158
     -4.84269     -0.63773     -6.00290         0.000442     -0.000609     -0.000007
     -2.32822     -2.25615     -2.98670        -0.000910      0.000775     -0.000718
     -0.18547     -2.88547     -6.07253         0.001048     -0.000427      0.000133
      2.33005     -4.50609     -3.05647        -0.000754      0.000432      0.000297
 -----------------------------------------------------------------------------------
    total drift:                                0.005289      0.004195     -0.009493
```

Strain 6 is ε₆ = 1.5%.

```
point 1
DAV:  10    -0.296915608616E+03   -0.85481E-06   -0.10583E-06  2320   0.128E-02
   1 F= -.29691561E+03 E0= -.29691561E+03  d E =-.158120E-38
  in kB      -4.23399    -8.60191    -5.12504    -8.20411     0.04355    -0.23707
  largest force 170.6 meV/Å
point 2
DAV:  11    -0.296925388914E+03    0.39354E-06   -0.30689E-06  2336   0.162E-02
   1 F= -.29692539E+03 E0= -.29692539E+03  d E =-.388227E-25
  in kB      -6.96296    -5.32625    -5.35693    -2.42675     0.19176    -0.04067
  largest force 16.5 meV/Å
point 3
DAV:   9    -0.296925559383E+03    0.34412E-06   -0.20567E-06  2424   0.193E-02
   1 F= -.29692556E+03 E0= -.29692556E+03  d E =-.176625E-17
  in kB      -6.90198    -4.99621    -5.30715    -2.42422     0.15843    -0.00369
  largest force 16.9 meV/Å
point 4
DAV:   9    -0.296925472176E+03   -0.60851E-06   -0.41384E-06  2992   0.162E-02
   1 F= -.29692547E+03 E0= -.29692547E+03  d E =-.554084E-13
  in kB      -6.70096    -4.87631    -5.10653    -2.57239     0.03041    -0.01538
  largest force 14.4 meV/Å
point 5
DAV:  14    -0.296925545926E+03   -0.36627E-07   -0.43045E-08  1888   0.184E-03
   1 F= -.29692555E+03 E0= -.29692555E+03  d E =-.122127E-11
  in kB      -6.82489    -5.10331    -5.19401    -2.55211     0.11401    -0.03899
  largest force 3.8 meV/Å
point 6
DAV:  14    -0.296925584373E+03   -0.21100E-08   -0.27752E-08  1840   0.127E-03
   1 F= -.29692558E+03 E0= -.29692558E+03  d E =-.168233E-11
  in kB      -6.83067    -5.06588    -5.18814    -2.53087     0.11661    -0.03429
  largest force 3.1 meV/Å
point 7
DAV:  14    -0.296925585469E+03   -0.26543E-07   -0.10177E-07  1864   0.174E-03
   1 F= -.29692559E+03 E0= -.29692559E+03  d E =-.111755E-11
  in kB      -6.82692    -4.98077    -5.20334    -2.49312     0.10328    -0.02548
  largest force 3.7 meV/Å
point 8
DAV:  14    -0.296925598660E+03   -0.49986E-08   -0.38270E-08  1864   0.207E-03
   1 F= -.29692560E+03 E0= -.29692560E+03  d E =-.153743E-11
  in kB      -6.80995    -4.99284    -5.19356    -2.50749     0.10655    -0.02134
  largest force 1.5 meV/Å
point 9
DAV:  14    -0.296925598673E+03   -0.32014E-09   -0.71254E-10  1816   0.255E-04
   1 F= -.29692560E+03 E0= -.29692560E+03  d E =-.155803E-11
  in kB      -6.81326    -4.99623    -5.19723    -2.50756     0.10622    -0.02118
  largest force 1.3 meV/Å
```

The last point's cell, positions and forces are:

```
  volume of cell :      366.83
      direct lattice vectors                 reciprocal lattice vectors
     2.889466900 -5.969631900 -0.003577400     0.001262017 -0.166886253 -0.029055944
    -6.666817700 -0.050981800  0.003253100    -0.149458509 -0.072323662 -0.030686391
     1.107705300  1.607204600 -9.183057800    -0.000053437  0.000039392 -0.108895741

 POSITION                                       TOTAL-FORCE (eV/Angst)
 -----------------------------------------------------------------------------------
      2.98191     -3.67322     -6.05117         0.000354      0.000197     -0.000693
     -1.35546     -5.36923     -3.18176         0.000369      0.000764      0.000714
     -1.26333      0.20727     -5.89618        -0.000925     -0.000423     -0.000241
      1.06563     -1.43778     -3.02947        -0.000141     -0.000207      0.000632
      2.34854     -4.69213     -5.30369        -0.000299     -0.000081      0.000156
     -4.96592     -0.47113     -3.77387         0.000173     -0.000078     -0.000094
      0.75300     -2.53941     -3.85878        -0.000287     -0.000085      0.000049
     -1.32833     -0.88477     -5.00576         0.000049      0.000431     -0.000122
     -1.29123     -4.27791     -4.07313        -0.000015     -0.000557      0.000356
     -3.37414     -2.62234     -5.21834         0.000253      0.000184      0.000046
     -0.55815     -3.12123     -8.34177         0.000095      0.000257      0.000162
      1.74102     -4.63929     -0.84547        -0.000181     -0.000324      0.000193
     -1.98980     -4.90121     -1.98548         0.000622      0.000046     -0.000756
      2.16353     -3.19245     -7.11675        -0.000187      0.000286      0.000035
     -4.78378     -1.97073     -1.96051        -0.000363      0.000069     -0.000535
     -0.62967     -0.26056     -7.09308        -0.000032     -0.000013     -0.000108
     -2.46468     -4.14971     -6.64346        -0.000715     -0.000593      0.000154
     -2.92859      0.22574     -2.81522        -0.000504      0.000462     -0.000350
     -2.57934      0.58335     -6.25843         0.000744     -0.000792      0.000226
     -0.15398     -1.00984     -2.43426         0.000502      0.000036     -0.000219
     -4.36021     -0.52027     -8.23190        -0.000252     -0.000325      0.000243
     -2.06234     -2.04419     -0.73734         0.000274      0.000832      0.000172
     -2.44058     -1.75995     -8.50881         0.000114     -0.000688      0.000149
     -0.17911     -3.40390     -0.56684         0.000205      0.000410     -0.000313
     -2.20363      1.20450     -9.12991        -0.000345      0.000301     -0.000137
      1.12738      1.23110     -9.12932         0.001126     -0.000559      0.000054
     -4.86287     -0.67212     -6.02871         0.000543      0.000908      0.000457
     -2.36888     -2.27914     -3.01048        -0.000512     -0.001008      0.000381
     -0.24919     -2.88203     -6.06902         0.000045      0.001198     -0.000356
      2.24416     -4.48840     -3.04875        -0.000710     -0.000647     -0.000253
 -----------------------------------------------------------------------------------
    total drift:                               -0.003865      0.007477     -0.002381
```

Strain 6 reversed is ε₆ = −1.5%.

```
point 1
DAV:  10    -0.296917253582E+03   -0.62864E-06   -0.95582E-07  2320   0.133E-02
   1 F= -.29691725E+03 E0= -.29691725E+03  d E =-.344787E-25
  in kB      -8.50566    -4.86023    -7.55734     7.64467     0.06019     0.06629
  largest force 179.8 meV/Å
point 2
DAV:  10    -0.296926694089E+03    0.91799E-06   -0.29256E-06  2536   0.185E-02
   1 F= -.29692669E+03 E0= -.29692669E+03  d E =-.376861E-12
  in kB      -5.91830    -8.24624    -7.72974     2.07610     0.01186    -0.18829
  largest force 21.6 meV/Å
point 3
DAV:  11    -0.296926014390E+03    0.32815E-06   -0.18055E-06  2112   0.162E-02
   1 F= -.29692601E+03 E0= -.29692601E+03  d E =-.374834E-17
  in kB      -5.93093    -9.37092    -7.73963     1.11096     0.01761    -0.22420
  largest force 21.9 meV/Å
point 4
DAV:  10    -0.296926776792E+03    0.67869E-06   -0.48050E-06  2888   0.161E-02
   1 F= -.29692678E+03 E0= -.29692678E+03  d E =-.255470E-15
  in kB      -5.68974    -8.44326    -7.39913     1.77478    -0.03231    -0.12989
  largest force 13.5 meV/Å
point 5
DAV:  14    -0.296926744181E+03   -0.40949E-07   -0.14338E-07  1936   0.266E-03
   1 F= -.29692674E+03 E0= -.29692674E+03  d E =-.274513E-13
  in kB      -5.64098    -8.50656    -7.31830     1.74624    -0.10052    -0.11282
  largest force 18.7 meV/Å
point 6
DAV:  14    -0.296926832356E+03    0.30923E-08   -0.33421E-08  1888   0.187E-03
   1 F= -.29692683E+03 E0= -.29692683E+03  d E =-.216802E-12
  in kB      -5.85686    -8.44567    -7.48572     1.90734    -0.06814    -0.18802
  largest force 3.6 meV/Å
point 7
DAV:  14    -0.296926856634E+03   -0.10179E-07   -0.43532E-08  1840   0.183E-03
   1 F= -.29692686E+03 E0= -.29692686E+03  d E =-.420043E-12
  in kB      -5.91863    -8.34027    -7.53941     2.01955    -0.05915    -0.21172
  largest force 5.1 meV/Å
point 8
DAV:  14    -0.296926862887E+03   -0.12333E-07   -0.29418E-08  1840   0.154E-03
   1 F= -.29692686E+03 E0= -.29692686E+03  d E =-.272498E-12
  in kB      -5.85958    -8.31404    -7.49531     2.00934    -0.05546    -0.18327
  largest force 2.3 meV/Å
point 9
DAV:  14    -0.296926862911E+03    0.39290E-09   -0.91027E-10  1816   0.266E-04
   1 F= -.29692686E+03 E0= -.29692686E+03  d E =-.282102E-12
  in kB      -5.86274    -8.31715    -7.49852     2.00952    -0.05529    -0.18339
  largest force 2.6 meV/Å
```

The last point's cell, positions and forces are:

```
  volume of cell :      366.83
      direct lattice vectors                 reciprocal lattice vectors
     2.979341500 -6.013647900 -0.003577400    -0.001241276 -0.166886099 -0.029055946
    -6.666802900  0.049020400  0.003253100    -0.150560243 -0.074573804 -0.030686393
     1.083720500  1.590769000 -9.183057800    -0.000052852  0.000038595 -0.108895741

 POSITION                                       TOTAL-FORCE (eV/Angst)
 -----------------------------------------------------------------------------------
      3.03378     -3.70800     -6.04701         0.000700      0.000178     -0.001299
     -1.27507     -5.32989     -3.21655         0.001088      0.000878      0.001206
     -1.26676      0.20483     -5.86162        -0.001177     -0.000669     -0.001137
      1.09037     -1.46556     -3.03308        -0.000456     -0.000151      0.001317
      2.42802     -4.72762     -5.28112         0.000219      0.000385      0.000904
     -4.97000     -0.39773     -3.79637         0.000490     -0.000755     -0.000216
      0.79202     -2.58396     -3.84054        -0.000070      0.000151     -0.000235
     -1.26752     -0.89969     -4.98485        -0.000160      0.000524     -0.000201
     -1.27416     -4.22611     -4.09407         0.000388     -0.000051      0.000411
     -3.33519     -2.54088     -5.23568         0.000367      0.000323      0.000101
     -0.50402     -3.12095     -8.34829        -0.000214      0.000027      0.000111
      1.79566     -4.68002     -0.83608         0.000252     -0.000002     -0.000130
     -1.87889     -4.88932     -1.99227        -0.000023      0.000267     -0.000812
      2.19883     -3.25253     -7.11370         0.000399      0.000083      0.000311
     -4.74221     -1.87135     -1.96255        -0.000318      0.000198     -0.000940
     -0.66316     -0.23486     -7.08629         0.000544     -0.000234      0.000159
     -2.41473     -4.07983     -6.65068        -0.000437      0.000084      0.000524
     -2.92156      0.32893     -2.90051        -0.000716      0.000029      0.000272
     -2.59960      0.55966     -6.17387         0.000657      0.000206     -0.000116
     -0.12799     -1.04342     -2.42675         0.000548      0.000011     -0.000396
     -4.34166     -0.44185     -8.24083        -0.000070     -0.000383      0.000185
     -2.04138     -2.00255     -0.73142         0.000328      0.000169      0.000069
     -2.41491     -1.73385     -8.49478        -0.000116      0.000200     -0.000194
     -0.13033     -3.38570     -0.58289        -0.000323     -0.000690      0.000131
     -2.21608      1.24311     -9.12893        -0.002589     -0.000421     -0.000150
      1.11597      1.21864     -9.13065         0.000156     -0.000522      0.000135
     -4.89130     -0.60616     -6.05123         0.000584     -0.000054      0.000041
     -2.35564     -2.21955     -3.00638         0.000225     -0.000061      0.000240
     -0.18624     -2.90488     -6.07290         0.000208      0.000352      0.000211
      2.34911     -4.51754     -3.02578        -0.000484     -0.000074     -0.000502
 -----------------------------------------------------------------------------------
    total drift:                               -0.000484      0.001467     -0.007627
```

### From the stresses to their changes

With a finite basis, VASP's normal stresses carry an offset, which its energies don't, and which falls as one over the volume. It can be read from any strain that changes the volume, provided that both its cells settled and stayed in the same state. Between the two signs, Simpson's rule gives the work per volume as (σ₊ + 4σ₀ + σ₋)·ε/3, and the excess of that over the rise in energy per volume, divided by the change in relative volume, is the offset.

| strain | work (MPa) | rise in energy (MPa) | change in relative volume | offset (GPa) |
| --- | --- | --- | --- | --- |
| 1 | 12.74 | -0.85 | 0.020 | 0.680 |
| 2 | 13.49 | -0.45 | 0.020 | 0.697 |
| 3 | 12.56 | -1.32 | 0.020 | 0.694 |

Their median, 0.694 GPa, times the unstrained volume over the cell's own, is taken off every normal stress from here on. The values span 0.017 GPa. That leaves the unstrained cell with a stress of -0.043 -0.003 -0.050 -0.004 0.008 0.025 GPa.

Strain 1. Less the offset, the relaxed stress is 0.560 0.500 0.382 -0.002 0.012 0.042 GPa, and the opposite strain's -0.732 -0.583 -0.509 -0.008 0.008 -0.017. Half their difference is 0.646 0.542 0.445 0.003 0.002 0.030 GPa. From the first points, with the atoms clamped, it is 1.715 0.778 0.728 0.027 0.009 -0.144 GPa. The atoms relaxed away from where the strain put them. Taking half the difference between the two signs, the root mean square and the largest shift of each element are, in mÅ: B 14.0 and 15.3; O 12.3 and 12.9; F 21.4 and 30.7; Ag 17.3 and 25.2.

Strain 2. Less the offset, the relaxed stress is 0.480 0.688 0.426 0.001 0.008 -0.087 GPa, and the opposite strain's -0.609 -0.796 -0.559 -0.012 0.011 0.137. Half their difference is 0.545 0.742 0.492 0.007 -0.002 -0.112 GPa. From the first points, with the atoms clamped, it is 0.779 1.747 0.827 -0.021 0.011 0.125 GPa. The atoms relaxed away from where the strain put them. Taking half the difference between the two signs, the root mean square and the largest shift of each element are, in mÅ: B 15.6 and 18.0; O 4.3 and 4.6; F 26.4 and 43.3; Ag 19.2 and 27.7.

Strain 3. Less the offset, the relaxed stress is 0.381 0.459 0.815 0.014 0.013 -0.055 GPa, and the opposite strain's -0.506 -0.521 -1.010 -0.028 0.009 0.101. Half their difference is 0.443 0.490 0.912 0.021 0.002 -0.078 GPa. From the first points, with the atoms clamped, it is 0.728 0.826 1.845 0.010 -0.017 -0.082 GPa. The atoms relaxed away from where the strain put them. Taking half the difference between the two signs, the root mean square and the largest shift of each element are, in mÅ: B 7.7 and 9.6; O 4.7 and 5.2; F 13.8 and 26.9; Ag 9.0 and 11.3.

Strain 4. Less the offset, the relaxed stress is -0.048 -0.009 -0.025 0.113 0.022 0.015 GPa, and the opposite strain's -0.057 -0.023 -0.089 -0.127 -0.006 0.035. Half their difference is 0.005 0.007 0.032 0.120 0.014 -0.010 GPa. From the first points, with the atoms clamped, it is 0.040 -0.033 0.014 0.883 0.053 0.001 GPa. The atoms relaxed away from where the strain put them. Taking half the difference between the two signs, the root mean square and the largest shift of each element are, in mÅ: B 7.1 and 8.0; O 5.6 and 5.7; F 15.2 and 23.0; Ag 12.5 and 17.6.

Strain 5. Less the offset, the relaxed stress is -0.050 -0.031 -0.054 0.007 0.146 0.011 GPa, and the opposite strain's -0.058 -0.026 -0.064 -0.021 -0.126 0.026. Half their difference is 0.004 -0.002 0.005 0.014 0.136 -0.007 GPa. From the first points, with the atoms clamped, it is 0.013 0.016 -0.026 0.051 0.748 0.015 GPa. The atoms relaxed away from where the strain put them. Taking half the difference between the two signs, the root mean square and the largest shift of each element are, in mÅ: B 10.2 and 11.3; O 5.7 and 5.7; F 19.0 and 26.9; Ag 16.0 and 26.8.

Strain 6. Less the offset, the relaxed stress is -0.013 -0.195 -0.174 -0.011 0.002 0.251 GPa, and the opposite strain's -0.108 0.138 0.056 0.006 0.018 -0.201. Half their difference is 0.048 -0.166 -0.115 -0.008 -0.008 0.226 GPa. From the first points, with the atoms clamped, it is -0.214 0.187 -0.122 0.001 0.015 0.792 GPa. The atoms relaxed away from where the strain put them. Taking half the difference between the two signs, the root mean square and the largest shift of each element are, in mÅ: B 14.9 and 20.3; O 12.3 and 12.4; F 25.5 and 52.9; Ag 14.8 and 22.4.

### Checks

The energies give a second estimate of each strain's stiffness, ε·Cε/|ε|², which owes nothing to the stresses. It can be much noisier, since the number of plane waves changes in steps with the cell, and so is only a check against gross errors. The sag is the work done on a cell, by the trapezoid rule, less its rise in energy, as a mean over the two signs. It is near zero if the response is linear, and large if the atoms or electrons fell into another state.

| strain | stiffness from the stresses (GPa) | from the energies (GPa) | mean sag (meV/atom) | largest shift of an atom (mÅ) | largest stress that the fit misses (GPa) |
| --- | --- | --- | --- | --- | --- |
| 1 | 64.6 | 59.3 | 0.020 | 35.2 | 0.002 |
| 2 | 74.2 | 68.4 | 0.022 | 53.4 | 0.002 |
| 3 | 91.2 | 92.0 | -0.003 | 30.3 | 0.001 |
| 4 | 8.0 | 8.0 | 0.000 | 23.9 | 0.001 |
| 5 | 9.1 | 8.9 | 0.002 | 29.8 | 0.000 |
| 6 | 15.1 | 13.3 | 0.015 | 56.7 | 0.001 |

To test the k-mesh, strain 1's relaxed cells were calculated again on a 5×5×3 mesh, without relaxing further. Less the offset, the stress came out, in GPa, as:

```
strain 1          0.5617 0.4969 0.3843 -0.0034 0.0119 0.0447
strain 1 reversed -0.7301 -0.5874 -0.5074 -0.0091 0.0086 -0.0180
```

Divided by the strain's smallest component, 1%, the change in half their difference moves a constant by at most 0.15 GPa.

To test the strain's size, strain 6 was repeated at half of it.

For ε₆ = 0.75%, the points were:

```
point 1
DAV:  10    -0.296926312671E+03   -0.10221E-05   -0.10399E-06  2352   0.120E-02
   1 F= -.29692631E+03 E0= -.29692631E+03  d E =-.277957E-14
  in kB      -5.43913    -7.84355    -5.83245    -4.22508     0.04157    -0.15994
  largest force 86.7 meV/Å
point 2
DAV:   9    -0.296928818437E+03    0.11621E-05   -0.83939E-06  4128   0.219E-02
   1 F= -.29692882E+03 E0= -.29692882E+03  d E =-.478700E-13
  in kB      -6.78666    -6.17848    -5.94586    -1.34323     0.12008    -0.05306
  largest force 9.4 meV/Å
point 3
DAV:   9    -0.296928692268E+03    0.41688E-06   -0.16868E-06  2120   0.143E-02
   1 F= -.29692869E+03 E0= -.29692869E+03  d E =-.222615E-12
  in kB      -7.03483    -5.83470    -6.12300    -0.99095     0.09107     0.02657
  largest force 14.4 meV/Å
point 4
DAV:   9    -0.296928849066E+03    0.33587E-06   -0.13236E-06  2080   0.130E-02
   1 F= -.29692885E+03 E0= -.29692885E+03  d E =-.866217E-12
  in kB      -6.73396    -5.97171    -5.90753    -1.29877     0.07778    -0.04071
  largest force 5.6 meV/Å
point 5
DAV:  14    -0.296928861078E+03    0.34786E-07   -0.38683E-08  1904   0.191E-03
   1 F= -.29692886E+03 E0= -.29692886E+03  d E =-.303706E-12
  in kB      -6.67063    -5.82967    -5.79180    -1.32900     0.08161    -0.04111
  largest force 5.3 meV/Å
point 6
DAV:  14    -0.296928875453E+03   -0.12988E-07   -0.20739E-08  1840   0.121E-03
   1 F= -.29692888E+03 E0= -.29692888E+03  d E =-.480184E-12
  in kB      -6.70051    -5.89011    -5.83016    -1.32248     0.08486    -0.03820
  largest force 2.1 meV/Å
point 7
DAV:  14    -0.296928873264E+03   -0.11503E-07   -0.50011E-08  1840   0.177E-03
   1 F= -.29692887E+03 E0= -.29692887E+03  d E =-.611649E-12
  in kB      -6.71316    -5.93263    -5.86184    -1.31255     0.08554    -0.04177
  largest force 3.2 meV/Å
point 8
DAV:  14    -0.296928883698E+03   -0.28958E-08   -0.16425E-08  1840   0.107E-03
   1 F= -.29692888E+03 E0= -.29692888E+03  d E =-.624287E-12
  in kB      -6.69369    -5.92569    -5.84205    -1.32676     0.08108    -0.04308
  largest force 1.4 meV/Å
point 9
DAV:  14    -0.296928883702E+03    0.27649E-09   -0.16829E-09  1816   0.407E-04
   1 F= -.29692888E+03 E0= -.29692888E+03  d E =-.624386E-12
  in kB      -6.69500    -5.92702    -5.84329    -1.32678     0.08105    -0.04305
  largest force 1.8 meV/Å
```

For ε₆ = −0.75%, the points were:

```
point 1
DAV:  10    -0.296926831652E+03   -0.88583E-06   -0.10096E-06  2352   0.121E-02
   1 F= -.29692683E+03 E0= -.29692683E+03  d E =-.101645E-23
  in kB      -7.59180    -5.97449    -7.05935     3.70473     0.05159    -0.00631
  largest force 88.5 meV/Å
point 2
DAV:   9    -0.296929226008E+03    0.81215E-06   -0.11608E-05  4384   0.266E-02
   1 F= -.29692923E+03 E0= -.29692923E+03  d E =-.615758E-17
  in kB      -6.26290    -7.60039    -7.11553     0.92180     0.03907    -0.13136
  largest force 10.1 meV/Å
point 3
DAV:   9    -0.296928905207E+03   -0.73926E-06   -0.14333E-05  4736   0.270E-02
   1 F= -.29692891E+03 E0= -.29692891E+03  d E =-.277403E-14
  in kB      -5.98896    -7.84498    -6.93092     0.50296    -0.00552    -0.21348
  largest force 11.2 meV/Å
point 4
DAV:   9    -0.296929191045E+03    0.47000E-06   -0.30698E-06  2688   0.196E-02
   1 F= -.29692919E+03 E0= -.29692919E+03  d E =-.146280E-12
  in kB      -6.12930    -7.57860    -6.91390     0.88095     0.00247    -0.14442
  largest force 7.1 meV/Å
point 5
DAV:  14    -0.296929232751E+03   -0.13701E-07   -0.67991E-08  1840   0.153E-03
   1 F= -.29692923E+03 E0= -.29692923E+03  d E =-.251477E-12
  in kB      -6.15419    -7.54162    -6.89354     0.94066    -0.02676    -0.14729
  largest force 5.7 meV/Å
point 6
DAV:  14    -0.296929285019E+03   -0.19740E-07   -0.62313E-08  1912   0.190E-03
   1 F= -.29692929E+03 E0= -.29692929E+03  d E =-.719002E-12
  in kB      -6.30231    -7.66710    -7.02638     0.92626    -0.01861    -0.16549
  largest force 4.7 meV/Å
point 7
DAV:  14    -0.296929291717E+03   -0.24134E-07   -0.37336E-08  1888   0.192E-03
   1 F= -.29692929E+03 E0= -.29692929E+03  d E =-.296413E-12
  in kB      -6.23757    -7.62261    -6.99259     0.91556     0.01719    -0.13746
  largest force 2.8 meV/Å
point 8
DAV:  14    -0.296929301427E+03    0.35143E-08   -0.25462E-08  1840   0.155E-03
   1 F= -.29692930E+03 E0= -.29692930E+03  d E =-.290746E-12
  in kB      -6.23507    -7.60266    -6.97703     0.92705     0.00091    -0.11837
  largest force 1.6 meV/Å
point 9
DAV:  14    -0.296929301441E+03   -0.47294E-09   -0.65095E-10  1816   0.160E-04
   1 F= -.29692930E+03 E0= -.29692930E+03  d E =-.290914E-12
  in kB      -6.23443    -7.60208    -6.97646     0.92708     0.00103    -0.11851
  largest force 1.4 meV/Å
```

Less the offset, the relaxed stress is -0.025 -0.101 -0.110 -0.008 0.004 0.133 GPa, and the opposite strain's -0.071 0.066 0.004 0.000 0.012 -0.093. Half their difference is 0.023 -0.084 -0.057 -0.004 -0.004 0.113 GPa. Doubled, that is 0.046 -0.168 -0.113 -0.008 -0.008 0.225 GPa, against the whole strain's 0.048 -0.166 -0.115 -0.008 -0.008 0.226. The difference has a part of 0.0004 GPa that is common to the three normal stresses, and at most 0.0021 GPa besides. The first is read as noise in the pressure, which any strain would have, and over a normal strain of 1% it is 0.04 GPa in a constant. The second holds noise as well as any curvature, and over the whole strain's smallest component, 1.5%, it is 0.14 GPa.

### The tensor

A least-squares fit of a tensor with the crystal's symmetry to all these stresses has 15 to spare. It leaves at most 0.16 GPa unexplained in a constant, and a standard deviation of 0.11 GPa. With the atoms relaxed it is, in GPa:

```
    64.6     54.3     44.4      0.3      0.3      3.1
    54.3     74.2     49.1      0.5     -0.2    -11.1
    44.4     49.1     91.2      2.1      0.3     -7.7
     0.3      0.5      2.1      8.0      0.9     -0.6
     0.3     -0.2      0.3      0.9      9.1     -0.5
     3.1    -11.1     -7.7     -0.6     -0.5     15.1
```

With the atoms clamped it is:

```
   171.5     77.9     72.8      2.7      0.9    -14.3
    77.9    174.7     82.7     -2.2      1.1     12.5
    72.8     82.7    184.5      0.9     -1.7     -8.1
     2.7     -2.2      0.9     58.9      3.5      0.1
     0.9      1.1     -1.7      3.5     49.9      1.0
   -14.3     12.5     -8.1      0.1      1.0     52.8
```

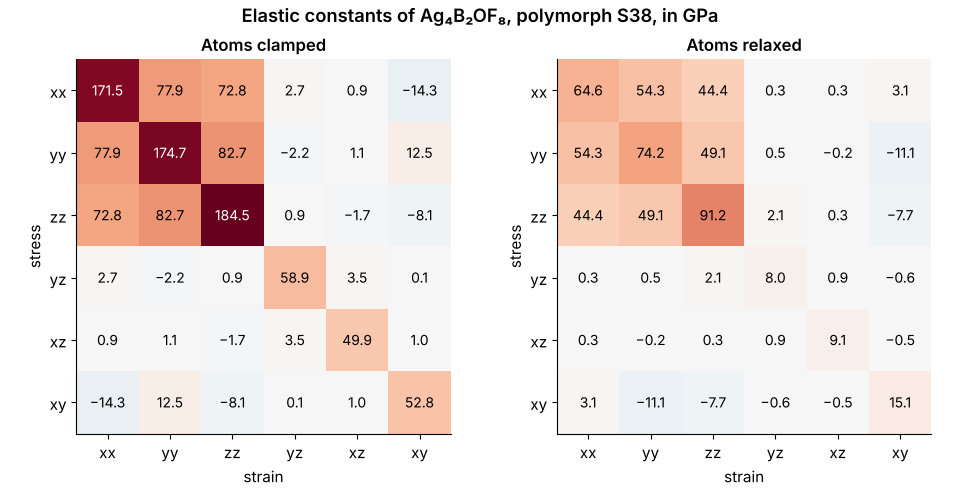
The elastic constants of polymorph S38 in GPa, with the atoms carried along by the strain (left) and after they relax (right). The atoms' own relaxation lowers the six diagonal constants by 51 to 86%.

The error bar of a constant is taken as the root of the summed squares of the fit's scatter, the change with the mesh and the change with the size of the strain, which is √(0.11² + 0.15² + 0.14²) = 0.24 GPa. A constant with an index of 1, 2 or 3 also has the noise in the pressure, which makes √(0.24² + 0.04²) = 0.24 GPa. It covers those alone, as far as the runs here test them. It leaves out the cutoff, the Fourier grids, the limit on forces, the stress left in the unstrained cell, the functional's error and the effect of temperature.

A crystal is mechanically stable if every strain costs energy, which needs all six eigenvalues to be positive in Kelvin's form, where each shear's row and column is multiplied by √2. They are 6.3, 14.8, 19.1, 35.3, 41.7 and 177.1 GPa. It is mechanically stable, since the tensor's least eigenvalue is 6.3 GPa, for a strain in the proportions ε₁ = 1, ε₂ = −0.93, ε₃ = −0.09, ε₅ = −0.16, ε₆ = −1.2. This tests uniform strains only. The atoms relax within each strained cell's own size and symmetry, so an unstable vibration need not show.

### A polycrystal's moduli

The compliance is the tensor's inverse. In 1/TPa it is:

```
   71.11   -54.07   -10.60    -0.29    -6.02   -60.21
  -54.07    63.69    -3.22     2.43     5.73    56.78
  -10.60    -3.22    18.73    -3.71     0.55     9.27
   -0.29     2.43    -3.71   128.03   -12.44     4.78
   -6.02     5.73     0.55   -12.44   112.45     9.08
  -60.21    56.78     9.27     4.78     9.08   125.98
```

Voigt's bound gives every grain the same strain. With A = C₁₁ + C₂₂ + C₃₃ = 230.0, B = C₁₂ + C₁₃ + C₂₃ = 147.9 and D = C₄₄ + C₅₅ + C₆₆ = 32.1 GPa, the bulk modulus is (A + 2B)/9 = 58.4 GPa and the shear modulus (A − B + 3D)/15 = 11.9 GPa. Reuss's bound gives every grain the same stress. The same sums of the compliance are A′ = 153.53, B′ = -67.89 and D′ = 366.46 per TPa, so the bulk modulus is 1/(A′ + 2B′) = 56.3 GPa and the shear modulus 15/(4A′ − 4B′ + 3D′) = 7.6 GPa.

Hill's means of the two bounds are K = 57.4 GPa and G = 9.7 GPa. Young's modulus is then 9KG/(3K + G) = 27.6 GPa, and Poisson's ratio (3K − 2G)/(6K + 2G) = 0.420. The universal index of anisotropy comes from the ratios of the bounds, as 5 × 11.897/7.556 + 58.417/56.331 − 6 = 2.91, where an isotropic solid has 0. The bounds are so far apart that the means are only a rough guide.

Pugh's ratio K/G is 5.90. The larger it is, the more easily the crystal shears for its resistance to compression.

### How it depends on direction

Written with four indices, C_ijkl is the entry of Voigt's matrix, and S_ijkl is that of the compliance above, halved for each of its two pairs of indices that is a shear. Along a unit vector n, Young's modulus is 1/(S_ijkl n_i n_j n_k n_l), and the linear compressibility, by which a pressure shortens that direction, is S_ijkk n_i n_j. The shear modulus and Poisson's ratio also depend on a second direction at right angles, so the table has their ranges. The squares of the three sound speeds are the eigenvalues of C_ijkl n_j n_l over the density. The directions are those of the conventional cell.

| direction | Young's modulus (GPa) | linear compressibility (1/TPa) | shear modulus (GPa) | Poisson's ratio | sound speeds (km/s) |
| --- | --- | --- | --- | --- | --- |
| [1 0 0] | 14.1 | 6.45 | 7.7 to 9.3 | 0.15 to 0.76 | 1.27, 1.63, 3.40 |
| [0 1 0] | 50.3 | 4.10 | 3.2 to 7.4 | 0.38 to 0.42 | 0.78, 1.15, 4.01 |
| [0 0 1] | 44.1 | 5.32 | 7.3 to 10.6 | 0.17 to 0.59 | 1.17, 1.41, 3.95 |
| [1 1 0] | 15.7 | 9.04 | 7.8 to 9.0 | 0.02 to 0.84 | 1.27, 1.60, 3.40 |
| [1 −1 0] | 14.3 | 3.81 | 7.5 to 8.2 | 0.18 to 0.77 | 1.19, 1.50, 3.70 |
| [1 0 1] | 28.2 | 5.22 | 7.9 to 9.8 | 0.27 to 0.58 | 1.39, 1.51, 3.76 |
| [1 0 −1] | 26.2 | 6.08 | 5.1 to 18.1 | 0.17 to 0.67 | 1.10, 1.87, 3.58 |
| [0 1 1] | 29.4 | 3.88 | 5.7 to 13.0 | 0.17 to 0.72 | 1.19, 1.64, 3.87 |
| [0 1 −1] | 22.7 | 5.76 | 6.3 to 16.8 | 0.14 to 0.73 | 1.26, 1.78, 3.68 |
| [1 1 1] | 29.3 | 5.36 | 7.1 to 12.1 | 0.06 to 0.78 | 1.25, 1.59, 3.82 |
| [1 1 −1] | 21.9 | 7.53 | 6.4 to 16.0 | 0.14 to 0.69 | 1.32, 1.85, 3.47 |
| [1 −1 1] | 22.0 | 4.67 | 5.1 to 16.0 | 0.13 to 0.76 | 1.17, 1.74, 3.70 |
| [1 −1 −1] | 16.3 | 4.17 | 7.3 to 13.4 | 0.17 to 0.76 | 1.55, 1.64, 3.59 |

Over all directions, given as Cartesian unit vectors, Young's modulus runs from 11.1 GPa along (0.96, -0.27, -0.08) to 53.9 GPa along (-0.01, 0.04, 1.00), and the linear compressibility runs from 3.24 per TPa along (-0.63, 0.68, 0.37) to 9.39 per TPa along (0.70, 0.71, -0.10). The shear modulus runs from 3.2 to 21.0 GPa, and Poisson's ratio from 0.00 to 0.89.

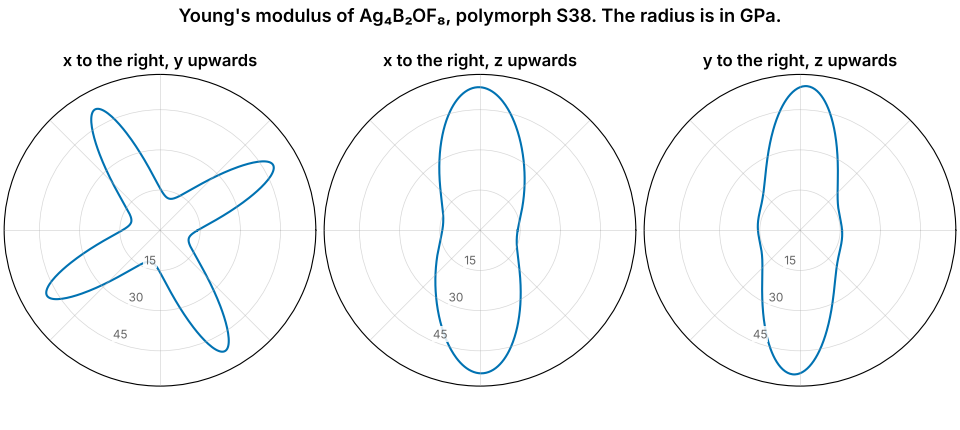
Young's modulus of polymorph S38 along each direction in the three Cartesian planes. An isotropic solid would give three equal circles. Over all directions, in these planes or not, it runs from 11.1 to 53.9 GPa.

### Sound and the Debye temperature

With the standard atomic masses, the cell's 1242.16 u in 366.85 Å³ make a density ρ of 5.623 g/cm³. In a polycrystal the longitudinal speed is √((K + 4G/3)/ρ) = 3.537 km/s and the transverse √(G/ρ) = 1.315 km/s. With these as v_l and v_t, Debye's mean speed is v = [(2/v_t³ + 1/v_l³)/3]^(−1/3) = 1.493 km/s. Averaging the single crystal's own 1/v³ over directions gives 1.451 km/s instead. With 30 atoms in the cell, Debye's wave number is k_D = (6π² N/V)^(1/3) = 1.6919 per Å, and the Debye temperature is ħ k_D v/k_B = 193 K. It governs the lattice's heat capacity at low temperatures, and ignores the optical branches.

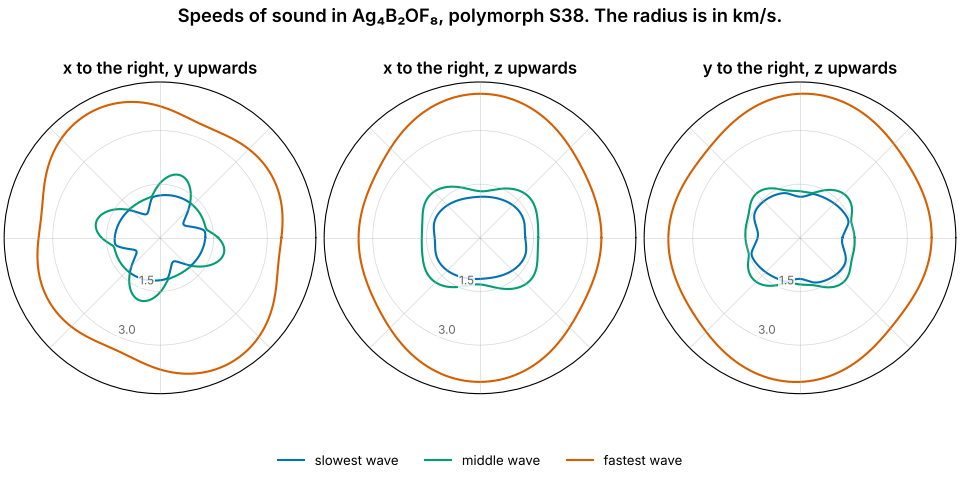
The phase speeds of the three sound waves of polymorph S38 along each direction in the three Cartesian planes. In these planes the slowest falls to 0.76 km/s, and the fastest reaches 4.04 km/s.

For error bars, the working above was repeated on 1,000 tensors. In each, every independent constant was shifted by a Gaussian draw with a standard deviation of 0.24 GPa. The noise in the pressure, 0.04 GPa, was drawn once for all the constants whose indices are both at most 3, and separately for each that has one such index. Half the range that holds the middle 68% of the results gives K = 57.4 ± 0.1 GPa, G = 9.7 ± 0.1 GPa, a Young's modulus of 27.6 ± 0.4 GPa, a Poisson's ratio of 0.420 ± 0.001, a longitudinal speed of 3.54 ± 0.01 km/s, a transverse speed of 1.32 ± 0.01 km/s and a Debye temperature of 193 ± 1 K. These leave out the uncertainty of Hill's mean itself, which the bounds put within ±1.0 GPa for K and ±2.2 GPa for G.

### Films

A film that is held to a substrate has an equal strain e in its plane and no stress on its faces. Its energy per volume is M e², where M is the plane's biaxial modulus, and its strain along the normal is proportional to e. The tensor gives these for the low-index planes:

| plane | biaxial modulus (GPa) | normal strain over e | energy at a misfit of 2% (meV/atom) |
| --- | --- | --- | --- |
| (1 0 0) | 83.3 | -1.24 | 2.5 |
| (0 1 0) | 40.5 | -1.55 | 1.2 |
| (0 0 1) | 75.6 | -1.03 | 2.3 |
| (1 1 0) | 42.3 | -1.59 | 1.3 |
| (1 0 1) | 57.5 | -1.41 | 1.8 |
| (1 0 −1) | 68.7 | -1.36 | 2.1 |
| (1 −1 0) | 35.6 | -1.58 | 1.1 |
| (0 1 1) | 35.6 | -1.52 | 1.1 |
| (0 1 −1) | 39.2 | -1.57 | 1.2 |
| (1 1 1) | 36.1 | -1.61 | 1.1 |
| (1 1 −1) | 50.6 | -1.54 | 1.5 |
| (1 −1 1) | 36.2 | -1.54 | 1.1 |
| (1 −1 −1) | 32.1 | -1.57 | 1.0 |

### How far to trust it

These are the constants of a perfect crystal at 0 K without vibrations. Warming usually softens a crystal, and pores soften a polycrystal much more. No error bar here covers the functional's own error. The cell has no centre of inversion, so a strain may polarise it. These constants are at zero electric field, and the sound speeds leave out the stiffening that such a polarisation would bring.

## Ideal strength of Ag4B2OF8, polymorph S38

The ideal strength is the highest stress that a perfect crystal bears before it gives way. A real one fails at its flaws far sooner, but the ideal strength sets the limit, and shows which bonds go first and whether shear or tension is the easier way to fail.

The settings and the unstrained structure are those of the elastic constants: VASP with plane waves up to 600 eV and r²SCAN+rVV10, in a cell of 30 atoms with a 3×3×2 k-mesh. There is no spin polarisation or spin–orbit coupling. A load is applied in steps, each to the last one's relaxed cell. One strain is imposed, and the other five and the atoms relax until those stresses match the unstrained cell's, to forces under 10 meV/Å, or 20 after eight points. A relaxation starts from a guess in the open learned potential PET-OMat, where that stays near the start. That guess could break a bond too soon, so where the stress falls by over 3% straight after its highest, the step is done again without it. A load ends once its stress has fallen by about 2% from its highest, or after twelve steps, or at a step that doesn't settle. So only the first peak is found, which may be a slip or a change of structure rather than a fracture. The first pull is across the most widely spaced planes. The shear slides the most widely spaced planes along their shortest repeat, in one sense only. The cell keeps whatever symmetry the load leaves it, so a weaker way of failing that breaks that symmetry, or needs a larger cell, would be missed. The numbers of k-points and of points in the Fourier grids stay as they were, so along a stretch the k-mesh gets finer and the grids coarser.

For each point the listings have VASP's last cycle, its energy in eV and its stress, and then the largest force. The stress is in kbar, in the order xx, yy, zz, xy, yz, zx, and is positive in compression. In the tables it is multiplied by −0.1 and resolved on the load. It is the true stress, and the strain is the engineering one. Normal stresses first have the finite basis's offset taken off, which is 0.694 GPa, with tension positive, times the unstrained volume over the cell's own. The unstrained cell keeps a stress of -0.043 -0.003 -0.050 -0.004 0.008 0.025 GPa, with tension positive and in the order xx, yy, zz, yz, xz, xy. Indices are the conventional cell's, and Cartesian directions refer to the frame that has x along a and y in the plane of a and b. The unstrained cell's last point was:

```
DAV:  14    -0.296929664547E+03    0.26193E-09   -0.57949E-10  1816   0.180E-04
   1 F= -.29692966E+03 E0= -.29692966E+03  d E =-.801075E-12
  in kB      -6.51241    -6.91387    -6.43718    -0.24974     0.03867    -0.08277
```

Gaps are followed on the k-mesh alone, whose points are in the calculated cell's reciprocal vectors, so the true one may be smaller.

The levels, in eV, are:

```
on the mesh  k = 0.0000 0.0000 0.5000  highest filled 2.3920  lowest empty 4.1664
on the mesh  k = 0.0000 0.0000 0.0000  highest filled 2.3893  lowest empty 3.7705
```

The gap is 3.7705 − 2.3920 = 1.3785 eV.

### The pull across (0 0 1)

In Cartesian axes the pull is along (0.00, 0.00, 1.00). Each step adds a strain of 3% to the last cell.

Step 1:

```
point 1
DAV:  10    -0.296755349763E+03   -0.90326E-06   -0.10845E-06  2352   0.156E-02
   1 F= -.29675535E+03 E0= -.29675535E+03  d E =-.320786E-85
  in kB     -26.31360   -29.23738   -56.29003     2.11281    -0.11996     0.29765
  largest force 781.5 meV/Å
point 2
DAV:  12    -0.296880060458E+03    0.10704E-05   -0.25745E-06  2432   0.230E-02
   1 F= -.29688006E+03 E0= -.29688006E+03  d E =-.214713E-14
  in kB      -5.78342    -5.88614   -19.16170    -0.13849    -0.00449    -0.16410
  largest force 60.1 meV/Å
point 3
DAV:   9    -0.296880585737E+03    0.49800E-06   -0.12456E-05  4200   0.220E-02
   1 F= -.29688059E+03 E0= -.29688059E+03  d E =-.149494E-21
  in kB      -6.28549    -6.66225   -20.87386    -0.23486    -0.00757    -0.10907
  largest force 8.3 meV/Å
```

The last point's cell, positions and forces are:

```
  volume of cell :      370.27
      direct lattice vectors                 reciprocal lattice vectors
     2.865398741 -5.929342264  0.002285767     0.000917367 -0.168220407 -0.028432946
    -6.584084525 -0.037242909  0.007913202    -0.151503246 -0.073226633 -0.029993845
     1.097290905  1.605172864 -9.461425826    -0.000126490 -0.000101884 -0.105724270

 POSITION                                       TOTAL-FORCE (eV/Angst)
 -----------------------------------------------------------------------------------
      2.95654     -3.63464     -6.21913        -0.000547      0.001605      0.000162
     -1.31205     -5.30939     -3.30056        -0.001688     -0.000463      0.002349
     -1.25633      0.20386     -6.04497         0.001249     -0.000493     -0.004015
      1.05496     -1.43083     -3.12799         0.000073      0.001392     -0.000480
      2.33380     -4.65139     -5.46098         0.001303     -0.001178      0.003451
     -4.90649     -0.45319     -3.88100         0.000773     -0.000894     -0.001392
      0.74118     -2.53600     -3.94751         0.000310     -0.000296      0.001282
     -1.27397     -0.89365     -5.15759        -0.000061     -0.002386     -0.000662
     -1.29445     -4.21342     -4.19005        -0.002457      0.003161      0.001096
     -3.31449     -2.56900     -5.38815         0.000353     -0.000237     -0.002535
     -0.52598     -3.08488     -8.58446        -0.000147      0.000103     -0.000279
      1.77329     -4.60971     -0.90566        -0.000990      0.002875     -0.003190
     -1.90620     -4.85055     -2.07716        -0.002063      0.003975     -0.002371
      2.12748     -3.15928     -7.28441        -0.000590      0.000844     -0.000860
     -4.70064     -1.94035     -2.05348         0.001316     -0.003516      0.000397
     -0.65801     -0.25194     -7.26793        -0.000484     -0.001995      0.004241
     -2.41628     -4.09985     -6.82680         0.001879     -0.001676      0.001095
     -2.84676      0.25627     -2.98706         0.007310     -0.003641      0.001642
     -2.58699      0.56500     -6.36434        -0.006384      0.003898     -0.000669
     -0.15659     -0.99993     -2.51459        -0.003062     -0.000584      0.001065
     -4.34248     -0.49348     -8.43388        -0.002414     -0.001792      0.000148
     -2.04613     -2.02210     -0.75830         0.000368     -0.000490      0.001938
     -2.41771     -1.72334     -8.74217         0.002926      0.001979      0.000552
     -0.15272     -3.38278     -0.59373         0.000989     -0.001443      0.000411
     -2.17214      1.21239     -9.40273         0.003844     -0.000694     -0.000598
      1.11969      1.23240     -9.40594         0.002695     -0.003589      0.001468
     -4.83349     -0.65317     -6.17862         0.000816      0.002369     -0.005463
     -2.32784     -2.24229     -3.08430        -0.000304     -0.000440     -0.001986
     -0.24104     -2.86521     -6.25605        -0.003071      0.001605     -0.001502
      2.26289     -4.45078     -3.16092        -0.001941      0.001998      0.004702
 -----------------------------------------------------------------------------------
    total drift:                                0.003090      0.002183      0.008722
```

The levels, in eV, are:

```
on the mesh  k = 0.0000 0.0000 0.5000  highest filled 2.2533  lowest empty 3.9926
on the mesh  k = 0.0000 0.0000 0.0000  highest filled 2.2523  lowest empty 3.6376
```

The gap is 3.6376 − 2.2533 = 1.3843 eV.

Step 2:

```
point 1
DAV:  11    -0.296723417353E+03    0.91606E-06   -0.31235E-06  2448   0.100E-02
   1 F= -.29672342E+03 E0= -.29672342E+03  d E =-.109201E-44
  in kB      -5.20261    -5.99543   -30.76901    -0.33746    -0.01756    -0.05462
  largest force 56.0 meV/Å
point 2
DAV:  11    -0.296733932651E+03   -0.21846E-06   -0.33673E-06  2480   0.131E-02
   1 F= -.29673393E+03 E0= -.29673393E+03  d E =-.588317E-24
  in kB     -10.68514    -8.30532   -35.08165     0.66881    -0.33626     0.27433
  largest force 281.3 meV/Å
point 3
DAV:  10    -0.296739347103E+03   -0.31629E-07   -0.83652E-06  3568   0.351E-02
   1 F= -.29673935E+03 E0= -.29673935E+03  d E =-.144622E-25
  in kB      -6.65915    -6.52624   -31.89277     0.07883     0.36040    -0.07315
  largest force 57.0 meV/Å
point 4
DAV:  10    -0.296740103754E+03    0.78293E-06   -0.24660E-06  2280   0.212E-02
   1 F= -.29674010E+03 E0= -.29674010E+03  d E =-.256696E-26
  in kB      -6.27935    -6.58613   -31.61377    -0.30117    -0.02760    -0.15292
  largest force 64.9 meV/Å
point 5
DAV:  10    -0.296740758972E+03    0.81405E-06   -0.17684E-06  2192   0.199E-02
   1 F= -.29674076E+03 E0= -.29674076E+03  d E =-.328347E-25
  in kB      -7.03907    -7.00028   -32.44256    -0.17384     0.01639    -0.16246
  largest force 51.9 meV/Å
point 6
DAV:  11    -0.296740328045E+03    0.38913E-06   -0.22091E-06  2160   0.201E-02
   1 F= -.29674033E+03 E0= -.29674033E+03  d E =-.896636E-25
  in kB      -7.11096    -7.15156   -32.75310    -0.14186     0.17670    -0.15753
  largest force 43.3 meV/Å
point 7
DAV:   9    -0.296740608758E+03   -0.23946E-06   -0.27723E-06  2360   0.162E-02
   1 F= -.29674061E+03 E0= -.29674061E+03  d E =-.602302E-26
  in kB      -6.41705    -6.87828   -32.22427    -0.23864     0.12736    -0.15533
  largest force 20.7 meV/Å
point 8
DAV:   9    -0.296740496126E+03   -0.63923E-06   -0.19574E-06  2352   0.173E-02
   1 F= -.29674050E+03 E0= -.29674050E+03  d E =-.449708E-26
  in kB      -6.18635    -6.70510   -32.03284    -0.30384     0.06582    -0.15100
  largest force 24.0 meV/Å
point 9
DAV:   8    -0.296740615743E+03    0.62813E-07   -0.10892E-05  3792   0.263E-02
   1 F= -.29674062E+03 E0= -.29674062E+03  d E =-.424022E-25
  in kB      -6.41455    -6.80536   -32.20703    -0.24074     0.10799    -0.15770
  largest force 6.9 meV/Å
```

The last point's cell, positions and forces are:

```
  volume of cell :      374.25
      direct lattice vectors                 reciprocal lattice vectors
     2.810959632 -5.862533725  0.000002185     0.001704883 -0.169757267 -0.027560507
    -6.520643516 -0.067020708  0.009445295    -0.152649001 -0.073191944 -0.029124714
     1.095409293  1.593095473 -9.744813045    -0.000147957 -0.000070980 -0.102646931

 POSITION                                       TOTAL-FORCE (eV/Angst)
 -----------------------------------------------------------------------------------
      2.90306     -3.59094     -6.40054         0.000066     -0.000505      0.000043
     -1.31155     -5.25573     -3.42421         0.000957      0.000542      0.001145
     -1.25788      0.18405     -6.19497         0.000092     -0.000165      0.000853
      1.04907     -1.41479     -3.23306        -0.000540     -0.000658     -0.000098
      2.29418     -4.60835     -5.63226         0.000469      0.000210      0.001758
     -4.85984     -0.46459     -3.98967         0.000957      0.002333      0.001777
      0.73053     -2.51749     -4.05045         0.000626      0.000441      0.001151
     -1.25224     -0.91324     -5.30433         0.000538     -0.001013      0.001425
     -1.31710     -4.15772     -4.31362         0.001336     -0.000787     -0.000166
     -3.29736     -2.55483     -5.57451         0.000081      0.000916      0.000124
     -0.52904     -3.06059     -8.84251        -0.000826     -0.001399      0.000094
      1.76965     -4.56298     -0.96803         0.000054      0.000440      0.000539
     -1.87848     -4.79629     -2.18566         0.004142      0.000418     -0.005564
      2.06029     -3.12059     -7.45996        -0.001069      0.001035     -0.001149
     -4.63125     -1.95338     -2.16202         0.001844      0.002265      0.000887
     -0.69464     -0.27789     -7.43394         0.003302     -0.001956     -0.002126
     -2.41389     -4.08447     -7.02693        -0.000279      0.000246     -0.000715
     -2.78324      0.24870     -3.13625        -0.004813      0.000738     -0.001817
     -2.59687      0.54438     -6.47922        -0.001718      0.000488     -0.002662
     -0.15552     -0.98798     -2.59963         0.000590     -0.000074      0.000267
     -4.33429     -0.51304     -8.65432        -0.000112     -0.000599      0.000020
     -2.03451     -2.01437     -0.78122        -0.000207     -0.000501      0.000757
     -2.41626     -1.71566     -9.00369        -0.002984     -0.001347     -0.001643
     -0.14793     -3.35913     -0.62196         0.000790     -0.000943      0.004240
     -2.13895      1.19175     -9.68665        -0.001440     -0.000632      0.001903
      1.12515      1.22314     -9.69255        -0.002905      0.000888      0.000572
     -4.81111     -0.67200     -6.33877        -0.003115      0.002774     -0.000064
     -2.29591     -2.22441     -3.16529         0.003264     -0.000581      0.002910
     -0.27594     -2.84512     -6.45816        -0.000698      0.001165     -0.001871
      2.24366     -4.39949     -3.28349         0.001599     -0.003739     -0.002591
 -----------------------------------------------------------------------------------
    total drift:                                0.013664     -0.002673     -0.002575
```

The levels, in eV, are:

```
on the mesh  k = 0.0000 0.0000 0.5000  highest filled 2.1088  lowest empty 3.8015
on the mesh  k = 0.0000 0.0000 0.0000  highest filled 2.1076  lowest empty 3.4945
```

The gap is 3.4945 − 2.1088 = 1.3857 eV.

Step 3:

```
point 1
DAV:  10    -0.296407672687E+03   -0.68155E-06   -0.12693E-06  2480   0.210E-02
   1 F= -.29640767E+03 E0= -.29640767E+03  d E =-.548971E-60
  in kB     -24.80530   -27.91612   -74.49103     2.61981     0.09650     0.50889
  largest force 821.3 meV/Å
point 2
DAV:  11    -0.296532833259E+03    0.13783E-05   -0.11719E-05  4280   0.250E-02
   1 F= -.29653283E+03 E0= -.29653283E+03  d E =-.891416E-13
  in kB      -5.39749    -5.56702   -38.34390    -0.23173     0.17720     0.01124
  largest force 69.7 meV/Å
point 3
DAV:  10    -0.296533653913E+03    0.31650E-08   -0.18608E-06  2080   0.131E-02
   1 F= -.29653365E+03 E0= -.29653365E+03  d E =-.327328E-16
  in kB      -6.39390    -6.81805   -40.42784    -0.25810     0.02510    -0.09079
  largest force 9.6 meV/Å
```

The last point's cell, positions and forces are:

```
  volume of cell :      379.26
      direct lattice vectors                 reciprocal lattice vectors
     2.753897387 -5.803945657 -0.015111701     0.002689148 -0.170952238 -0.026262144
    -6.463609530 -0.102447521  0.005027495    -0.153580206 -0.072799032 -0.027958506
     1.087619459  1.558217756-10.031779562    -0.000081019  0.000221036 -0.099657662

 POSITION                                       TOTAL-FORCE (eV/Angst)
 -----------------------------------------------------------------------------------
      2.83838     -3.56406     -6.59703        -0.000265      0.000186     -0.000380
     -1.31712     -5.23014     -3.56768        -0.001792      0.002032      0.002834
     -1.26337      0.15230     -6.35764         0.000288     -0.002620     -0.002589
      1.04523     -1.41203     -3.33750         0.000588      0.001261      0.000552
      2.24610     -4.58686     -5.82404         0.000093     -0.002414      0.000733
     -4.82069     -0.49378     -4.10425        -0.000354      0.002380     -0.001007
      0.71855     -2.51266     -4.15185         0.000944     -0.001578      0.001904
     -1.24395     -0.94478     -5.46508         0.003337     -0.004001     -0.007662
     -1.33335     -4.13429     -4.46114        -0.004526      0.005716      0.005935
     -3.29506     -2.56689     -5.77749        -0.001810      0.000929     -0.002972
     -0.54643     -3.06339     -9.12369        -0.000053      0.000745     -0.000658
      1.74926     -4.52939     -1.03149        -0.000588     -0.000154      0.000265
     -1.86201     -4.76220     -2.32007         0.000823      0.001302     -0.006977
      1.98069     -3.09313     -7.64564         0.000353      0.001573      0.002442
     -4.56631     -1.98439     -2.27851         0.003323     -0.001948     -0.000911
     -0.72644     -0.31516     -7.60912        -0.002717      0.000134      0.009210
     -2.42995     -4.08865     -7.25126         0.000580      0.001226     -0.001369
     -2.72849      0.21462     -3.28226         0.004815     -0.002826     -0.000305
     -2.60687      0.51412     -6.61788        -0.000859      0.001327     -0.001718
     -0.15274     -0.98788     -2.68504        -0.003133     -0.001330      0.000977
     -4.32645     -0.55002     -8.89244        -0.000280      0.000521     -0.001553
     -2.03046     -2.01893     -0.80826        -0.000238      0.000194      0.004057
     -2.43099     -1.74487     -9.27549        -0.001157     -0.001225     -0.001392
     -0.14559     -3.33365     -0.65120         0.001474     -0.000827      0.000969
     -2.12004      1.14127     -9.97465        -0.000020     -0.000934      0.001896
      1.11262      1.19154     -9.97693         0.001349     -0.000600      0.000272
     -4.79683     -0.70343     -6.50506         0.003206      0.001867     -0.002642
     -2.25450     -2.23668     -3.24701        -0.001036      0.000661     -0.000464
     -0.32946     -2.84012     -6.68456        -0.000481     -0.000364      0.000138
      2.21573     -4.37410     -3.42211        -0.001862     -0.001235      0.000415
 -----------------------------------------------------------------------------------
    total drift:                                0.000889     -0.001124      0.014884
```

The levels, in eV, are:

```
on the mesh  k = 0.0000 0.0000 0.5000  highest filled 1.9524  lowest empty 3.5988
on the mesh  k = 0.0000 0.0000 0.0000  highest filled 1.9504  lowest empty 3.3398
```

The gap is 3.3398 − 1.9524 = 1.3874 eV.

Step 4:

```
point 1
DAV:  10    -0.296149175391E+03    0.67680E-06   -0.15098E-06  2512   0.247E-02
   1 F= -.29614918E+03 E0= -.29614918E+03  d E =-.273655E-67
  in kB     -24.10005   -27.29066   -79.19035     2.76621     0.06867     0.65881
  largest force 836.3 meV/Å
point 2
DAV:  13    -0.296273590278E+03    0.76617E-06   -0.93199E-06  3816   0.288E-02
   1 F= -.29627359E+03 E0= -.29627359E+03  d E =-.255623E-13
  in kB      -5.35588    -5.61400   -43.39085    -0.20225     0.31636     0.20190
  largest force 60.4 meV/Å
point 3
DAV:  11    -0.296276039199E+03    0.46370E-06   -0.38467E-06  2536   0.152E-02
   1 F= -.29627604E+03 E0= -.29627604E+03  d E =-.317458E-53
  in kB      -5.83451    -6.15663   -44.26682    -0.24103     0.17482    -0.13659
  largest force 21.3 meV/Å
point 4
DAV:  10    -0.296276824015E+03    0.29920E-06   -0.66672E-06  3008   0.216E-02
   1 F= -.29627682E+03 E0= -.29627682E+03  d E =-.421939E-45
  in kB      -6.29031    -6.72659   -44.94595    -0.27752    -0.06854    -0.16523
  largest force 12.9 meV/Å
point 5
DAV:   8    -0.296276920352E+03    0.14350E-06   -0.68366E-06  3144   0.336E-02
   1 F= -.29627692E+03 E0= -.29627692E+03  d E =-.567965E-48
  in kB      -6.37542    -6.80154   -44.73293    -0.25881    -0.06474    -0.14074
  largest force 8.1 meV/Å
point 6
DAV:  11    -0.296275777670E+03   -0.54193E-06   -0.34779E-06  2432   0.219E-02
   1 F= -.29627578E+03 E0= -.29627578E+03  d E =-.310970E-62
  in kB      -6.65588    -6.88044   -44.03899    -0.22323    -0.13174    -0.11837
  largest force 42.8 meV/Å
point 7
DAV:  12    -0.296276816409E+03    0.78955E-06   -0.14911E-06  2080   0.177E-02
   1 F= -.29627682E+03 E0= -.29627682E+03  d E =-.266359E-51
  in kB      -6.22173    -6.65614   -44.36568    -0.28938    -0.12245    -0.14364
  largest force 7.0 meV/Å
```

The last point's cell, positions and forces are:

```
  volume of cell :      384.88
      direct lattice vectors                 reciprocal lattice vectors
     2.700136145 -5.745627777 -0.053462758     0.003795899 -0.172037342 -0.024091951
    -6.416647775 -0.138909162 -0.019068036    -0.154203822 -0.072225668 -0.025990201
     1.051198866  1.467832775-10.315968178     0.000265358  0.001025090 -0.096764199

 POSITION                                       TOTAL-FORCE (eV/Angst)
 -----------------------------------------------------------------------------------
      2.73462     -3.58843     -6.83848        -0.000428     -0.000259      0.000218
     -1.32384     -5.20565     -3.74817         0.002706     -0.001798     -0.005698
     -1.30159      0.07084     -6.51710        -0.003513      0.000772      0.004905
      1.05870     -1.41274     -3.42678        -0.000602     -0.000111     -0.000590
      2.17734     -4.61569     -6.04524        -0.002734     -0.002890      0.001641
     -4.78785     -0.52475     -4.22973         0.001433      0.001589     -0.001226
      0.71611     -2.51225     -4.23378        -0.000984     -0.003423     -0.003307
     -1.26882     -1.02547     -5.62232         0.000642      0.002210      0.004021
     -1.35632     -4.10758     -4.64040        -0.000822     -0.002814     -0.002823
     -3.33233     -2.62368     -6.05920         0.000970      0.001989      0.003405
     -0.60610     -3.12139     -9.44871        -0.000447      0.000010      0.000345
      1.72146     -4.50434     -1.11658         0.001157     -0.000091      0.001688
     -1.84503     -4.73263     -2.49042         0.002013     -0.000229      0.005474
      1.84830     -3.12901     -7.86525        -0.000611     -0.000325     -0.003421
     -4.48308     -2.01797     -2.41066         0.001607      0.000557      0.003307
     -0.79561     -0.40896     -7.77855        -0.002019      0.000410     -0.005849
     -2.49954     -4.14529     -7.54929         0.000697     -0.001281     -0.000970
     -2.67791      0.17925     -3.44639        -0.002101      0.001661     -0.001525
     -2.64717      0.44134     -6.75191         0.003619     -0.001793     -0.001404
     -0.12834     -0.99416     -2.74484        -0.001001      0.000806      0.000689
     -4.34835     -0.64552     -9.15450         0.000179      0.000125     -0.001116
     -2.02060     -2.02473     -0.83618         0.000816     -0.000097      0.001900
     -2.48923     -1.83932     -9.57858        -0.002209     -0.001808     -0.001397
     -0.13924     -3.31183     -0.70214        -0.002746      0.002664      0.000477
     -2.14642      1.02890    -10.27659         0.001679      0.004026      0.001499
      1.06863      1.09594    -10.26343         0.002294      0.000894      0.000008
     -4.82144     -0.77239     -6.68249        -0.004935     -0.002259     -0.004114
     -2.19286     -2.24996     -3.32521         0.002759      0.002779      0.001137
     -0.44087     -2.88064     -6.95890        -0.003575     -0.003212     -0.000121
      2.19773     -4.36120     -3.59211         0.006154      0.001897      0.002847
 -----------------------------------------------------------------------------------
    total drift:                               -0.001827      0.000848      0.008456
```

The levels, in eV, are:

```
on the mesh  k = 0.0000 0.0000 0.5000  highest filled 1.8098  lowest empty 3.4116
on the mesh  k = 0.0000 0.0000 0.0000  highest filled 1.8072  lowest empty 3.1980
```

The gap is 3.1980 − 1.8098 = 1.3882 eV.

Step 5:

```
point 1
DAV:  12    -0.295865663280E+03    0.10747E-05   -0.31231E-06  2480   0.142E-02
   1 F= -.29586566E+03 E0= -.29586566E+03  d E =-.144031E-14
  in kB     -23.08296   -26.25667   -79.49580     2.83848     0.08476     0.73825
  largest force 840.8 meV/Å
point 2
DAV:  13    -0.295988148614E+03   -0.25341E-06   -0.12036E-05  3944   0.264E-02
   1 F= -.29598815E+03 E0= -.29598815E+03  d E =-.198258E-43
  in kB      -5.27678    -5.30550   -44.03030    -0.49699     0.16362     0.23260
  largest force 96.4 meV/Å
point 3
DAV:  13    -0.295991083355E+03   -0.30010E-06   -0.15634E-06  2080   0.126E-02
   1 F= -.29599108E+03 E0= -.29599108E+03  d E =-.484890E-28
  in kB      -6.02146    -6.38308   -45.19042    -0.12122     0.27248     0.01816
  largest force 20.8 meV/Å
point 4
DAV:  12    -0.295994164849E+03   -0.19431E-06   -0.50476E-06  3064   0.303E-02
   1 F= -.29599416E+03 E0= -.29599416E+03  d E =-.425203E-31
  in kB      -7.80851    -8.16488   -47.07167     0.40250     0.40239    -0.32146
  largest force 161.1 meV/Å
point 5
DAV:  12    -0.295994520496E+03    0.95212E-06   -0.54727E-06  3080   0.289E-02
   1 F= -.29599452E+03 E0= -.29599452E+03  d E =-.975844E-28
  in kB      -6.15761    -6.69442   -45.60193    -0.22675     0.15856    -0.19091
  largest force 16.2 meV/Å
point 6
DAV:  11    -0.295998194038E+03   -0.45555E-06   -0.60629E-06  2944   0.187E-02
   1 F= -.29599819E+03 E0= -.29599819E+03  d E =-.110615E-31
  in kB      -6.79563    -7.25478   -46.18082    -0.33686     0.08421    -0.36504
  largest force 45.3 meV/Å
point 7
DAV:  10    -0.295998515306E+03   -0.21692E-06   -0.14504E-05  4064   0.420E-02
   1 F= -.29599852E+03 E0= -.29599852E+03  d E =-.589955E-45
  in kB      -6.93977    -7.14186   -45.89502    -0.22183    -0.01161    -0.42490
  largest force 75.2 meV/Å
point 8
DAV:  11    -0.295999841725E+03   -0.82635E-06   -0.88254E-06  3624   0.201E-02
   1 F= -.29599984E+03 E0= -.29599984E+03  d E =-.412729E-34
  in kB      -6.14345    -6.65064   -45.23626    -0.29549    -0.06909    -0.30803
  largest force 9.8 meV/Å
point 9
DAV:  11    -0.296000615613E+03   -0.11216E-05   -0.19145E-06  2264   0.140E-02
   1 F= -.29600062E+03 E0= -.29600062E+03  d E =-.192050E-35
  in kB      -5.98006    -6.33870   -44.72483    -0.27513    -0.11349    -0.26005
  largest force 13.3 meV/Å
```

The last point's cell, positions and forces are:

```
  volume of cell :      390.96
      direct lattice vectors                 reciprocal lattice vectors
     2.652249498 -5.688443123 -0.104647926     0.004886329 -0.173122232 -0.021445903
    -6.378160088 -0.172712531 -0.059004692    -0.154627034 -0.071662774 -0.023506052
     0.990115162  1.341360942-10.602555111     0.000812293  0.002107541 -0.093974401

 POSITION                                       TOTAL-FORCE (eV/Angst)
 -----------------------------------------------------------------------------------
      2.59554     -3.66765     -7.12445         0.000369     -0.002493     -0.002614
     -1.31735     -5.17878     -3.96660        -0.002284      0.002841     -0.000677
     -1.38609     -0.05873     -6.68785         0.001132     -0.004298      0.001572
      1.09129     -1.40307     -3.48594         0.000287      0.003026      0.003303
      2.08121     -4.69602     -6.30340        -0.001442      0.000986      0.001999
     -4.77286     -0.54517     -4.36203        -0.000568     -0.003085      0.000753
      0.70850     -2.51010     -4.26648         0.000043     -0.000993     -0.003883
     -1.30339     -1.16762     -5.81048        -0.001962     -0.000127      0.003522
     -1.40064     -4.06706     -4.83916         0.000670      0.002040     -0.007868
     -3.41456     -2.72622     -6.40523         0.000623      0.001607      0.001652
     -0.70146     -3.20584     -9.79205        -0.000521     -0.000424     -0.001114
      1.69352     -4.46759     -1.20502        -0.000380      0.001827      0.001276
     -1.76831     -4.71896     -2.67471        -0.001570     -0.002994      0.012908
      1.68076     -3.22695     -8.12792        -0.000256      0.001273     -0.002037
     -4.36573     -2.03242     -2.55424        -0.004728      0.002125      0.001998
     -0.94905     -0.52584     -7.98067         0.000983     -0.000913     -0.006849
     -2.61229     -4.25598     -7.90215        -0.002055      0.002035     -0.001327
     -2.61454      0.14303     -3.69663         0.006389     -0.004513     -0.002431
     -2.73970      0.31711     -6.84118        -0.003509      0.002097      0.002019
     -0.06899     -0.98333     -2.75120         0.003570     -0.002346     -0.002274
     -4.41180     -0.77402     -9.43429         0.000640     -0.001875     -0.001602
     -2.00580     -2.01435     -0.85969         0.000826      0.001605      0.003064
     -2.58307     -1.95126     -9.90854         0.002508      0.002381     -0.001318
     -0.12817     -3.27173     -0.75948        -0.000264     -0.000655      0.000508
     -2.19329      0.90442    -10.58456         0.003907      0.001205      0.001334
      1.00465      0.98366    -10.53979        -0.000605      0.000469     -0.000426
     -4.90941     -0.89116     -6.87409        -0.002961     -0.000397      0.000008
     -2.08010     -2.25387     -3.37558        -0.001295      0.000731     -0.002461
     -0.60032     -2.97515     -7.28238         0.001945     -0.000835      0.001179
      2.20956     -4.35069     -3.79820         0.000507     -0.000299     -0.000216
 -----------------------------------------------------------------------------------
    total drift:                               -0.005803     -0.001137      0.065551
```

The levels, in eV, are:

```
on the mesh  k = 0.0000 0.0000 0.5000  highest filled 1.6767  lowest empty 3.2428
on the mesh  k = 0.0000 0.0000 0.0000  highest filled 1.6741  lowest empty 3.0667
```

The gap is 3.0667 − 1.6767 = 1.3900 eV.

Step 6:

```
point 1
DAV:  10    -0.295585304572E+03    0.11373E-05   -0.13744E-05  3504   0.308E-02
   1 F= -.29558530E+03 E0= -.29558530E+03  d E =-.873753E-32
  in kB     -22.28038   -25.28070   -77.88707     2.95181     0.21323     0.64286
  largest force 858.9 meV/Å
point 2
DAV:  12    -0.295711548102E+03    0.10466E-05   -0.31782E-06  2592   0.277E-02
   1 F= -.29571155E+03 E0= -.29571155E+03  d E =-.389726E-30
  in kB      -5.45197    -5.61827   -39.89116    -0.25515     0.15587     0.33091
  largest force 113.0 meV/Å
point 3
DAV:  12    -0.295717758570E+03   -0.11170E-06   -0.25274E-06  2432   0.125E-02
   1 F= -.29571776E+03 E0= -.29571776E+03  d E =-.111103E-21
  in kB      -6.16082    -6.03960   -41.06113    -0.18735     0.30606    -0.01266
  largest force 86.7 meV/Å
point 4
DAV:  13    -0.295719597213E+03   -0.77630E-06   -0.72040E-07  2208   0.136E-02
   1 F= -.29571960E+03 E0= -.29571960E+03  d E =-.255770E-21
  in kB      -6.04157    -6.37761   -41.57070    -0.10869     0.26273    -0.33870
  largest force 89.4 meV/Å
point 5
DAV:  11    -0.295719974174E+03   -0.11372E-05   -0.47254E-06  2952   0.234E-02
   1 F= -.29571997E+03 E0= -.29571997E+03  d E =-.231347E-27
  in kB      -5.88176    -6.35910   -40.81177    -0.10739     0.07317    -0.30340
  largest force 51.1 meV/Å
point 6
DAV:  10    -0.295723435670E+03    0.86435E-06   -0.28241E-06  2488   0.233E-02
   1 F= -.29572344E+03 E0= -.29572344E+03  d E =-.185945E-29
  in kB      -6.48022    -6.59385   -40.13421    -0.22307    -0.25407    -0.06902
  largest force 45.2 meV/Å
point 7
DAV:  12    -0.295713741518E+03   -0.45131E-06   -0.17126E-06  2272   0.175E-02
   1 F= -.29571374E+03 E0= -.29571374E+03  d E =-.164623E-40
  in kB     -10.75010    -8.22738   -36.51689    -0.78083    -1.55016     0.61186
  largest force 571.3 meV/Å
point 8
DAV:  11    -0.295728389631E+03    0.45166E-06   -0.35515E-06  2768   0.181E-02
   1 F= -.29572839E+03 E0= -.29572839E+03  d E =-.627395E-30
  in kB      -6.33390    -6.35655   -38.55813    -0.47350    -0.41906     0.12135
  largest force 79.3 meV/Å
point 9
DAV:  11    -0.295730314473E+03    0.41208E-06   -0.22457E-06  2368   0.253E-02
   1 F= -.29573031E+03 E0= -.29573031E+03  d E =-.882534E-31
  in kB      -6.82033    -6.42993   -37.62512    -0.63821    -0.59186     0.09688
  largest force 171.7 meV/Å
point 10
DAV:  12    -0.295734520659E+03   -0.38638E-06   -0.27484E-06  2344   0.107E-02
   1 F= -.29573452E+03 E0= -.29573452E+03  d E =-.298336E-36
  in kB      -7.59858    -6.72260   -36.66518    -0.85676    -0.58854    -0.17788
  largest force 247.3 meV/Å
point 11
DAV:  13    -0.295740289209E+03    0.85097E-06   -0.55842E-06  3032   0.201E-02
   1 F= -.29574029E+03 E0= -.29574029E+03  d E =-.235407E-34
  in kB      -8.20104    -7.69267   -37.02367    -0.77546    -0.29065    -0.41322
  largest force 214.8 meV/Å
point 12
DAV:  13    -0.295748153003E+03    0.99091E-06   -0.66990E-06  3416   0.234E-02
   1 F= -.29574815E+03 E0= -.29574815E+03  d E =-.384047E-53
  in kB      -9.63824    -9.00996   -37.02654     0.59514    -0.57501    -0.29325
  largest force 177.0 meV/Å
point 13
DAV:  16    -0.295768219921E+03   -0.31028E-06   -0.98229E-07  2080   0.719E-03
   1 F= -.29576822E+03 E0= -.29576822E+03  d E =-.586469E-11
  in kB     -11.92911   -10.22340   -33.09052     1.05240    -1.09844     0.34894
  largest force 306.3 meV/Å
point 14
DAV:  16    -0.295753439227E+03    0.13728E-05   -0.12412E-06  2152   0.687E-03
   1 F= -.29575344E+03 E0= -.29575344E+03  d E =-.284804E-19
  in kB      -2.68109    -3.96651   -26.71920    -0.72512     0.04071     0.87479
  largest force 359.3 meV/Å
point 15
DAV:  12    -0.295785023717E+03   -0.13204E-05   -0.79981E-06  3888   0.292E-02
   1 F= -.29578502E+03 E0= -.29578502E+03  d E =-.525521E-79
  in kB      -4.51539    -5.15946   -28.93262    -0.69657    -0.39659    -0.21091
  largest force 104.8 meV/Å
point 16
DAV:  11    -0.295792261661E+03    0.57879E-06   -0.62121E-06  3496   0.280E-02
   1 F= -.29579226E+03 E0= -.29579226E+03  d E =-.194833E-67
  in kB      -7.41357    -7.49235   -31.45000    -0.69711    -1.06055     0.06770
  largest force 256.3 meV/Å
point 17
DAV:  12    -0.295795612128E+03   -0.26996E-06   -0.32219E-06  2408   0.137E-02
   1 F= -.29579561E+03 E0= -.29579561E+03  d E =-.337901E-68
  in kB      -7.33057    -6.91155   -29.37947    -0.18206    -0.85497     0.08740
  largest force 204.3 meV/Å
point 18
DAV:  12    -0.295800186399E+03    0.43039E-06   -0.39653E-06  2800   0.294E-02
   1 F= -.29580019E+03 E0= -.29580019E+03  d E =-.511303E-54
  in kB      -7.71686    -8.73175   -29.85739    -1.21092    -1.19526     0.01355
  largest force 175.6 meV/Å
```

The last point's cell, positions and forces are:

```
  volume of cell :      396.66
      direct lattice vectors                 reciprocal lattice vectors
     2.637944837 -5.712066228 -0.152225069     0.004237353 -0.172611674 -0.018740550
    -6.274810423 -0.140557518 -0.124154334    -0.157347701 -0.072121979 -0.020423936
     0.862269434  1.204003846-10.894631258     0.001733915  0.003233710 -0.091293728

 POSITION                                       TOTAL-FORCE (eV/Angst)
 -----------------------------------------------------------------------------------
      2.61363     -3.98943     -7.54081         0.028165      0.028222      0.095095
     -1.21377     -5.13933     -4.06083        -0.015636      0.013782      0.041400
     -1.54521     -0.27002     -7.07845         0.056956      0.002098     -0.005876
      1.04581     -1.35078     -3.38952        -0.003133     -0.017232      0.007187
     -0.41221      0.53119     -6.69811        -0.034135     -0.008386     -0.080028
     -4.73764     -0.45148     -4.35441        -0.012321     -0.025804      0.057548
      0.77541     -2.51391     -4.16167         0.011528      0.121738      0.079468
     -1.57273     -1.42608     -6.27558         0.017645      0.040844      0.011856
     -1.34066     -4.02524     -4.91856        -0.015292      0.016626     -0.002766
     -3.73052     -3.03948     -6.74352        -0.044508     -0.114403     -0.125560
     -0.90701     -3.25556    -10.38032        -0.004696      0.025974      0.036183
      1.53770     -4.66075     -0.69216        -0.000868      0.088292     -0.033816
     -1.52333     -4.68801     -2.73768        -0.001288     -0.002532     -0.062090
      1.79439     -3.71639     -8.66169         0.088999      0.013467      0.100025
     -4.31650     -1.87076     -2.48513        -0.046755     -0.005226     -0.115554
     -1.44549     -0.70353     -8.44456         0.001161      0.008377      0.051255
     -2.33502     -4.21392     -8.13328        -0.127254      0.069582      0.086782
     -2.50076      0.14181     -3.89131        -0.010860     -0.014273     -0.003003
     -2.75000      0.43792     -6.95220         0.031590      0.028433      0.037635
     -0.15341     -0.95855     -2.74588         0.069997     -0.025836     -0.068673
      1.60164     -0.98250     -9.17278        -0.017488     -0.009269     -0.025142
     -2.01643     -1.99231     -1.03747        -0.011435     -0.006973      0.028640
     -2.80884     -1.76394    -10.47796         0.008801     -0.080732      0.033397
     -0.06227     -3.05702     -0.70224        -0.046741      0.011774     -0.005008
     -3.23381     -0.29193     -0.34165        -0.013773     -0.003365     -0.000677
      0.94680      0.74035    -10.37945         0.053967     -0.086003     -0.026149
     -4.81175     -0.98168     -6.85607         0.043228     -0.019098      0.002807
     -2.10398     -2.27667     -3.47658        -0.007489     -0.025990      0.022219
     -0.29203     -2.81449     -8.04072        -0.030072      0.000405     -0.082307
      2.23779     -4.40946     -4.44264         0.031706     -0.024488     -0.054848
 -----------------------------------------------------------------------------------
    total drift:                                0.007787      0.012263     -0.008155
```

The levels, in eV, are:

```
on the mesh  k = 0.0000 0.3333 0.5000  highest filled 1.5491  lowest empty 3.6919
on the mesh  k = 0.0000 0.0000 0.0000  highest filled 1.5277  lowest empty 2.9575
```

The gap is 2.9575 − 1.5491 = 1.4084 eV.

The table follows the longest of each kind of bond that the unstrained crystal has, which are the contacts within 1.2 times an atom's nearest distance and under 1 Å longer than the sum of the covalent radii, or else under 1.1 times that sum, counting only a cation's distances to anions. Together, the steps are:

| strain (%) | stress (GPa) | energy (meV/atom) | volume (Å³/atom) | space group | gap on the mesh (eV) | longest Ag–F (Å) | longest Ag–O (Å) | longest B–F (Å) | longest B–O (Å) |
| --- | --- | --- | --- | --- | --- | --- | --- | --- | --- |
| 0.00 | -0.050 | 0.00 | 12.228 | P1 | 1.379 | 2.727 | 2.267 | 1.434 | 1.422 |
| 3.00 | 1.400 | 1.64 | 12.342 | P-1 | 1.384 | 2.727 | 2.310 | 1.436 | 1.420 |
| 6.09 | 2.540 | 6.30 | 12.475 | P1 | 1.386 | 2.740 | 2.359 | 1.438 | 1.418 |
| 9.27 | 3.371 | 13.20 | 12.642 | P1 | 1.387 | 2.815 | 2.412 | 1.440 | 1.416 |
| 12.55 | 3.775 | 21.76 | 12.829 | P1 | 1.388 | 2.985 | 2.466 | 1.441 | 1.416 |
| 15.94 | 3.821 | 30.97 | 13.032 | P1 | 1.390 | 3.344 | 2.539 | 1.444 | 1.417 |
| 19.46 | 2.344 | 37.65 | 13.222 | P1 | 1.408 | 4.034 | 2.558 | 1.437 | 1.439 |

At step 6 the atoms were still moving when the relaxation stopped, with a force of 176 meV/Å, so that row is no relaxed state. In the relaxed steps the other five stresses stay within 0.019 GPa of the unstrained cell's. The first step's rise in stress over its strain is 48.3 GPa, where the elastic tensor, calculated separately, gives 53.4 for a very small one. The work of a step is the mean of stress times volume at its two ends, times its logarithmic strain, summed over the components. Up to step 5 that comes to 30.7 meV per atom, against a rise in energy of 31.0.

The stress was at its highest in the last relaxed step, and the next step did not settle, so that stress, 3.82 GPa at a strain of 15.9%, is only a lower bound on this path's strength.

### The pull along [0 1 0]

In Cartesian axes the pull is along (-0.44, 0.90, 0.00). Each step adds a strain of 3% to the last cell. Step 2, where the stress falls, started without a guess.

Step 1:

```
point 1
DAV:  10    -0.296771466360E+03   -0.87995E-06   -0.10556E-06  2384   0.109E-02
   1 F= -.29677147E+03 E0= -.29677147E+03  d E =-.651460E-66
  in kB     -35.36356   -46.99462   -30.07134     8.93112     0.37557    -0.17217
  largest force 630.7 meV/Å
point 2
DAV:  10    -0.296883073340E+03   -0.11993E-05   -0.87108E-06  3880   0.314E-02
   1 F= -.29688307E+03 E0= -.29688307E+03  d E =-.340941E-11
  in kB      -8.69783   -16.65116    -5.99453     4.83344     0.08551     0.02430
  largest force 36.6 meV/Å
point 3
DAV:   9    -0.296883393733E+03    0.27460E-06   -0.68967E-06  2872   0.234E-02
   1 F= -.29688339E+03 E0= -.29688339E+03  d E =-.107156E-21
  in kB      -8.94218   -17.37500    -6.22777     5.03173     0.03879    -0.06819
  largest force 10.4 meV/Å
point 4
DAV:  10    -0.296883201543E+03    0.17394E-06   -0.70313E-06  3040   0.227E-02
   1 F= -.29688320E+03 E0= -.29688320E+03  d E =-.212054E-19
  in kB      -9.33432   -17.87839    -6.65176     5.04298     0.01084    -0.11021
  largest force 26.4 meV/Å
point 5
DAV:   9    -0.296883672697E+03    0.12498E-06   -0.31056E-06  2392   0.133E-02
   1 F= -.29688367E+03 E0= -.29688367E+03  d E =-.782917E-20
  in kB      -9.29071   -17.58270    -6.62380     4.92538     0.02905    -0.08841
  largest force 16.5 meV/Å
point 6
DAV:  10    -0.296883410042E+03   -0.36496E-07   -0.91753E-06  3144   0.235E-02
   1 F= -.29688341E+03 E0= -.29688341E+03  d E =-.312654E-20
  in kB      -9.03998   -17.08503    -6.38359     4.74870     0.01060    -0.06535
  largest force 12.3 meV/Å
point 7
DAV:   9    -0.296883505565E+03   -0.65812E-06   -0.91293E-06  3408   0.161E-02
   1 F= -.29688351E+03 E0= -.29688351E+03  d E =-.499075E-20
  in kB      -8.80233   -17.03634    -6.27387     4.71372     0.03513    -0.06897
  largest force 16.4 meV/Å
point 8
DAV:   9    -0.296883425576E+03    0.86077E-06   -0.32926E-06  2320   0.213E-02
   1 F= -.29688343E+03 E0= -.29688343E+03  d E =-.243030E-19
  in kB      -8.99359   -17.31382    -6.46826     4.74066     0.05523    -0.09144
  largest force 7.7 meV/Å
```

The last point's cell, positions and forces are:

```
  volume of cell :      369.23
      direct lattice vectors                 reciprocal lattice vectors
     2.963128449 -6.200429102 -0.013739879    -0.001730456 -0.162041451 -0.029187526
    -6.593295601  0.068874378  0.008527806    -0.152469833 -0.072795090 -0.031070534
     1.074472797  1.623318798 -9.075940834    -0.000140642  0.000176913 -0.110166422

 POSITION                                       TOTAL-FORCE (eV/Angst)
 -----------------------------------------------------------------------------------
      3.03444     -3.84686     -5.96791        -0.001054      0.000419     -0.000894
     -1.23555     -5.54426     -3.15713         0.001448     -0.000364     -0.001755
     -1.25753      0.26056     -5.82040        -0.002296      0.000202      0.000081
      1.06859     -1.50698     -3.01835        -0.000076     -0.000082     -0.000130
      2.41030     -4.86632     -5.21540        -0.001935     -0.001263      0.000415
     -4.90367     -0.41679     -3.76228         0.001637      0.001065     -0.000778
      0.75634     -2.61459     -3.84149        -0.000879     -0.000255     -0.001266
     -1.32426     -0.84680     -4.95702        -0.001426      0.005009     -0.002005
     -1.16936     -4.43595     -4.01931         0.001539     -0.003796      0.002099
     -3.24503     -2.67061     -5.13664        -0.000670      0.001428      0.001021
     -0.47496     -3.21053     -8.27604         0.000139     -0.000050     -0.000603
      1.80424     -4.80775     -0.80026        -0.001033      0.000225     -0.001378
     -1.88752     -5.10196     -1.95796         0.001178      0.000980     -0.001333
      2.21301     -3.35923     -7.02788        -0.000291     -0.000835      0.000112
     -4.70156     -1.92407     -1.95089        -0.000181      0.000416     -0.000215
     -0.60571     -0.18222     -7.01876        -0.001126     -0.000852      0.001527
     -2.34528     -4.21283     -6.56330        -0.000481      0.000029     -0.000044
     -2.89034      0.26738     -2.76487        -0.005525      0.000430     -0.000147
     -2.56619      0.64965     -6.19937         0.007047     -0.002662      0.001736
     -0.14559     -1.07513     -2.41315        -0.000061      0.000353     -0.000276
     -4.30461     -0.46394     -8.17810        -0.000304      0.000711      0.000274
     -2.02309     -2.05801     -0.70106        -0.001621      0.001275     -0.000382
     -2.36942     -1.77724     -8.36410        -0.000511      0.000419      0.001990
     -0.12987     -3.48952     -0.61414         0.002475     -0.003344     -0.000748
     -2.19303      1.27877     -9.02311         0.007205      0.002097      0.001631
      1.10939      1.24635     -9.02553        -0.002381     -0.003441      0.000731
     -4.77873     -0.62706     -5.99237         0.000576     -0.003122      0.001079
     -2.29232     -2.35607     -2.95429         0.000855     -0.000773      0.000186
     -0.19896     -2.93092     -6.02177        -0.002958      0.001312      0.001628
      2.28511     -4.65941     -2.98549         0.000708      0.004470     -0.002555
 -----------------------------------------------------------------------------------
    total drift:                                0.000136      0.001150      0.005015
```

The levels, in eV, are:

```
on the mesh  k = 0.0000 0.0000 0.5000  highest filled 2.2897  lowest empty 4.0936
on the mesh  k = 0.0000 0.0000 0.0000  highest filled 2.2893  lowest empty 3.6716
```

The gap is 3.6716 − 2.2897 = 1.3819 eV.

Step 2:

```
point 1
DAV:   9    -0.296647225190E+03   -0.13051E-05   -0.14605E-05  3856   0.309E-02
   1 F= -.29664723E+03 E0= -.29664723E+03  d E =-.563268E-20
  in kB     -36.52564   -54.91231   -29.35720    12.70521     0.60248    -0.25487
  largest force 659.8 meV/Å
point 2
DAV:  14    -0.296763153802E+03    0.20134E-06   -0.89639E-07  2080   0.914E-03
   1 F= -.29676315E+03 E0= -.29676315E+03  d E =-.452511E-19
  in kB     -10.35204   -23.58759    -5.65076     8.29278     0.18842    -0.17257
  largest force 31.8 meV/Å
point 3
DAV:  10    -0.296764289524E+03    0.73474E-06   -0.12947E-05  3632   0.357E-02
   1 F= -.29676429E+03 E0= -.29676429E+03  d E =-.709969E-12
  in kB     -10.91742   -23.87227    -6.16193     8.43562     0.11655    -0.09148
  largest force 40.5 meV/Å
point 4
DAV:  11    -0.296766194500E+03    0.86724E-06   -0.73273E-06  3376   0.310E-02
   1 F= -.29676619E+03 E0= -.29676619E+03  d E =-.108828E-20
  in kB     -11.81053   -24.77147    -7.45294     8.52149    -0.01620     0.02268
  largest force 83.0 meV/Å
point 5
DAV:  12    -0.296768762202E+03   -0.73803E-06   -0.12226E-05  3872   0.220E-02
   1 F= -.29676876E+03 E0= -.29676876E+03  d E =-.889650E-17
  in kB     -12.06216   -25.15319    -8.22923     7.89629    -0.11590     0.02596
  largest force 131.0 meV/Å
point 6
DAV:  12    -0.296774094884E+03    0.40789E-07   -0.67484E-06  3056   0.213E-02
   1 F= -.29677409E+03 E0= -.29677409E+03  d E =-.267099E-16
  in kB     -10.32792   -23.72304    -6.74533     6.97572    -0.45376    -0.24178
  largest force 57.9 meV/Å
point 7
DAV:  12    -0.296775810818E+03   -0.63088E-06   -0.11705E-05  3768   0.293E-02
   1 F= -.29677581E+03 E0= -.29677581E+03  d E =-.140189E-14
  in kB      -9.79364   -21.82654    -6.38476     5.12404    -0.09548    -0.79197
  largest force 172.2 meV/Å
point 8
DAV:  11    -0.296772203508E+03    0.14862E-05   -0.94500E-06  3808   0.337E-02
   1 F= -.29677220E+03 E0= -.29677220E+03  d E =-.277195E-11
  in kB      -7.29557   -15.98829    -2.64815     5.69785    -0.77901    -0.18696
  largest force 187.7 meV/Å
point 9
DAV:  11    -0.296784856823E+03    0.90502E-06   -0.88136E-06  3488   0.341E-02
   1 F= -.29678486E+03 E0= -.29678486E+03  d E =-.315640E-16
  in kB      -8.64059   -20.01941    -5.62804     5.35717    -0.43250     0.18847
  largest force 50.9 meV/Å
point 10
DAV:  11    -0.296787427967E+03    0.16647E-06   -0.51282E-06  2672   0.184E-02
   1 F= -.29678743E+03 E0= -.29678743E+03  d E =-.717830E-15
  in kB      -9.46802   -19.02609    -6.06430     5.71422    -0.22353    -0.17339
  largest force 51.8 meV/Å
point 11
DAV:  11    -0.296789714974E+03   -0.66830E-06   -0.78058E-06  3360   0.238E-02
   1 F= -.29678971E+03 E0= -.29678971E+03  d E =-.528706E-15
  in kB      -8.94095   -17.75771    -6.21973     5.23609    -0.39361    -0.44892
  largest force 94.1 meV/Å
point 12
DAV:  12    -0.296786706730E+03   -0.83544E-06   -0.34306E-06  2512   0.163E-02
   1 F= -.29678671E+03 E0= -.29678671E+03  d E =-.105535E-14
  in kB      -7.21278   -16.37134    -6.59092     3.56557    -0.71629    -0.63385
  largest force 127.8 meV/Å
point 13
DAV:  10    -0.296791356442E+03   -0.11482E-05   -0.12211E-05  4256   0.376E-02
   1 F= -.29679136E+03 E0= -.29679136E+03  d E =-.225147E-12
  in kB      -8.45785   -17.89276    -6.02859     4.80692     0.21926     0.20873
  largest force 47.5 meV/Å
point 14
DAV:  11    -0.296792575782E+03    0.82757E-07   -0.72114E-06  3144   0.242E-02
   1 F= -.29679258E+03 E0= -.29679258E+03  d E =-.114336E-12
  in kB      -8.13817   -17.38732    -6.44555     4.47869    -0.07531     0.06322
  largest force 52.8 meV/Å
point 15
DAV:  12    -0.296789456221E+03    0.13590E-05   -0.81083E-06  3400   0.379E-02
   1 F= -.29678946E+03 E0= -.29678946E+03  d E =-.896304E-17
  in kB      -8.78246   -16.79517    -7.89837     4.06788    -0.10666    -0.53333
  largest force 67.3 meV/Å
point 16
DAV:  11    -0.296792951832E+03   -0.51969E-06   -0.96847E-06  3616   0.273E-02
   1 F= -.29679295E+03 E0= -.29679295E+03  d E =-.142417E-15
  in kB      -8.53473   -16.86802    -6.51530     4.69214     0.11953    -0.22396
  largest force 35.2 meV/Å
point 17
DAV:  10    -0.296792242208E+03    0.47593E-06   -0.89110E-06  3856   0.336E-02
   1 F= -.29679224E+03 E0= -.29679224E+03  d E =-.477428E-18
  in kB      -9.03365   -17.03956    -6.60202     4.23845     0.09981    -0.15041
  largest force 30.3 meV/Å
point 18
DAV:  11    -0.296792951498E+03    0.12262E-05   -0.55424E-06  2872   0.248E-02
   1 F= -.29679295E+03 E0= -.29679295E+03  d E =-.105396E-15
  in kB      -8.74540   -17.09334    -6.44129     4.46625     0.13367    -0.09831
  largest force 13.0 meV/Å
```

The last point's cell, positions and forces are:

```
  volume of cell :      372.01
      direct lattice vectors                 reciprocal lattice vectors
     2.822036812 -6.501723347  0.049454722    -0.001338090 -0.154613311 -0.029862340
    -6.308293791  0.065700551 -0.057501090    -0.158971285 -0.069226894 -0.029750279
     0.942114805  1.751207630 -9.109153788     0.000996234 -0.000402423 -0.109754010

 POSITION                                       TOTAL-FORCE (eV/Angst)
 -----------------------------------------------------------------------------------
     -3.34277     -3.81887     -5.85790        -0.000263      0.001711      0.003052
     -4.03312      0.41644     -3.09495        -0.001370      0.000943      0.001107
     -1.27131      0.59098     -5.96046         0.000481     -0.001698      0.001439
      0.86251     -1.67585     -3.15290        -0.000007     -0.001789     -0.000331
      2.28841     -4.94625     -5.15916         0.000255      0.000452     -0.003164
     -4.76727     -0.54869     -3.84976         0.000195      0.001190     -0.000161
      0.46631     -2.66496     -4.07742        -0.000064     -0.000523     -0.000427
     -1.56587     -0.52754     -5.16795         0.002137      0.002013     -0.002366
     -0.91784     -4.96452     -3.83554        -0.002383     -0.001985      0.002370
     -2.93933     -2.83271     -4.93267        -0.000641     -0.003158     -0.003725
     -0.40941     -3.21024     -8.43438         0.001526      0.000515      0.000664
      1.67336     -5.13620     -0.74467        -0.000087     -0.000134      0.000805
     -1.96505     -5.61937     -1.91649         0.000735     -0.001247     -0.001085
      2.16379     -3.22841     -6.79195         0.000764      0.000878      0.003408
     -4.64728     -2.26271     -2.21323        -0.000648     -0.000450      0.000583
     -0.52014      0.12026     -7.08965        -0.001061      0.001001      0.002115
     -2.17537     -4.25904     -6.54345        -0.001805      0.001326      0.001626
     -2.83150     -0.11934     -2.57847         0.000105      0.001482     -0.001290
     -2.47259      1.12810     -6.47630        -0.001373      0.001966      0.000634
     -0.30920     -1.23698     -2.47435        -0.000651     -0.000922      0.000233
     -4.15705     -0.35778     -8.26586         0.001159     -0.000741     -0.000951
     -2.07153     -2.27330     -0.57334         0.001281     -0.003018      0.001439
     -2.41180     -1.95976     -8.33051        -0.002016     -0.010505     -0.007405
     -0.07101     -3.53810     -0.68473         0.002944      0.009353      0.006104
     -2.20198      1.37403     -9.08283         0.000994      0.005042     -0.001785
      0.94951      1.33458     -9.05544         0.001260      0.001195     -0.002786
     -4.44339     -0.43392     -6.04256        -0.001121      0.005984      0.001179
     -2.16929     -2.97931     -2.72061         0.001494     -0.005807      0.002121
     -0.31726     -2.51369     -6.28424        -0.001070      0.003123     -0.002741
      1.96218     -5.06063     -2.96650        -0.000770     -0.006196     -0.000663
 -----------------------------------------------------------------------------------
    total drift:                                0.007860     -0.002652      0.002135
```

The levels, in eV, are:

```
on the mesh  k = 0.0000 0.0000 0.0000  highest filled 2.1260  lowest empty 3.5264
```

The gap is 3.5264 − 2.1260 = 1.4004 eV.

The table follows the longest of each kind of bond that the unstrained crystal has, which are the contacts within 1.2 times an atom's nearest distance and under 1 Å longer than the sum of the covalent radii, or else under 1.1 times that sum, counting only a cation's distances to anions. Together, the steps are:

| strain (%) | stress (GPa) | energy (meV/atom) | volume (Å³/atom) | space group | gap on the mesh (eV) | longest Ag–F (Å) | longest Ag–O (Å) | longest B–F (Å) | longest B–O (Å) |
| --- | --- | --- | --- | --- | --- | --- | --- | --- | --- |
| 0.00 | -0.030 | 0.00 | 12.228 | P1 | 1.379 | 2.727 | 2.267 | 1.434 | 1.422 |
| 3.00 | 1.255 | 1.54 | 12.308 | P1 | 1.382 | 2.738 | 2.243 | 1.435 | 1.425 |
| 6.13 | 1.216 | 4.56 | 12.400 | P1 | 1.400 | 3.516 | 2.220 | 1.436 | 1.428 |

In the relaxed steps the other five stresses stay within 0.022 GPa of the unstrained cell's. The first step's rise in stress over its strain is 42.9 GPa, where the elastic tensor, calculated separately, gives 50.3 for a very small one. The work of a step is the mean of stress times volume at its two ends, times its logarithmic strain, summed over the components. Up to step 1 that comes to 1.5 meV per atom, against a rise in energy of 1.5.

The highest stress is 1.26 GPa, at step 1, so the peak lies at a strain between 0.0 and 6.1%. If the curve bends downwards, no step rises by more than the one before it, so the peak is at most 2 × 1.255 − (-0.030) = 2.54 GPa. The strength is then 1.26 to 2.54 GPa. At step 2 the bond that has stretched most in proportion, which need not be the longest, is Ag–F, from 2.63 Å at rest to 3.52. By the last relaxed step a new bond has formed, Ag–F, from 2.90 Å at rest to 2.57, so the structure is rearranging and not only stretching. A contact that was no bond at rest counts as a new one once it comes from beyond 1.25 to within 1.15 times its atom's nearest distance at rest, or from beyond 1.5 to within 1.2, if it is then under 1 Å longer than the sum of the covalent radii.

### The pull along [1 0 0]

In Cartesian axes the pull is along (1.00, 0.00, 0.00). Each step adds a strain of 3% to the last cell.

Step 1:

```
point 1
DAV:  10    -0.296905624209E+03   -0.92028E-06   -0.10578E-06  2320   0.140E-02
   1 F= -.29690562E+03 E0= -.29690562E+03  d E =-.294171E-26
  in kB      -9.48257    -6.45244    -5.94046    -0.53537     0.03928    -0.11552
  largest force 44.7 meV/Å
point 2
DAV:  12    -0.296911391824E+03   -0.78546E-06   -0.11883E-06  2112   0.143E-02
   1 F= -.29691139E+03 E0= -.29691139E+03  d E =-.169127E-20
  in kB     -14.41486    -8.07932    -8.26611     0.55807    -0.00859     0.35668
  largest force 213.4 meV/Å
point 3
DAV:  10    -0.296915973755E+03    0.49925E-06   -0.49433E-06  2968   0.236E-02
   1 F= -.29691597E+03 E0= -.29691597E+03  d E =-.338735E-11
  in kB     -11.07033    -6.74561    -6.38923    -0.00255     0.22631    -0.00852
  largest force 47.6 meV/Å
point 4
DAV:  10    -0.296916745694E+03   -0.17219E-06   -0.25759E-06  2224   0.143E-02
   1 F= -.29691675E+03 E0= -.29691675E+03  d E =-.239759E-25
  in kB     -10.95420    -6.77452    -6.21565    -0.32865    -0.05168    -0.12285
  largest force 41.6 meV/Å
point 5
DAV:   9    -0.296916637022E+03   -0.93044E-06   -0.87197E-06  2992   0.178E-02
   1 F= -.29691664E+03 E0= -.29691664E+03  d E =-.127170E-22
  in kB     -11.54546    -6.95194    -6.49371    -0.26034    -0.08832    -0.04501
  largest force 13.7 meV/Å
point 6
DAV:   9    -0.296916662282E+03    0.97493E-06   -0.17450E-06  2240   0.167E-02
   1 F= -.29691666E+03 E0= -.29691666E+03  d E =-.272150E-23
  in kB     -11.53982    -6.96118    -6.53380    -0.20062     0.07115    -0.08080
  largest force 16.6 meV/Å
point 7
DAV:   8    -0.296916673791E+03    0.60289E-06   -0.45318E-06  2840   0.239E-02
   1 F= -.29691667E+03 E0= -.29691667E+03  d E =-.240067E-23
  in kB     -11.45564    -6.95494    -6.48292    -0.23419     0.07123    -0.08306
  largest force 6.9 meV/Å
point 8
DAV:  11    -0.296902718651E+03   -0.63005E-06   -0.12663E-05  4616   0.253E-02
   1 F= -.29690272E+03 E0= -.29690272E+03  d E =-.102171E-24
  in kB      -9.65425    -5.88157    -5.24697    -0.83042     0.03943    -0.24401
  largest force 257.6 meV/Å
point 9
DAV:  11    -0.296916762653E+03   -0.10297E-05   -0.12749E-05  4312   0.224E-02
   1 F= -.29691676E+03 E0= -.29691676E+03  d E =-.891103E-23
  in kB     -11.15580    -6.79294    -6.21294    -0.33850     0.02029    -0.13052
  largest force 22.6 meV/Å
point 10
DAV:   8    -0.296916642559E+03   -0.82976E-06   -0.63790E-06  2688   0.155E-02
   1 F= -.29691664E+03 E0= -.29691664E+03  d E =-.174928E-22
  in kB     -11.34443    -6.88531    -6.35141    -0.31264     0.01961    -0.10308
  largest force 18.1 meV/Å
```

The last point's cell, positions and forces are:

```
  volume of cell :      368.07
      direct lattice vectors                 reciprocal lattice vectors
     3.090839191 -5.911072941 -0.015421526    -0.002014914 -0.170151541 -0.029154185
    -6.866113293  0.077444710  0.022545275    -0.146609228 -0.076578881 -0.031267824
     1.136490581  1.550056762 -9.125087242    -0.000358821  0.000098356 -0.109615976

 POSITION                                       TOTAL-FORCE (eV/Angst)
 -----------------------------------------------------------------------------------
      3.11565     -3.62427     -6.01092        -0.000427      0.000464      0.000617
     -1.30975     -5.18020     -3.21539        -0.001403      0.000191     -0.000527
     -1.26239      0.15885     -5.79994         0.004136      0.000667      0.002189
      1.17563     -1.47281     -3.02414        -0.001131      0.000598     -0.000946
      2.55925     -4.67417     -5.24729        -0.001515     -0.000546      0.010756
     -5.13570     -0.34524     -3.76643         0.000212      0.000367      0.000289
      0.89576     -2.58929     -3.83615        -0.000572      0.001103      0.000284
     -1.25453     -0.93918     -4.91142         0.003520     -0.006692      0.008916
     -1.31910     -4.08158     -4.10363        -0.002781      0.004395     -0.003318
     -3.47069     -2.43138     -5.17492         0.001621      0.002802      0.000470
     -0.53050     -3.09543     -8.31095         0.002125     -0.002957     -0.000282
      1.80730     -4.61739     -0.82729         0.002474     -0.001327      0.001706
     -1.89466     -4.72739     -1.98750        -0.005397     -0.000019      0.002078
      2.24573     -3.18986     -7.05840        -0.005429      0.001604     -0.004425
     -4.81959     -1.82780     -1.95429        -0.000913      0.001920      0.000581
     -0.67241     -0.29288     -7.02554         0.007059     -0.003801     -0.008772
     -2.52812     -3.91914     -6.62525         0.005975     -0.004669     -0.002057
     -3.06232      0.37944     -2.90939         0.006206      0.001905      0.000611
     -2.60009      0.50761     -6.09580        -0.017521      0.002730     -0.003386
     -0.04727     -1.10071     -2.38693         0.001503      0.002944     -0.001775
     -4.38344     -0.39869     -8.18630         0.002405     -0.003332     -0.001506
     -2.04524     -1.92173     -0.70219         0.001384     -0.001681     -0.000053
     -2.45180     -1.69344     -8.49058        -0.001298      0.001491     -0.002758
     -0.12366     -3.32077     -0.52105        -0.000444      0.000743      0.001764
     -2.26089      1.22385     -9.06028        -0.001359      0.000743     -0.000841
      1.17516      1.18742     -9.07541        -0.003632      0.000300      0.000044
     -5.02419     -0.52661     -6.02110        -0.001026      0.003832      0.003239
     -2.42221     -2.13014     -2.96475         0.002626     -0.005338     -0.000722
     -0.15265     -2.89296     -6.04713         0.001089      0.005236     -0.001650
      2.45010     -4.49367     -2.99239         0.002514     -0.003674     -0.000525
 -----------------------------------------------------------------------------------
    total drift:                               -0.002454     -0.004214     -0.004500
```

The levels, in eV, are:

```
on the mesh  k = 0.0000 0.0000 0.5000  highest filled 2.3374  lowest empty 4.0950
on the mesh  k = 0.0000 0.0000 0.0000  highest filled 2.3293  lowest empty 3.7162
```

The gap is 3.7162 − 2.3374 = 1.3788 eV.

Step 2:

```
point 1
DAV:  10    -0.296716548821E+03   -0.61719E-06   -0.10923E-06  2384   0.147E-02
   1 F= -.29671655E+03 E0= -.29671655E+03  d E =-.149515E-14
  in kB     -58.77727   -27.01296   -26.27477     3.38029    -0.80750    -0.42971
  largest force 973.2 meV/Å
point 2
DAV:  12    -0.296858801978E+03    0.59597E-06   -0.63113E-06  3336   0.317E-02
   1 F= -.29685880E+03 E0= -.29685880E+03  d E =-.564613E-24
  in kB     -19.38979    -7.78093    -6.84000    -1.23852     0.15930    -0.08447
  largest force 81.9 meV/Å
point 3
DAV:  10    -0.296865050858E+03    0.13501E-05   -0.10895E-05  4208   0.393E-02
   1 F= -.29686505E+03 E0= -.29686505E+03  d E =-.210125E-21
  in kB     -18.40277    -7.01901    -6.49460    -0.35633     0.25799    -0.20505
  largest force 40.9 meV/Å
point 4
DAV:   9    -0.296865328641E+03   -0.89383E-06   -0.38825E-06  2784   0.154E-02
   1 F= -.29686533E+03 E0= -.29686533E+03  d E =-.115221E-22
  in kB     -18.43973    -6.70128    -6.31651    -0.13516     0.04516    -0.09302
  largest force 14.7 meV/Å
point 5
DAV:   8    -0.296865614690E+03    0.18255E-07   -0.45659E-06  2944   0.342E-02
   1 F= -.29686561E+03 E0= -.29686561E+03  d E =-.921637E-24
  in kB     -18.08823    -6.78914    -6.36280    -0.07179     0.00753    -0.00568
  largest force 12.2 meV/Å
point 6
DAV:  10    -0.296866024409E+03    0.50948E-06   -0.22881E-06  2216   0.200E-02
   1 F= -.29686602E+03 E0= -.29686602E+03  d E =-.387284E-28
  in kB     -17.43425    -7.22507    -6.74773    -0.22258     0.20577    -0.07711
  largest force 15.7 meV/Å
point 7
DAV:  10    -0.296866106188E+03   -0.20905E-06   -0.13007E-06  2104   0.151E-02
   1 F= -.29686611E+03 E0= -.29686611E+03  d E =-.446383E-25
  in kB     -17.67526    -6.81406    -6.33124    -0.18132     0.06038    -0.07635
  largest force 3.8 meV/Å
```

The last point's cell, positions and forces are:

```
  volume of cell :      369.06
      direct lattice vectors                 reciprocal lattice vectors
     3.254079130 -5.854618767 -0.035086991    -0.004128887 -0.172924892 -0.029253288
    -7.073104272  0.160533870  0.049353333    -0.143409003 -0.079516663 -0.032048840
     1.186881603  1.499457372 -9.031258484    -0.000767650  0.000237287 -0.110788027

 POSITION                                       TOTAL-FORCE (eV/Angst)
 -----------------------------------------------------------------------------------
      3.23646     -3.56814     -5.94282         0.000207     -0.000088      0.000568
     -1.30741     -5.04679     -3.20350        -0.001305     -0.000336     -0.000830
     -1.24517      0.12418     -5.71427         0.001495      0.000091      0.000765
      1.28082     -1.51245     -3.01971         0.000185      0.000262     -0.000939
      2.74427     -4.65413     -5.18427         0.000323     -0.000563      0.000264
     -5.30355     -0.26545     -3.73079        -0.000380      0.000908     -0.001224
      1.01956     -2.62478     -3.83866         0.000234     -0.000927     -0.000031
     -1.23142     -0.97121     -4.81992         0.000756     -0.000330      0.000016
     -1.32562     -3.94941     -4.09579        -0.000826      0.000484     -0.000285
     -3.57640     -2.29622     -5.07299        -0.000283      0.002001      0.000973
     -0.52586     -3.09170     -8.25326        -0.000126      0.000089     -0.000457
      1.85679     -4.58651     -0.80152        -0.000080     -0.000284      0.000946
     -1.88823     -4.59085     -1.97559        -0.001124      0.001278      0.001055
      2.32241     -3.15622     -6.96202        -0.000704      0.000424     -0.001142
     -4.87560     -1.76159     -1.95322         0.002582     -0.001720      0.002175
     -0.65511     -0.33310     -6.93718         0.001352     -0.000804     -0.000917
     -2.61565     -3.72179     -6.57120         0.001078     -0.000865     -0.002794
     -3.22067      0.46194     -2.88532         0.002592     -0.000168      0.001384
     -2.58485      0.46696     -6.00870        -0.002727     -0.000034     -0.000787
      0.06066     -1.19865     -2.33954        -0.002102      0.001138      0.001627
     -4.41904     -0.32576     -8.11635         0.000416      0.000525      0.000323
     -2.03849     -1.82119     -0.65911         0.001451     -0.000072      0.000989
     -2.46614     -1.64134     -8.44281         0.000942     -0.001017     -0.002053
     -0.09613     -3.27088     -0.46613        -0.000993     -0.000081      0.001128
     -2.31699      1.22107     -8.95869        -0.001651      0.000309      0.000196
      1.22023      1.14176     -8.97914        -0.001341      0.001051     -0.000867
     -5.13466     -0.39720     -5.97940        -0.000445      0.002151     -0.000645
     -2.46121     -2.03505     -2.90222         0.000588     -0.000359      0.001084
     -0.09183     -2.88863     -6.01050        -0.000044     -0.000170     -0.001109
      2.58114     -4.52421     -2.93535        -0.000069     -0.002895      0.000586
 -----------------------------------------------------------------------------------
    total drift:                               -0.005799      0.003911     -0.005848
```

The levels, in eV, are:

```
on the mesh  k = 0.0000 0.0000 0.5000  highest filled 2.2649  lowest empty 4.0207
on the mesh  k = 0.0000 0.0000 0.0000  highest filled 2.2531  lowest empty 3.6526
```

The gap is 3.6526 − 2.2649 = 1.3877 eV.

Step 3:

```
point 1
DAV:  10    -0.296620174360E+03   -0.26498E-06   -0.12909E-06  2400   0.136E-02
   1 F= -.29662017E+03 E0= -.29662017E+03  d E =-.100682E-14
  in kB     -65.47017   -25.81845   -26.53959     3.74053    -0.74872    -0.54569
  largest force 986.2 meV/Å
point 2
DAV:  12    -0.296762672247E+03   -0.64638E-06   -0.51538E-06  3056   0.277E-02
   1 F= -.29676267E+03 E0= -.29676267E+03  d E =-.199255E-69
  in kB     -25.35738    -7.08858    -6.55429    -0.95885     0.13086    -0.03833
  largest force 89.7 meV/Å
point 3
DAV:  11    -0.296767395895E+03   -0.84279E-06   -0.23546E-06  2336   0.147E-02
   1 F= -.29676740E+03 E0= -.29676740E+03  d E =-.349175E-58
  in kB     -26.16254    -6.92690    -6.60792    -0.31486     0.17297    -0.08269
  largest force 16.0 meV/Å
point 4
DAV:  11    -0.296769567963E+03   -0.22053E-06   -0.76133E-06  3248   0.210E-02
   1 F= -.29676957E+03 E0= -.29676957E+03  d E =-.227393E-57
  in kB     -25.58739    -7.01730    -6.40665    -0.18183    -0.00072    -0.00780
  largest force 27.2 meV/Å
point 5
DAV:  10    -0.296774256507E+03   -0.11125E-07   -0.51354E-06  3112   0.270E-02
   1 F= -.29677426E+03 E0= -.29677426E+03  d E =-.754766E-53
  in kB     -24.11431    -7.82073    -7.00500     0.09306    -0.55524     0.06843
  largest force 103.4 meV/Å
point 6
DAV:  11    -0.296786902766E+03   -0.24353E-06   -0.51921E-06  3152   0.172E-02
   1 F= -.29678690E+03 E0= -.29678690E+03  d E =-.962016E-36
  in kB     -23.28502   -10.24744    -9.77560    -0.06153    -1.68950     0.02575
  largest force 291.8 meV/Å
point 7
DAV:  12    -0.296819030295E+03    0.89031E-06   -0.52690E-06  3480   0.262E-02
   1 F= -.29681903E+03 E0= -.29681903E+03  d E =-.432569E-26
  in kB     -21.45051   -12.54977   -13.51766    -0.00801    -2.50699    -0.13973
  largest force 414.4 meV/Å
point 8
DAV:  12    -0.296801795674E+03    0.60949E-06   -0.78904E-06  3744   0.224E-02
   1 F= -.29680180E+03 E0= -.29680180E+03  d E =-.190907E-12
  in kB      -8.81966    -2.07260    -6.34337     2.13504     1.61434    -0.32938
  largest force 495.4 meV/Å
point 9
DAV:  13    -0.296843751624E+03    0.99019E-07   -0.35655E-06  2760   0.125E-02
   1 F= -.29684375E+03 E0= -.29684375E+03  d E =-.436861E-43
  in kB     -15.90230    -7.17156    -7.07825     0.24035    -0.33880     0.20993
  largest force 82.1 meV/Å
point 10
DAV:  10    -0.296858724477E+03   -0.12896E-06   -0.82312E-06  3864   0.239E-02
   1 F= -.29685872E+03 E0= -.29685872E+03  d E =-.859232E-50
  in kB     -16.50606    -7.58131    -8.56920     0.29978    -0.92228     0.15428
  largest force 136.5 meV/Å
point 11
DAV:  10    -0.296870263812E+03    0.64070E-06   -0.76936E-06  3984   0.283E-02
   1 F= -.29687026E+03 E0= -.29687026E+03  d E =-.164393E-65
  in kB     -16.05319    -7.20055    -8.38979     0.28332    -1.06375     0.23322
  largest force 179.5 meV/Å
point 12
DAV:  12    -0.296838335835E+03    0.11002E-05   -0.65802E-06  3568   0.329E-02
   1 F= -.29683834E+03 E0= -.29683834E+03  d E =-.757902E-22
  in kB     -13.33138    -3.56881    -1.96672     0.05069     1.66008     0.13433
  largest force 740.9 meV/Å
point 13
DAV:  12    -0.296877147420E+03    0.71432E-06   -0.21742E-06  2336   0.242E-02
   1 F= -.29687715E+03 E0= -.29687715E+03  d E =-.230466E-78
  in kB     -14.96041    -6.95198    -7.18501    -0.08556    -0.55052     0.25472
  largest force 99.0 meV/Å
point 14
DAV:  11    -0.296881456160E+03    0.53247E-06   -0.84584E-06  3760   0.247E-02
   1 F= -.29688146E+03 E0= -.29688146E+03  d E =-.126397E-15
  in kB     -12.48318    -5.82441    -3.79044    -0.79029     0.12865     0.26730
  largest force 109.5 meV/Å
point 15
DAV:  12    -0.296883041285E+03    0.30130E-06   -0.71280E-06  2800   0.202E-02
   1 F= -.29688304E+03 E0= -.29688304E+03  d E =-.108172E-63
  in kB     -15.09803    -6.22206    -7.48508     0.18580    -0.78423    -0.48756
  largest force 234.0 meV/Å
point 16
DAV:  11    -0.296886303534E+03   -0.53697E-06   -0.17718E-06  2280   0.148E-02
   1 F= -.29688630E+03 E0= -.29688630E+03  d E =-.249687E-58
  in kB     -13.42237    -7.59362    -7.22058    -0.48797     0.08556    -0.11646
  largest force 111.8 meV/Å
point 17
DAV:   9    -0.296887647912E+03   -0.35172E-06   -0.72076E-06  3240   0.230E-02
   1 F= -.29688765E+03 E0= -.29688765E+03  d E =-.190161E-59
  in kB     -12.81240    -6.12491    -5.25408    -0.26826     0.29333     0.15402
  largest force 59.9 meV/Å
point 18
DAV:   9    -0.296889318823E+03    0.12020E-05   -0.12922E-05  3744   0.356E-02
   1 F= -.29688932E+03 E0= -.29688932E+03  d E =-.647336E-59
  in kB     -12.69816    -6.45538    -5.44162    -0.31621    -0.03289    -0.18330
  largest force 88.8 meV/Å
```

The last point's cell, positions and forces are:

```
  volume of cell :      368.43
      direct lattice vectors                 reciprocal lattice vectors
     3.487339310 -5.876622776  0.037542235    -0.007789320 -0.174986655 -0.031073326
    -7.288689881  0.327774805 -0.018738798    -0.140885453 -0.083809724 -0.032037382
     1.105984656  1.520972953 -8.842466347     0.000265491 -0.000565328 -0.113154654

 POSITION                                       TOTAL-FORCE (eV/Angst)
 -----------------------------------------------------------------------------------
      3.29626     -3.51234     -5.66746         0.011189     -0.022792     -0.001867
     -1.61294     -4.73318     -2.97541        -0.013559     -0.026698     -0.004037
     -0.98755     -0.01405     -5.74417         0.013251     -0.002858     -0.015889
      1.39078     -1.56016     -3.03152        -0.009347     -0.002323      0.003581
      2.88425     -4.70962     -5.01870        -0.006005      0.030149      0.002425
     -5.47868     -0.04159     -3.70174         0.012279      0.087964      0.000692
      1.09827     -2.57350     -3.95596         0.007805     -0.034008     -0.030639
     -1.13971     -1.07585     -4.82602        -0.003044      0.000706     -0.001946
     -1.46434     -3.67081     -3.89273         0.000706      0.002257     -0.016214
     -3.70380     -2.17342     -4.75750        -0.006141      0.003783      0.006333
     -0.63993     -3.02805     -8.14423        -0.003666      0.001214     -0.006162
      1.87050     -4.67962     -0.67707         0.001900      0.000666      0.005843
     -2.55618     -4.31411     -2.00514        -0.001474     -0.009753     -0.006723
      2.29772     -3.01458     -6.56727         0.002808      0.000673     -0.002758
     -4.90227     -1.73001     -2.14813         0.013333     -0.022096      0.027234
     -0.04581     -0.43541     -6.71587        -0.000434     -0.000573      0.013165
     -2.81689     -3.37535     -6.47286        -0.007030     -0.003126     -0.000993
     -0.36252     -4.89321     -2.30154         0.010701      0.011315      0.021704
     -2.23766      0.14930     -6.41948         0.000140     -0.010465     -0.000541
      0.21587     -1.36203     -2.24868        -0.027501      0.006800      0.032068
     -4.46815     -0.07617     -8.03913         0.003839      0.000729     -0.003398
     -1.95481     -1.73318     -0.57452         0.012297      0.002774      0.008073
     -2.58207     -1.55062     -8.46865         0.004485     -0.006815     -0.003437
     -0.01540     -3.20089     -0.24284        -0.002117      0.004939     -0.006974
     -2.48487      1.32078     -8.79916        -0.006300      0.004778     -0.004362
      1.16146      1.16188     -8.79117        -0.014124     -0.010627     -0.003668
     -4.88121     -0.05459     -5.85508         0.004679      0.004086     -0.012245
     -2.40110     -1.47897     -2.78763         0.008826      0.000268     -0.004246
     -0.20003     -3.26670     -5.92778        -0.009722      0.004253      0.001207
      2.27825     -4.68689     -2.86357         0.002229     -0.015223      0.003776
 -----------------------------------------------------------------------------------
    total drift:                               -0.001184     -0.006597      0.001585
```

The levels, in eV, are:

```
on the mesh  k = 0.0000 0.0000 0.0000  highest filled 2.2843  lowest empty 3.6877
```

The gap is 3.6877 − 2.2843 = 1.4034 eV.

The table follows the longest of each kind of bond that the unstrained crystal has, which are the contacts within 1.2 times an atom's nearest distance and under 1 Å longer than the sum of the covalent radii, or else under 1.1 times that sum, counting only a cation's distances to anions. Together, the steps are:

| strain (%) | stress (GPa) | energy (meV/atom) | volume (Å³/atom) | space group | gap on the mesh (eV) | longest Ag–F (Å) | longest Ag–O (Å) | longest B–F (Å) | longest B–O (Å) |
| --- | --- | --- | --- | --- | --- | --- | --- | --- | --- |
| 0.00 | -0.043 | 0.00 | 12.228 | P1 | 1.379 | 2.727 | 2.267 | 1.434 | 1.422 |
| 2.99 | 0.443 | 0.43 | 12.269 | P1 | 1.379 | 2.724 | 2.265 | 1.433 | 1.421 |
| 6.09 | 1.078 | 2.12 | 12.302 | P1 | 1.388 | 2.768 | 2.259 | 1.433 | 1.421 |
| 9.33 | 0.579 | 1.34 | 12.281 | P1 | 1.403 | 3.286 | 2.239 | 1.433 | 1.423 |

At step 3 the atoms were still moving when the relaxation stopped, with a force of 89 meV/Å, so that row is no relaxed state. In the relaxed steps the other five stresses stay within 0.007 GPa of the unstrained cell's. The first step's rise in stress over its strain is 16.2 GPa, where the elastic tensor, calculated separately, gives 14.1 for a very small one. The work of a step is the mean of stress times volume at its two ends, times its logarithmic strain, summed over the components. Up to step 2 that comes to 2.1 meV per atom, against a rise in energy of 2.1.

The stress was at its highest in the last relaxed step, and the next step did not settle, so that stress, 1.08 GPa at a strain of 6.1%, is only a lower bound on this path's strength.

### The shear on (0 0 −1) along [−1 0 0]

In Cartesian axes the plane's normal is (0.00, 0.00, -1.00), and the side that it faces slides along (-1.00, 0.00, 0.00). Each step adds a strain of 4% to the last cell.

Step 1:

```
point 1
DAV:  10    -0.296837231711E+03   -0.85287E-06   -0.13069E-06  2320   0.156E-02
   1 F= -.29683723E+03 E0= -.29683723E+03  d E =-.562560E-24
  in kB      -6.65581    -6.85170    -4.87718    -0.78614    -1.28867   -20.09417
  largest force 711.7 meV/Å
point 2
DAV:  12    -0.296911721299E+03    0.77317E-06   -0.11154E-05  4296   0.483E-02
   1 F= -.29691172E+03 E0= -.29691172E+03  d E =-.204886E-83
  in kB      -6.95187    -6.20009    -5.77772    -0.34914     0.27235    -3.18490
  largest force 65.1 meV/Å
point 3
DAV:  10    -0.296912726239E+03    0.96014E-06   -0.37349E-06  2512   0.249E-02
   1 F= -.29691273E+03 E0= -.29691273E+03  d E =-.751389E-82
  in kB      -5.95946    -6.60581    -6.26594    -0.13344     0.10980    -2.96832
  largest force 30.2 meV/Å
point 4
DAV:   9    -0.296913746975E+03   -0.13104E-06   -0.13360E-05  4832   0.326E-02
   1 F= -.29691375E+03 E0= -.29691375E+03  d E =-.461206E-78
  in kB      -6.53830    -6.99692    -6.65497    -0.07400    -0.01046    -3.18687
  largest force 18.6 meV/Å
point 5
DAV:   9    -0.296913186960E+03   -0.13630E-05   -0.13436E-05  3912   0.290E-02
   1 F= -.29691319E+03 E0= -.29691319E+03  d E =-.100430E-76
  in kB      -7.24781    -7.16478    -6.74053    -0.10264     0.02181    -3.19401
  largest force 28.4 meV/Å
point 6
DAV:  10    -0.296913824569E+03    0.32633E-07   -0.23437E-06  2256   0.152E-02
   1 F= -.29691382E+03 E0= -.29691382E+03  d E =-.173391E-77
  in kB      -6.51136    -6.89040    -6.44432    -0.23049     0.03041    -3.17540
  largest force 7.2 meV/Å
```

The last point's cell, positions and forces are:

```
  volume of cell :      367.31
      direct lattice vectors                 reciprocal lattice vectors
     2.909500676 -6.011339861 -0.000099334     0.000467336 -0.166125591 -0.029165417
    -6.647562339 -0.019268907  0.003237159    -0.150232363 -0.072712359 -0.024739545
     0.730649856  1.613653156 -9.179626311    -0.000052984 -0.000023844 -0.108945305

 POSITION                                       TOTAL-FORCE (eV/Angst)
 -----------------------------------------------------------------------------------
      2.78200     -3.70603     -6.02995         0.000148      0.003037     -0.001390
     -1.47687     -5.38157     -3.17479        -0.000024     -0.001344      0.001584
     -1.47366      0.21346     -5.89465        -0.000885      0.000123     -0.001425
      0.91658     -1.44326     -3.04432        -0.000372     -0.002203      0.000536
      2.14933     -4.72553     -5.28702        -0.001144     -0.002555      0.001085
     -5.09992     -0.44183     -3.78365        -0.000288      0.000820     -0.001539
      0.59581     -2.54187     -3.87138         0.001395      0.000439     -0.000598
     -1.52081     -0.88696     -5.01249         0.001155      0.001430     -0.002876
     -1.43086     -4.27973     -4.05529        -0.000595     -0.000395      0.000413
     -3.54478     -2.62620     -5.20051        -0.001460     -0.000435      0.001628
     -0.80833     -3.08204     -8.32229         0.000029      0.000299     -0.000690
      1.67870     -4.71497     -0.81293        -0.000163     -0.000149     -0.000005
     -2.10233     -4.93468     -1.96910        -0.000234      0.001644      0.000873
      1.95724     -3.21408     -7.09093        -0.000255     -0.001014      0.001322
     -4.90478     -1.95527     -1.98145        -0.000650      0.000258     -0.001019
     -0.84700     -0.23584     -7.09897        -0.000256     -0.001394      0.000224
     -2.65439     -4.15659     -6.63588         0.000678     -0.000392     -0.000243
     -3.06431      0.25806     -2.82714         0.000968     -0.001968     -0.000089
     -2.79536      0.58523     -6.24396         0.001584      0.000939     -0.000156
     -0.29429     -1.01374     -2.43353        -0.000821      0.000331      0.000044
     -4.62659     -0.45596     -8.25956        -0.000374      0.000279     -0.000411
     -2.13917     -2.08602     -0.74627        -0.000043     -0.000386     -0.000198
     -2.77215     -1.84147     -8.49478        -0.000926      0.003424      0.004118
     -0.17585     -3.33248     -0.58023        -0.002134     -0.003630     -0.000349
     -2.56905      1.22530     -9.12508         0.000767      0.002322      0.001173
      0.75316      1.23280     -9.12451        -0.000566      0.003886     -0.001612
     -5.05671     -0.65103     -6.04100         0.005716     -0.004075     -0.001685
     -2.50958     -2.27282     -3.01005         0.002557     -0.001814      0.001907
     -0.43886     -2.89521     -6.05987        -0.004395      0.002254      0.000119
      2.10672     -4.51831     -3.03040         0.000585      0.000268     -0.000740
 -----------------------------------------------------------------------------------
    total drift:                                0.002128     -0.004351     -0.004808
```

The levels, in eV, are:

```
on the mesh  k = 0.0000 0.0000 0.5000  highest filled 2.3821  lowest empty 4.1649
on the mesh  k = 0.0000 0.0000 0.0000  highest filled 2.3762  lowest empty 3.7693
```

The gap is 3.7693 − 2.3821 = 1.3872 eV.

Step 2:

```
point 1
DAV:  10    -0.296792757378E+03   -0.13238E-05   -0.19737E-06  2384   0.151E-02
   1 F= -.29679276E+03 E0= -.29679276E+03  d E =-.156721E-13
  in kB      -6.48759    -6.21948    -4.92243    -0.59052    -1.35746   -23.22433
  largest force 721.5 meV/Å
point 2
DAV:  12    -0.296871153122E+03    0.12916E-05   -0.64217E-06  3408   0.361E-02
   1 F= -.29687115E+03 E0= -.29687115E+03  d E =-.860989E-11
  in kB      -6.79778    -6.11688    -5.98749    -0.08886     0.37640    -5.77388
  largest force 71.1 meV/Å
point 3
DAV:  10    -0.296873212775E+03    0.52598E-07   -0.37227E-06  2712   0.269E-02
   1 F= -.29687321E+03 E0= -.29687321E+03  d E =-.398438E-60
  in kB      -6.49410    -6.93027    -6.78052     0.04547     0.42011    -5.11362
  largest force 43.1 meV/Å
point 4
DAV:  11    -0.296874736018E+03    0.32697E-06   -0.73095E-06  3320   0.235E-02
   1 F= -.29687474E+03 E0= -.29687474E+03  d E =-.757070E-49
  in kB      -7.28662    -7.78995    -7.50936     0.24531     0.14930    -4.93382
  largest force 59.7 meV/Å
point 5
DAV:  11    -0.296876085494E+03   -0.85274E-07   -0.52508E-06  2848   0.228E-02
   1 F= -.29687609E+03 E0= -.29687609E+03  d E =-.375491E-42
  in kB      -7.03810    -7.59409    -7.17293    -0.20855     0.10933    -4.77286
  largest force 39.7 meV/Å
point 6
DAV:  11    -0.296875904723E+03    0.81165E-06   -0.70207E-06  3320   0.235E-02
   1 F= -.29687590E+03 E0= -.29687590E+03  d E =-.150962E-39
  in kB      -7.48685    -7.73773    -7.44860    -0.19860     0.28832    -4.34824
  largest force 76.2 meV/Å
point 7
DAV:  10    -0.296875361775E+03    0.13586E-05   -0.24914E-06  2152   0.235E-02
   1 F= -.29687536E+03 E0= -.29687536E+03  d E =-.374550E-42
  in kB      -5.75913    -6.59905    -6.00722    -0.32845    -0.24708    -4.14758
  largest force 63.9 meV/Å
point 8
DAV:  11    -0.296877041749E+03   -0.74352E-06   -0.62631E-06  3240   0.154E-02
   1 F= -.29687704E+03 E0= -.29687704E+03  d E =-.549445E-44
  in kB      -6.11394    -6.64294    -6.04702    -0.36508    -0.10589    -4.19720
  largest force 28.9 meV/Å
point 9
DAV:   9    -0.296876628798E+03   -0.59058E-06   -0.21288E-06  2328   0.125E-02
   1 F= -.29687663E+03 E0= -.29687663E+03  d E =-.396508E-41
  in kB      -7.15470    -7.35302    -7.00796    -0.16886     0.26723    -3.98297
  largest force 76.2 meV/Å
point 10
DAV:   9    -0.296877113548E+03   -0.54740E-06   -0.29538E-06  2328   0.132E-02
   1 F= -.29687711E+03 E0= -.29687711E+03  d E =-.699544E-43
  in kB      -6.54659    -6.93027    -6.51404    -0.22838     0.04016    -4.15977
  largest force 12.4 meV/Å
```

The last point's cell, positions and forces are:

```
  volume of cell :      369.86
      direct lattice vectors                 reciprocal lattice vectors
     2.794749727 -6.085699651 -0.017796210     0.002801983 -0.162948812 -0.028749414
    -6.579680290 -0.113690600  0.003116348    -0.150796212 -0.069196229 -0.018554718
     0.382480394  1.622690224 -9.159969042    -0.000056747  0.000293039 -0.109121132

 POSITION                                       TOTAL-FORCE (eV/Angst)
 -----------------------------------------------------------------------------------
     -4.09173     -3.87686     -5.97911         0.001093     -0.001091     -0.000982
     -1.67523     -5.58724     -3.13615        -0.000912     -0.000234      0.002303
     -1.67836      0.24430     -5.93588        -0.002351     -0.003072     -0.002431
      0.73765     -1.46638     -3.09161         0.000079      0.002975     -0.000430
      1.83421     -4.80365     -5.28950        -0.004094      0.000081     -0.001866
     -5.18623     -0.54113     -3.78173         0.000262     -0.001948      0.001139
      0.35104     -2.50316     -3.97010         0.000519      0.001221      0.000897
     -1.86773     -0.84387     -5.05857        -0.000517      0.007945     -0.007468
     -1.48787     -4.49972     -4.01377         0.002515      0.002273     -0.003295
     -3.70656     -2.84015     -5.09987        -0.000568     -0.001288     -0.001041
     -1.10114     -3.11584     -8.32349        -0.000300      0.001806      0.001712
      1.48952     -4.83503     -0.78393        -0.000499      0.000550     -0.000018
     -2.37023     -5.09763     -1.98941        -0.002032      0.001620     -0.001324
      1.66021     -3.17591     -6.99244         0.000764     -0.001509      0.001904
     -5.01522     -2.16773     -2.07768        -0.000954      0.001057     -0.001767
     -0.98318     -0.24578     -7.08278        -0.004229     -0.000249      0.006132
     -2.90910     -4.31159     -6.64126        -0.001595     -0.000403      0.002016
     -3.19924      0.06119     -2.65945         0.000676     -0.002032      0.001675
     -2.94840      0.68375     -6.39538         0.010242     -0.004592      0.005307
     -0.44421     -1.02890     -2.42994         0.001349     -0.001886     -0.001289
     -4.83948     -0.50799     -8.28462         0.000382     -0.000703      0.000326
     -2.25123     -2.23351     -0.75027        -0.000203      0.001358     -0.000255
     -3.13128     -2.06659     -8.52391         0.000121      0.002119      0.000653
     -0.21889     -3.27403     -0.54073        -0.000699     -0.002371     -0.000265
     -2.87378      1.18378     -9.10666         0.001088     -0.002259     -0.001011
      0.41715      1.24380     -9.11072        -0.001002     -0.001172      0.001045
     -5.09839     -0.71075     -6.03451        -0.002620      0.000817     -0.000817
     -2.56000     -2.44414     -3.00779        -0.002036      0.003346     -0.000404
     -0.79420     -2.89621     -6.06486         0.001278     -0.002808     -0.001116
      1.74459     -4.63131     -3.03582         0.004247      0.000451      0.000669
 -----------------------------------------------------------------------------------
    total drift:                                0.005057      0.006513     -0.002853
```

The levels, in eV, are:

```
on the mesh  k = 0.0000 0.0000 0.5000  highest filled 2.3197  lowest empty 4.1417
on the mesh  k = 0.0000 0.0000 0.0000  highest filled 2.3120  lowest empty 3.7435
```

The gap is 3.7435 − 2.3197 = 1.4238 eV.

Step 3:

```
point 1
DAV:  10    -0.296742668309E+03   -0.19762E-06   -0.21201E-06  2456   0.143E-02
   1 F= -.29674267E+03 E0= -.29674267E+03  d E =-.181719E-61
  in kB      -6.59226    -5.72595    -4.83268    -0.15283    -1.56755   -24.96673
  largest force 724.4 meV/Å
point 2
DAV:  11    -0.296825389211E+03   -0.12195E-05   -0.14403E-05  4976   0.268E-02
   1 F= -.29682539E+03 E0= -.29682539E+03  d E =-.526053E-61
  in kB      -7.04078    -6.28268    -6.25731     0.14344     0.64299    -6.18741
  largest force 86.3 meV/Å
point 3
DAV:  10    -0.296828479987E+03   -0.19923E-06   -0.19124E-06  2264   0.174E-02
   1 F= -.29682848E+03 E0= -.29682848E+03  d E =-.444473E-50
  in kB      -6.24225    -7.10375    -6.74249     0.17386     0.05366    -6.19550
  largest force 38.5 meV/Å
point 4
DAV:  10    -0.296831487799E+03    0.48097E-06   -0.28582E-06  2560   0.198E-02
   1 F= -.29683149E+03 E0= -.29683149E+03  d E =-.143238E-47
  in kB      -6.81621    -7.32321    -7.08215     0.37848     0.06512    -5.85439
  largest force 42.4 meV/Å
point 5
DAV:  13    -0.296829482220E+03    0.38846E-07   -0.96511E-06  3488   0.271E-02
   1 F= -.29682948E+03 E0= -.29682948E+03  d E =-.153186E-39
  in kB      -9.89668    -9.91008    -9.83147     0.55930     0.47718    -4.44433
  largest force 169.8 meV/Å
point 6
DAV:  11    -0.296833413715E+03   -0.88729E-06   -0.55148E-06  3088   0.181E-02
   1 F= -.29683341E+03 E0= -.29683341E+03  d E =-.207887E-53
  in kB      -6.26892    -6.53235    -6.22573    -0.04507    -0.15330    -5.63579
  largest force 37.6 meV/Å
point 7
DAV:  10    -0.296834992100E+03    0.39792E-07   -0.19007E-06  2144   0.222E-02
   1 F= -.29683499E+03 E0= -.29683499E+03  d E =-.457594E-54
  in kB      -6.78535    -6.84825    -6.72861     0.01848     0.05286    -5.00126
  largest force 32.6 meV/Å
point 8
DAV:  10    -0.296834321598E+03    0.16853E-06   -0.49408E-06  2920   0.291E-02
   1 F= -.29683432E+03 E0= -.29683432E+03  d E =-.594469E-60
  in kB      -7.11912    -7.55175    -7.09960    -0.15442     0.14989    -4.38097
  largest force 58.1 meV/Å
point 9
DAV:   9    -0.296835321982E+03   -0.84349E-06   -0.74096E-06  3424   0.182E-02
   1 F= -.29683532E+03 E0= -.29683532E+03  d E =-.280036E-58
  in kB      -6.58099    -6.98884    -6.44018    -0.26458     0.02091    -4.87516
  largest force 12.7 meV/Å
point 10
DAV:  10    -0.296834832582E+03    0.25646E-06   -0.21729E-06  2080   0.150E-02
   1 F= -.29683483E+03 E0= -.29683483E+03  d E =-.303393E-65
  in kB      -5.95813    -6.64024    -5.83467    -0.31468     0.07076    -4.65661
  largest force 34.2 meV/Å
point 11
DAV:   8    -0.296835309838E+03    0.55508E-06   -0.48995E-06  3048   0.271E-02
   1 F= -.29683531E+03 E0= -.29683531E+03  d E =-.910895E-61
  in kB      -6.40451    -6.80290    -6.26319    -0.24024     0.03889    -4.81130
  largest force 5.2 meV/Å
```

The last point's cell, positions and forces are:

```
  volume of cell :      372.57
      direct lattice vectors                 reciprocal lattice vectors
     2.697910696 -6.113591227 -0.036214617     0.005185610 -0.161113292 -0.028410542
    -6.565563668 -0.211801754  0.002732174    -0.150179382 -0.066200657 -0.012337773
     0.039858656  1.613478388 -9.142596580    -0.000065420  0.000618400 -0.109269268

 POSITION                                       TOTAL-FORCE (eV/Angst)
 -----------------------------------------------------------------------------------
     -4.38581     -4.01643     -5.93305        -0.000450     -0.002096      0.001110
     -1.89356     -5.71172     -3.13729         0.000362     -0.000399     -0.000837
     -1.89235      0.22420     -5.93818        -0.000637     -0.000054      0.000852
      0.59802     -1.47026     -3.14238         0.000060      0.001805     -0.001429
      1.51692     -4.86645     -5.28379         0.000310      0.000444      0.000267
     -5.30255     -0.62141     -3.79143        -0.000749     -0.000477     -0.000419
      0.12719     -2.42937     -4.06763        -0.000667     -0.000957     -0.001673
     -2.19728     -0.83752     -5.05839        -0.000982     -0.000088      0.000901
     -1.59107     -4.64936     -4.01717         0.001496      0.000685     -0.001412
     -3.91368     -3.05804     -5.00754         0.000780      0.000622      0.001218
     -1.44106     -3.14855     -8.31401         0.000145     -0.000683     -0.000708
      1.31853     -4.90606     -0.74807        -0.000763     -0.000204      0.000094
     -2.63667     -5.16674     -2.05089        -0.002831      0.001521      0.002288
      1.33780     -3.12061     -6.86972        -0.001587      0.001509     -0.000673
     -5.12698     -2.36510     -2.20360         0.001238     -0.001470      0.001185
     -1.14877     -0.32198     -7.02368         0.001979     -0.001308     -0.001928
     -3.24742     -4.45094     -6.67428        -0.000170      0.000387     -0.001243
     -3.36668     -0.07471     -2.55316         0.002103     -0.001502      0.001710
     -3.11607      0.70203     -6.48763        -0.001582      0.001487     -0.001155
     -0.54109     -1.03430     -2.40334        -0.000439     -0.000454      0.001282
     -5.09887     -0.57392     -8.32547         0.000050      0.000069     -0.000390
     -2.34317     -2.34172     -0.76295        -0.000344     -0.000012      0.000418
     -3.52147     -2.26505     -8.59451        -0.000213      0.000353     -0.000818
     -0.26060     -3.21405     -0.46913         0.000077      0.000107      0.001213
     -3.21204      1.12231     -9.09151         0.000711      0.001060      0.000612
      0.07079      1.23215     -9.09717         0.003106      0.001911     -0.000501
     -5.18555     -0.77116     -6.04780         0.003547      0.000605     -0.000079
     -2.60045     -2.51721     -3.02870         0.003197     -0.001883     -0.000015
     -1.18866     -2.97033     -6.04668        -0.002677      0.000235      0.000137
      1.40041     -4.71200     -3.02674        -0.005068     -0.001214     -0.000008
 -----------------------------------------------------------------------------------
    total drift:                                0.003911      0.002019      0.000144
```

The levels, in eV, are:

```
on the mesh  k = 0.0000 0.0000 0.5000  highest filled 2.2227  lowest empty 4.0893
on the mesh  k = 0.0000 0.0000 0.0000  highest filled 2.2153  lowest empty 3.6986
```

The gap is 3.6986 − 2.2227 = 1.4759 eV.

Step 4:

```
point 1
DAV:  10    -0.296690747901E+03   -0.17870E-06   -0.14164E-06  2320   0.139E-02
   1 F= -.29669075E+03 E0= -.29669075E+03  d E =-.228125E-26
  in kB      -7.12657    -5.80234    -4.43384     0.15431    -1.56024   -26.19275
  largest force 698.9 meV/Å
point 2
DAV:  12    -0.296775374092E+03    0.11211E-05   -0.18858E-06  2224   0.237E-02
   1 F= -.29677537E+03 E0= -.29677537E+03  d E =-.387141E-84
  in kB      -6.82617    -7.44566    -5.96364    -0.13834     0.66303    -7.31512
  largest force 94.9 meV/Å
point 3
DAV:  10    -0.296777586806E+03   -0.48724E-06   -0.56958E-06  3184   0.182E-02
   1 F= -.29677759E+03 E0= -.29677759E+03  d E =-.288890E-12
  in kB      -5.79239    -6.26870    -6.28334     0.28746    -0.22580    -7.12660
  largest force 44.8 meV/Å
point 4
DAV:   9    -0.296778488863E+03    0.52879E-06   -0.31418E-06  2680   0.182E-02
   1 F= -.29677849E+03 E0= -.29677849E+03  d E =-.133002E-10
  in kB      -6.56358    -6.93718    -6.43296    -0.09924    -0.00295    -7.33042
  largest force 20.7 meV/Å
point 5
DAV:   9    -0.296778506835E+03    0.40889E-06   -0.26768E-06  2352   0.172E-02
   1 F= -.29677851E+03 E0= -.29677851E+03  d E =-.662843E-80
  in kB      -6.55232    -6.89003    -6.32355    -0.23627     0.13763    -7.25926
  largest force 21.7 meV/Å
point 6
DAV:  10    -0.296778513907E+03    0.39747E-06   -0.11890E-06  2080   0.142E-02
   1 F= -.29677851E+03 E0= -.29677851E+03  d E =-.396515E-82
  in kB      -6.47551    -6.88563    -6.35917    -0.22413     0.01269    -7.27122
  largest force 9.8 meV/Å
```

The last point's cell, positions and forces are:

```
  volume of cell :      373.46
      direct lattice vectors                 reciprocal lattice vectors
     2.653222375 -6.123001722 -0.030996711     0.006287451 -0.160448325 -0.028797282
    -6.563302488 -0.257713822  0.002892822    -0.149817312 -0.064886546 -0.006394713
    -0.314657303  1.626267061 -9.129688539    -0.000068818  0.000524187 -0.109437017

 POSITION                                       TOTAL-FORCE (eV/Angst)
 -----------------------------------------------------------------------------------
     -4.64306     -4.08671     -5.88968        -0.000169      0.000011     -0.000117
     -2.06949     -5.74391     -3.13417        -0.000312      0.001669      0.000590
     -2.11404      0.21139     -5.92287         0.001304      0.000342     -0.000387
      0.45729     -1.44490     -3.16643         0.000235     -0.000981      0.000878
      1.25116     -4.89630     -5.25462        -0.000315     -0.000419     -0.000437
     -5.43530     -0.63634     -3.80162         0.001811      0.001602      0.000452
     -0.06484     -2.36197     -4.10649        -0.000101      0.000199     -0.000221
     -2.46829     -0.83774     -5.04545        -0.001706     -0.001244      0.002453
     -1.71307     -4.69629     -4.01253        -0.002090     -0.000416      0.001407
     -4.12097     -3.16980     -4.94930         0.000469     -0.000084      0.000428
     -1.78243     -3.13918     -8.27990         0.000043      0.000224      0.000483
      1.23352     -4.93408     -0.69630        -0.001041     -0.001103     -0.001159
     -2.82928     -5.16769     -2.07719         0.001647      0.000192     -0.001531
      1.06719     -3.09980     -6.78386         0.000008      0.001079      0.000951
     -5.25401     -2.43190     -2.27121        -0.000223     -0.000401     -0.001412
     -1.35459     -0.36257     -6.98131         0.001493     -0.002490      0.000722
     -3.53600     -4.52163     -6.67577         0.000078      0.000458     -0.001486
     -3.52244     -0.11588     -2.51247        -0.000382      0.001422     -0.000756
     -3.31525      0.70559     -6.51192        -0.001361      0.001376     -0.002563
     -0.64977     -1.00833     -2.38127         0.000235     -0.000758      0.000085
     -5.41209     -0.59287     -8.35946         0.001895     -0.000392      0.000558
     -2.39923     -2.39655     -0.77790         0.000393      0.000363      0.000228
     -3.88841     -2.34221     -8.61277         0.001455      0.000588      0.002837
     -0.29158     -3.18534     -0.43444        -0.002182      0.000688     -0.002199
     -3.56864      1.10943     -9.07839         0.000800     -0.000979      0.001670
     -0.28765      1.24131     -9.08246        -0.000039      0.000942     -0.000383
     -5.36229     -0.79864     -6.06809         0.005603     -0.004278     -0.002682
     -2.70791     -2.52547     -3.04115         0.001305     -0.001448     -0.000198
     -1.47775     -3.00715     -6.01519        -0.000254      0.000180     -0.001016
      1.17765     -4.73156     -2.98761        -0.008597      0.003659      0.002803
 -----------------------------------------------------------------------------------
    total drift:                               -0.001185     -0.000439      0.009377
```

The levels, in eV, are:

```
on the mesh  k = -0.3333 0.3333 0.5000  highest filled 2.2286  lowest empty 4.8895
on the mesh  k = 0.0000 0.0000 0.0000  highest filled 2.1697  lowest empty 3.6711
```

The gap is 3.6711 − 2.2286 = 1.4425 eV.

Step 5:

```
point 1
DAV:  10    -0.296610168875E+03    0.30122E-08   -0.16790E-06  2336   0.134E-02
   1 F= -.29661017E+03 E0= -.29661017E+03  d E =-.633726E-60
  in kB      -7.50119    -6.10891    -4.29071     0.29302    -1.59043   -28.94251
  largest force 686.7 meV/Å
point 2
DAV:  11    -0.296694278269E+03   -0.76039E-06   -0.14466E-05  4016   0.323E-02
   1 F= -.29669428E+03 E0= -.29669428E+03  d E =-.303679E-13
  in kB      -6.37311    -6.68242    -5.64003     0.26081     0.22167   -10.80459
  largest force 85.3 meV/Å
point 3
DAV:  11    -0.296695143954E+03    0.73460E-06   -0.32451E-06  2504   0.242E-02
   1 F= -.29669514E+03 E0= -.29669514E+03  d E =-.309798E-19
  in kB      -5.54692    -6.61209    -6.14524    -0.21378    -0.12088    -9.96231
  largest force 44.7 meV/Å
point 4
DAV:  10    -0.296698150482E+03    0.11554E-06   -0.62947E-06  3408   0.226E-02
   1 F= -.29669815E+03 E0= -.29669815E+03  d E =-.170732E-14
  in kB      -6.35866    -7.00117    -6.91382     0.52969    -0.14354    -9.86024
  largest force 47.7 meV/Å
point 5
DAV:  10    -0.296699600495E+03    0.62662E-06   -0.18116E-06  2376   0.159E-02
   1 F= -.29669960E+03 E0= -.29669960E+03  d E =-.785214E-12
  in kB      -6.96526    -7.06292    -6.56742     0.30202     0.01175    -9.69928
  largest force 39.2 meV/Å
point 6
DAV:   8    -0.296700062812E+03    0.12633E-05   -0.68614E-06  3552   0.311E-02
   1 F= -.29670006E+03 E0= -.29670006E+03  d E =-.162379E-14
  in kB      -6.68781    -7.02448    -6.47537    -0.05094     0.04369    -9.66100
  largest force 14.8 meV/Å
point 7
DAV:  10    -0.296700520974E+03    0.31779E-06   -0.10885E-05  3400   0.282E-02
   1 F= -.29670052E+03 E0= -.29670052E+03  d E =-.837726E-16
  in kB      -6.33339    -6.85818    -6.46947    -0.34830     0.09914    -9.34527
  largest force 16.3 meV/Å
point 8
DAV:   9    -0.296700205433E+03    0.16124E-06   -0.51857E-06  2936   0.200E-02
   1 F= -.29670021E+03 E0= -.29670021E+03  d E =-.666357E-15
  in kB      -6.35617    -6.76218    -6.23481    -0.17815     0.07275    -9.59757
  largest force 16.7 meV/Å
point 9
DAV:   8    -0.296700471963E+03    0.67310E-06   -0.25065E-06  2384   0.207E-02
   1 F= -.29670047E+03 E0= -.29670047E+03  d E =-.992149E-16
  in kB      -5.92036    -6.50148    -5.96960    -0.21219     0.05071    -9.57391
  largest force 27.7 meV/Å
point 10
DAV:   8    -0.296700697113E+03    0.13415E-05   -0.66991E-06  3552   0.297E-02
   1 F= -.29670070E+03 E0= -.29670070E+03  d E =-.248169E-15
  in kB      -6.17741    -6.67779    -6.14711    -0.24995     0.08764    -9.32353
  largest force 10.7 meV/Å
```

The last point's cell, positions and forces are:

```
  volume of cell :      373.66
      direct lattice vectors                 reciprocal lattice vectors
     2.617309753 -6.118416201 -0.011644536     0.007279881 -0.160270437 -0.029632833
    -6.573511148 -0.299267607  0.003690986    -0.149220027 -0.063831551 -0.000604133
    -0.670603112  1.653900358 -9.109936930    -0.000069763  0.000178999 -0.109732611

 POSITION                                       TOTAL-FORCE (eV/Angst)
 -----------------------------------------------------------------------------------
     -4.89408     -4.15679     -5.82361        -0.005710      0.000248      0.004712
     -2.27212     -5.72427     -3.13134         0.005418     -0.002426     -0.008095
     -2.31482      0.17842     -5.88509        -0.002729      0.000457      0.009464
      0.30150     -1.38668     -3.18893         0.004030     -0.000948     -0.003551
      1.00045     -4.92138     -5.19355         0.003144      0.001867      0.002180
     -5.58968     -0.62491     -3.82026        -0.002131     -0.002242     -0.002758
     -0.25853     -2.27717     -4.13199        -0.006035      0.000435      0.000718
     -2.74070     -0.84156     -5.00419        -0.000845      0.000555     -0.000039
     -1.84945     -4.70542     -4.01517         0.000770      0.001346     -0.001851
     -4.33626     -3.26616     -4.87924         0.005973     -0.000387     -0.000276
     -2.14168     -3.11201     -8.22814        -0.000582     -0.002462     -0.000455
      1.17091     -4.93888     -0.60123        -0.003722     -0.000695     -0.001435
     -3.06005     -5.10170     -2.12529        -0.007210      0.002385      0.006764
      0.81965     -3.09691     -6.69034        -0.003923      0.003082     -0.005028
     -5.41356     -2.44697     -2.32100         0.003268     -0.002164      0.005691
     -1.52356     -0.44400     -6.88947         0.006015     -0.001026     -0.001810
     -3.81409     -4.59608     -6.64161         0.007676     -0.004242     -0.000668
     -3.72136     -0.10624     -2.46242         0.003021      0.000350      0.003160
     -3.48046      0.67969     -6.54608        -0.003415     -0.002986     -0.001813
     -0.77684     -0.94319     -2.37117        -0.008371      0.006085     -0.002518
     -5.74716     -0.59004     -8.41087         0.004422      0.001922      0.002588
     -2.44164     -2.44169     -0.79324         0.000309      0.001360      0.000363
     -4.25343     -2.37016     -8.58910         0.001735      0.000267      0.000619
     -0.32651     -3.16036     -0.40316        -0.002747      0.000288     -0.002001
     -3.92072      1.11519     -9.06035         0.001402     -0.000896     -0.001629
     -0.63967      1.27310     -9.06397        -0.000454     -0.000490     -0.000034
     -5.51119     -0.83904     -6.10458        -0.002902     -0.003171     -0.002274
     -2.85411     -2.49416     -3.04177         0.000184     -0.000845     -0.001929
     -1.73821     -3.05337     -5.97592         0.002464      0.005888      0.001545
      0.92494     -4.69864     -2.90703         0.000943     -0.001555      0.000361
 -----------------------------------------------------------------------------------
    total drift:                               -0.003068      0.001857     -0.000666
```

The levels, in eV, are:

```
on the mesh  k = -0.3333 0.3333 0.5000  highest filled 2.2326  lowest empty 4.8419
on the mesh  k = 0.0000 0.0000 0.0000  highest filled 2.1388  lowest empty 3.6306
```

The gap is 3.6306 − 2.2326 = 1.3980 eV.

Step 6:

```
point 1
DAV:  10    -0.296510652055E+03    0.53343E-06   -0.20910E-06  2464   0.181E-02
   1 F= -.29651065E+03 E0= -.29651065E+03  d E =-.801450E-68
  in kB      -7.52922    -6.30224    -4.21127     0.44303    -1.41681   -31.45277
  largest force 665.2 meV/Å
point 2
DAV:  12    -0.296598524048E+03   -0.19209E-08   -0.20978E-06  2496   0.209E-02
   1 F= -.29659852E+03 E0= -.29659852E+03  d E =-.131196E-13
  in kB      -7.04936    -7.03035    -5.83997    -0.07935     0.36332   -12.23606
  largest force 91.5 meV/Å
point 3
DAV:  10    -0.296603336447E+03    0.67834E-06   -0.87688E-06  3696   0.337E-02
   1 F= -.29660334E+03 E0= -.29660334E+03  d E =-.306675E-18
  in kB      -5.63015    -6.28809    -6.08775    -0.00664    -0.42182   -11.35604
  largest force 58.2 meV/Å
point 4
DAV:  10    -0.296606325057E+03   -0.10942E-05   -0.37231E-06  2616   0.247E-02
   1 F= -.29660633E+03 E0= -.29660633E+03  d E =-.225176E-15
  in kB      -7.20083    -7.30397    -7.28282     0.23439    -0.41045   -10.70158
  largest force 107.0 meV/Å
point 5
DAV:   9    -0.296607281466E+03    0.13380E-05   -0.66877E-06  3224   0.262E-02
   1 F= -.29660728E+03 E0= -.29660728E+03  d E =-.326148E-16
  in kB      -7.32366    -7.36380    -7.04387    -0.09296    -0.16600   -10.65615
  largest force 80.1 meV/Å
point 6
DAV:   9    -0.296607404172E+03    0.10838E-05   -0.41617E-06  2784   0.243E-02
   1 F= -.29660740E+03 E0= -.29660740E+03  d E =-.458718E-18
  in kB      -6.47189    -6.87099    -6.23680    -0.46506     0.02582   -10.79476
  largest force 22.7 meV/Å
point 7
DAV:  10    -0.296608191073E+03    0.13442E-06   -0.20053E-06  2128   0.201E-02
   1 F= -.29660819E+03 E0= -.29660819E+03  d E =-.881161E-20
  in kB      -6.26530    -6.81596    -6.24882    -0.24298     0.06306   -10.24415
  largest force 44.0 meV/Å
point 8
DAV:   9    -0.296608089852E+03   -0.25464E-06   -0.56592E-06  3064   0.185E-02
   1 F= -.29660809E+03 E0= -.29660809E+03  d E =-.493154E-22
  in kB      -6.56140    -6.85927    -6.41248    -0.09228     0.01244   -10.07934
  largest force 45.2 meV/Å
point 9
DAV:   9    -0.296608449145E+03    0.54300E-07   -0.72812E-06  3736   0.206E-02
   1 F= -.29660845E+03 E0= -.29660845E+03  d E =-.914453E-22
  in kB      -6.59510    -6.78194    -6.32238    -0.20151    -0.04263   -10.01621
  largest force 17.5 meV/Å
```

The last point's cell, positions and forces are:

```
  volume of cell :      373.01
      direct lattice vectors                 reciprocal lattice vectors
     2.595866690 -6.115365658  0.051705659     0.007982519 -0.160402591 -0.031757653
    -6.591014979 -0.329345923  0.006771193    -0.148567576 -0.063024291  0.004739093
    -1.030129019  1.745808796 -9.076718497    -0.000065358 -0.000960752 -0.110349347

 POSITION                                       TOTAL-FORCE (eV/Angst)
 -----------------------------------------------------------------------------------
     -5.11184     -4.18865     -5.71148         0.005500     -0.010522      0.005540
     -2.51060     -5.64524     -3.09237        -0.007829      0.004225      0.001749
     -2.47695      0.16360     -5.81659         0.008156     -0.004472     -0.002138
      0.11678     -1.28889     -3.19297        -0.005574      0.011382     -0.006037
      0.77695     -4.90294     -5.07454         0.004513      0.006450     -0.006898
     -5.76817     -0.57843     -3.83195        -0.006516     -0.013742     -0.000943
     -0.45511     -2.18359     -4.12263         0.002885     -0.002926      0.002646
     -2.98037     -0.80644     -4.92177        -0.002794     -0.003389      0.003194
     -2.00934     -4.67732     -3.99087         0.008687      0.007476     -0.011016
     -4.54352     -3.29411     -4.77935        -0.003646      0.001223     -0.001994
     -2.52972     -3.02899     -8.12302         0.002863     -0.001882      0.001444
      1.11792     -4.95536     -0.43939        -0.000933      0.001567      0.001055
     -3.35462     -4.95861     -2.17656        -0.010772      0.007822      0.005655
      0.62636     -3.09301     -6.59109         0.003954     -0.001745      0.002663
     -5.62258     -2.38497     -2.31241        -0.003675     -0.000833     -0.001053
     -1.62777     -0.52261     -6.73101        -0.007580      0.000266      0.002775
     -4.04229     -4.65348     -6.52588        -0.011886      0.005891     -0.001039
     -3.98785     -0.00043     -2.37795         0.012023     -0.009451      0.008509
     -3.59372      0.63300     -6.58661         0.000990      0.002832     -0.000715
     -0.95020     -0.81828     -2.37865         0.009170     -0.004331     -0.000933
     -6.08152     -0.50764     -8.46556        -0.000469      0.000249     -0.000340
     -2.44115     -2.47705     -0.79824        -0.002266      0.001834     -0.002791
     -4.61928     -2.31865     -8.56805        -0.006665     -0.001574     -0.008296
     -0.34949     -3.15167     -0.31297         0.004623      0.003282      0.009109
     -4.27480      1.18639     -9.02606        -0.002621     -0.002248     -0.001152
     -0.99939      1.36169     -9.02553         0.002062      0.001471      0.000651
     -5.64260     -0.85890     -6.13659        -0.001298      0.006194      0.009021
     -3.05539     -2.39715     -2.99747         0.004041      0.000583      0.002506
     -1.93809     -3.08625     -5.91433        -0.004979      0.002711     -0.003313
      0.65253     -4.61327     -2.76636         0.010037     -0.008341     -0.007861
 -----------------------------------------------------------------------------------
    total drift:                               -0.005400      0.002928     -0.003804
```

The levels, in eV, are:

```
on the mesh  k = 0.3333 0.3333 0.0000  highest filled 2.2252  lowest empty 5.0590
on the mesh  k = 0.0000 0.0000 0.0000  highest filled 2.1155  lowest empty 3.5704
```

The gap is 3.5704 − 2.2252 = 1.3452 eV.

Step 7:

```
point 1
DAV:  10    -0.296410374754E+03    0.96614E-06   -0.19227E-06  2416   0.179E-02
   1 F= -.29641037E+03 E0= -.29641037E+03  d E =-.732387E-64
  in kB      -8.23036    -6.52518    -5.00772     0.63277    -1.40168   -32.67243
  largest force 643.3 meV/Å
point 2
DAV:  12    -0.296507200820E+03   -0.72530E-06   -0.42298E-06  2744   0.252E-02
   1 F= -.29650720E+03 E0= -.29650720E+03  d E =-.239998E-21
  in kB      -7.84301    -7.44834    -6.56958    -0.30272     0.14119   -11.72725
  largest force 106.7 meV/Å
point 3
DAV:  11    -0.296519256957E+03    0.71668E-06   -0.73018E-06  3400   0.287E-02
   1 F= -.29651926E+03 E0= -.29651926E+03  d E =-.626385E-12
  in kB      -6.19390    -6.33956    -6.05721     0.25948    -0.96048    -9.47671
  largest force 85.5 meV/Å
point 4
DAV:  11    -0.296532531065E+03   -0.12861E-05   -0.68632E-06  3080   0.229E-02
   1 F= -.29653253E+03 E0= -.29653253E+03  d E =-.204892E-14
  in kB      -9.14775    -8.79294    -8.97706     1.16121    -1.48938    -7.27777
  largest force 232.7 meV/Å
point 5
DAV:  12    -0.296547461510E+03   -0.92136E-06   -0.95717E-06  3576   0.259E-02
   1 F= -.29654746E+03 E0= -.29654746E+03  d E =-.148324E-15
  in kB     -10.81085   -10.23726   -10.20968     0.76817    -0.95582    -5.44961
  largest force 253.5 meV/Å
point 6
DAV:  12    -0.296563194480E+03   -0.19424E-06   -0.10856E-05  3552   0.271E-02
   1 F= -.29656319E+03 E0= -.29656319E+03  d E =-.287198E-17
  in kB      -8.57590    -8.42019    -8.50938    -0.43570     0.07369    -4.39528
  largest force 245.5 meV/Å
point 7
DAV:  12    -0.296558174179E+03   -0.14343E-06   -0.27242E-06  2272   0.209E-02
   1 F= -.29655817E+03 E0= -.29655817E+03  d E =-.284530E-27
  in kB      -6.63603    -6.31428    -6.69329    -0.81016     0.85483    -3.45275
  largest force 499.6 meV/Å
point 8
DAV:  12    -0.296573831448E+03    0.52807E-06   -0.19030E-06  2128   0.183E-02
   1 F= -.29657383E+03 E0= -.29657383E+03  d E =-.146163E-35
  in kB      -5.40469    -6.40972    -5.05645    -1.27632    -0.14777    -3.42094
  largest force 173.7 meV/Å
point 9
DAV:  10    -0.296580444550E+03   -0.11818E-06   -0.98805E-06  3912   0.291E-02
   1 F= -.29658044E+03 E0= -.29658044E+03  d E =-.260507E-30
  in kB      -8.77068    -8.56921    -7.77453     0.45077    -0.34601    -2.13892
  largest force 159.2 meV/Å
point 10
DAV:  11    -0.296587180129E+03   -0.26193E-07   -0.14372E-05  4048   0.343E-02
   1 F= -.29658718E+03 E0= -.29658718E+03  d E =-.505648E-38
  in kB      -6.42307    -6.61464    -5.27984    -0.03870     0.25907    -1.55444
  largest force 87.2 meV/Å
point 11
DAV:  12    -0.296586216636E+03   -0.43222E-06   -0.90216E-06  3480   0.260E-02
   1 F= -.29658622E+03 E0= -.29658622E+03  d E =-.993559E-44
  in kB      -4.18882    -4.06253    -3.81854    -0.66111     1.07951    -0.73050
  largest force 159.0 meV/Å
point 12
DAV:  12    -0.296590778183E+03    0.13945E-05   -0.53486E-06  2888   0.312E-02
   1 F= -.29659078E+03 E0= -.29659078E+03  d E =-.116880E-39
  in kB      -5.05992    -5.53824    -5.78878    -0.88729     0.37498    -1.51610
  largest force 103.9 meV/Å
point 13
DAV:  11    -0.296594134987E+03   -0.12106E-05   -0.66509E-06  3432   0.184E-02
   1 F= -.29659413E+03 E0= -.29659413E+03  d E =-.276613E-34
  in kB      -7.86855    -7.53841    -7.43079    -0.14948    -0.15368    -0.71275
  largest force 70.1 meV/Å
point 14
DAV:  12    -0.296597831154E+03   -0.17201E-06   -0.23274E-06  2400   0.191E-02
   1 F= -.29659783E+03 E0= -.29659783E+03  d E =-.267144E-41
  in kB      -5.50642    -6.60613    -4.89799    -0.21027     0.14553    -0.24230
  largest force 87.3 meV/Å
point 15
DAV:  12    -0.296606625333E+03   -0.33525E-06   -0.36594E-06  2464   0.240E-02
   1 F= -.29660663E+03 E0= -.29660663E+03  d E =-.375666E-49
  in kB      -3.72600    -5.23843    -3.35782     0.11179     0.89806     0.65466
  largest force 168.4 meV/Å
point 16
DAV:  13    -0.296623477274E+03   -0.10177E-05   -0.80409E-07  2080   0.797E-03
   1 F= -.29662348E+03 E0= -.29662348E+03  d E =-.127474E-59
  in kB      -2.20364    -4.63233    -2.21981     0.32149     1.19878     2.22007
  largest force 259.2 meV/Å
point 17
DAV:  12    -0.296635634998E+03   -0.90171E-06   -0.18353E-06  2384   0.137E-02
   1 F= -.29663563E+03 E0= -.29663563E+03  d E =-.486704E-68
  in kB      -3.73717    -5.92599    -4.30285    -0.31450     0.92324     1.57921
  largest force 270.5 meV/Å
point 18
DAV:  12    -0.296622815882E+03    0.92707E-06   -0.42567E-06  2968   0.274E-02
   1 F= -.29662282E+03 E0= -.29662282E+03  d E =-.370585E-71
  in kB      -9.35534    -8.65209   -10.24216    -1.45767    -1.77002     2.54978
  largest force 252.1 meV/Å
point 19
DAV:  12    -0.296635634637E+03    0.12747E-06   -0.68552E-06  2992   0.251E-02
   1 F= -.29663563E+03 E0= -.29663563E+03  d E =-.153417E-65
  in kB      -3.66189    -5.82162    -4.17793    -0.30951     0.90784     1.58204
  largest force 269.5 meV/Å
```

The last point's cell, positions and forces are:

```
  volume of cell :      360.02
      direct lattice vectors                 reciprocal lattice vectors
     2.448881197 -6.016710877  0.486952357     0.010514997 -0.165449908 -0.043565330
    -6.429425542 -0.416522750  0.030029827    -0.151542639 -0.061170194  0.006297425
    -1.334525376  2.353014901 -9.258248000     0.000061513 -0.008900513 -0.110282759

 POSITION                                       TOTAL-FORCE (eV/Angst)
 -----------------------------------------------------------------------------------
     -5.17376     -4.00473     -5.35216        -0.024625     -0.064638      0.083213
     -3.00697     -5.16873     -2.69812         0.096513     -0.028351     -0.082428
     -2.49769      0.30729     -5.83387        -0.081387      0.015318     -0.017555
     -0.36313     -0.83072     -3.16126         0.106925     -0.050817     -0.031566
      0.43233     -4.54288     -4.73755         0.120963      0.202151     -0.031498
     -6.00603     -0.29357     -3.80871         0.035247     -0.011591     -0.177345
     -0.83325     -1.84255     -4.01923         0.001831     -0.022105     -0.050098
     -3.14742     -0.55403     -4.93321        -0.064156     -0.049466      0.138844
     -2.29833     -4.37316     -3.63147        -0.034290     -0.033573     -0.000231
     -4.70115     -3.01603     -4.46692        -0.009860     -0.112274     -0.126136
     -2.83389     -2.77107     -7.95280        -0.039405      0.036951      0.089314
      1.17983     -4.77536      0.26177         0.008525     -0.012670     -0.006057
     -3.96757     -4.33896     -2.07201        -0.126932      0.036467      0.048951
      0.52802     -2.86878     -6.41237         0.098825     -0.135396      0.153110
      0.41317     -1.49675     -2.14355         0.078644     -0.004445      0.094591
     -1.49321     -0.47081     -6.48973         0.202390     -0.113071     -0.027903
     -4.03716     -4.58484     -5.99271        -0.194646      0.185012      0.022556
     -2.05986     -5.53753     -1.66870         0.034417      0.008382      0.027555
     -3.46391      0.58629     -6.87429        -0.133466      0.116283     -0.087829
     -1.49139     -0.26296     -2.52271        -0.154748      0.103294      0.050871
     -5.88140      0.16168     -8.86801        -0.047776      0.050233     -0.048802
     -1.90880     -2.67197     -1.21666         0.032886     -0.046442      0.048890
     -4.50162     -1.53871     -8.73188         0.151582     -0.068679      0.056145
     -1.59823     -0.68475     -8.92490        -0.117252      0.035589     -0.083704
     -2.58191     -0.72583     -0.12227         0.019596     -0.011182      0.029747
     -7.43924      1.70217     -9.05498         0.054404     -0.035766     -0.047540
     -5.44430     -0.83017     -6.08480        -0.009141      0.001593      0.001910
     -3.52914     -1.84688     -2.69104         0.020600      0.017458      0.106539
     -2.00576     -3.04575     -5.78200        -0.068416      0.012285     -0.106664
     -0.06419     -3.99146     -2.38131         0.042752     -0.020548     -0.026878
 -----------------------------------------------------------------------------------
    total drift:                                0.004597      0.007272      0.004375
```

The levels, in eV, are:

```
on the mesh  k = 0.0000 0.0000 0.0000  highest filled 2.3950  lowest empty 3.6740
```

The gap is 3.6740 − 2.3950 = 1.2790 eV.

The table follows the longest of each kind of bond that the unstrained crystal has, which are the contacts within 1.2 times an atom's nearest distance and under 1 Å longer than the sum of the covalent radii, or else under 1.1 times that sum, counting only a cation's distances to anions. Together, the steps are:

| strain (%) | stress (GPa) | energy (meV/atom) | volume (Å³/atom) | space group | gap on the mesh (eV) | longest Ag–F (Å) | longest Ag–O (Å) | longest B–F (Å) | longest B–O (Å) |
| --- | --- | --- | --- | --- | --- | --- | --- | --- | --- |
| 0.00 | 0.008 | 0.00 | 12.228 | P1 | 1.379 | 2.727 | 2.267 | 1.434 | 1.422 |
| 3.99 | 0.318 | 0.53 | 12.244 | P1 | 1.387 | 2.869 | 2.267 | 1.431 | 1.424 |
| 7.90 | 0.416 | 1.75 | 12.329 | P1 | 1.424 | 3.171 | 2.262 | 1.432 | 1.426 |
| 11.87 | 0.481 | 3.15 | 12.419 | P1 | 1.476 | 3.458 | 2.265 | 1.432 | 1.425 |
| 15.86 | 0.727 | 5.04 | 12.449 | P1 | 1.442 | 3.615 | 2.274 | 1.433 | 1.424 |
| 19.87 | 0.932 | 7.63 | 12.455 | P1 | 1.398 | 3.769 | 2.299 | 1.436 | 1.421 |
| 23.90 | 1.002 | 10.71 | 12.434 | P1 | 1.345 | 3.971 | 2.330 | 1.441 | 1.418 |
| 27.14 | -0.158 | 9.80 | 12.001 | P1 | 1.279 | 4.604 | 2.470 | 1.452 | 1.416 |

At step 7 the atoms were still moving when the relaxation stopped, with a force of 269 meV/Å, so that row is no relaxed state. In the relaxed steps the other five stresses stay within 0.022 GPa of the unstrained cell's. The first step's rise in stress over its strain is 7.8 GPa, where the elastic tensor, calculated separately, gives 8.9 for a very small one. The work of a step is the mean of stress times volume at its two ends, times its logarithmic strain, summed over the components. Up to step 6 that comes to 10.8 meV per atom, against a rise in energy of 10.7.

The stress was at its highest in the last relaxed step, and the next step did not settle, so that stress, 1.00 GPa at a strain of 23.9%, is only a lower bound on this path's strength. By the last relaxed step a new bond has formed, Ag–F, from 2.90 Å at rest to 2.64, so the structure is rearranging and not only stretching. A contact that was no bond at rest counts as a new one once it comes from beyond 1.25 to within 1.15 times its atom's nearest distance at rest, or from beyond 1.5 to within 1.2, if it is then under 1 Å longer than the sum of the covalent radii.

### All the loads

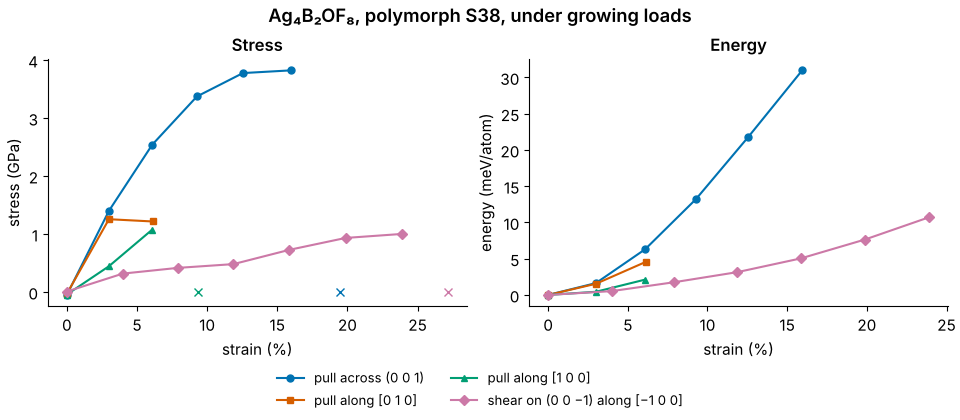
The stress (left) and the energy (right) of polymorph S38 along each load, with the other strains and the atoms relaxed at every step. A curve's peak, which lies near its highest point, is its ideal strength. A curve that ends without a peak gives only a lower bound on its strength. A cross at zero stress marks the strain of a further step, which isn't drawn since its atoms didn't settle.

In the pull across (0 0 1), the atoms were still moving when the last step stopped, with a force of 176 meV/Å. By then one Ag–O contact had come from 3.12 Å at rest to a bond's 2.32, so the structure may have been changing into another. In the pull along [0 1 0], step 2 stopped short of the limits, with a force of 13 meV/Å. In the pull along [1 0 0], the atoms were still moving when the last step stopped, with a force of 89 meV/Å. By then one Ag–F contact had come from 2.90 Å at rest to a bond's 2.53, so the structure may have been changing into another. In the shear on (0 0 −1) along [−1 0 0], the atoms were still moving when the last step stopped, with a force of 269 meV/Å. By then the volume had changed by -3.5% in that step and one Ag–F contact had come from 3.47 Å at rest to a bond's 2.45, so the structure may have been changing into another. These strengths are for a perfect crystal at 0 K, with its symmetry kept, and along these loads alone. The weakest direction may be another, and vibrations and flaws would lower them all. Their ranges come from the steps' size alone, and leave out the k-mesh and the functional's error.

## Vibrations at the zone centre, in DFT: polymorph S38 of Ag4B2OF8

### The relaxed cell

Frequencies are curvatures of the energy at its minimum, and a low one moves a lot with a small error in the structure. So the cell and the atoms were relaxed again with the settings that give the forces: r²SCAN+rVV10 in our DFT code, with projector-augmented waves up to 500 eV and a mesh of 5×5×3 k-points through Γ. All the runs here are without spin polarisation or spin–orbit coupling. Our DFT code's steps follow, between which the energy can also shift slightly as the basis follows the cell. The aim was forces under 0.004 eV/Å and stresses under 0.01 GPa.

| Step | Energy above the lowest (meV/atom) | Largest force component (eV/Å) | Pressure (GPa) |
| --- | --- | --- | --- |
| 1 | 0.054 | 0.0577 | -0.146 |
| 2 | 0.023 | 0.0166 | -0.042 |
| 3 | 0.010 | 0.0081 | -0.004 |
| 4 | 0.004 | 0.0137 | 0.011 |
| 5 | 0.000 | 0.0064 | 0.000 |
| 6 | 0.000 | 0.0019 | -0.002 |

The volume went from 12.241 to 12.222 Å³ per atom. The total energy at rest is -2517.9810 eV per atom, which compares only with runs of the same build and settings. The space group is P-1 and the point group -1. The gap on this mesh is 1.38 eV. The primitive cell that it returned, averaged over that symmetry, has these vectors, as rows in Å. They fix the Cartesian axes x, y and z of every tensor below:

```
 6.6840  -0.0111  -0.0082
-2.9528   5.9801   0.0092
-1.1024  -1.5872   9.1808
```

| Atom | Fractional coordinates in the primitive cell |
| --- | --- |
| B1 | 0.99447 0.20920 0.34135 |
| B2 | 0.31181 0.01550 0.65122 |
| B3 | 0.64472 0.86253 0.36031 |
| B4 | 0.96206 0.66884 0.67018 |
| O1 | 0.85035 0.06004 0.42412 |
| O2 | 0.10618 0.81799 0.58741 |
| F1 | 0.80994 0.45913 0.58132 |
| F2 | 0.58754 0.70422 0.45657 |
| F3 | 0.36899 0.17382 0.55496 |
| F4 | 0.14659 0.41890 0.43021 |
| F5 | 0.43458 0.23623 0.09135 |
| F6 | 0.89576 0.19706 0.90852 |
| F7 | 0.29091 0.12560 0.78344 |
| F8 | 0.87147 0.25521 0.22519 |
| F9 | 0.08506 0.62283 0.78634 |
| F10 | 0.66562 0.75244 0.22809 |
| F11 | 0.12755 0.12192 0.27603 |
| F12 | 0.49385 0.96469 0.68674 |
| F13 | 0.46268 0.91334 0.32479 |
| F14 | 0.82898 0.75611 0.73550 |
| F15 | 0.06077 0.68097 0.10301 |
| F16 | 0.52195 0.64180 0.92019 |
| Ag1 | 0.24624 0.46075 0.07347 |
| Ag2 | 0.71029 0.41728 0.93806 |
| Ag3 | 0.47826 0.93902 0.00577 |
| Ag4 | 0.97826 0.93902 0.00577 |
| Ag5 | 0.03503 0.71854 0.34181 |
| Ag6 | 0.38739 0.53833 0.67257 |
| Ag7 | 0.56914 0.33970 0.33896 |
| Ag8 | 0.92150 0.15950 0.66972 |

### Displaced cells and force constants

Each atom that symmetry doesn't relate to an earlier one was moved by 0.015 Å, in as many directions as its site's symmetry needs, and in both senses unless symmetry turns one into the other. That takes 90 cells, where there would be 180 without symmetry. Our DFT code returned these energies in eV (at zero smearing) and forces along x, y and z in eV/Å, with the shifts in Å:

```
at rest; energy -75539.428808
B1 0.00110 0.00179 0.00123
B2 0.00088 -0.00089 -0.00028
B3 -0.00088 0.00089 0.00028
B4 -0.00110 -0.00179 -0.00123
O1 -0.00058 -0.00028 0.00036
O2 0.00058 0.00028 -0.00036
F1 0.00005 0.00056 0.00090
F2 0.00005 -0.00066 0.00000
F3 -0.00005 0.00066 0.00000
F4 -0.00005 -0.00056 -0.00090
F5 0.00015 -0.00014 -0.00012
F6 0.00038 0.00045 -0.00034
F7 0.00067 0.00112 0.00049
F8 0.00018 -0.00001 0.00001
F9 -0.00018 0.00001 -0.00001
F10 -0.00067 -0.00112 -0.00049
F11 -0.00031 -0.00040 -0.00060
F12 -0.00137 0.00075 0.00011
F13 0.00137 -0.00075 -0.00011
F14 0.00031 0.00040 0.00060
F15 -0.00038 -0.00045 0.00034
F16 -0.00015 0.00014 0.00012
Ag1 -0.00031 0.00078 0.00015
Ag2 0.00031 -0.00078 -0.00015
Ag3 0.00000 0.00000 0.00000
Ag4 0.00000 0.00000 0.00000
Ag5 0.00018 0.00007 -0.00003
Ag6 0.00028 -0.00072 -0.00103
Ag7 -0.00028 0.00072 0.00103
Ag8 -0.00018 -0.00007 0.00003

B1 moved by 0.01500 -0.00002 -0.00002; energy -75539.425211
B1 -0.48308 -0.04910 0.03666
B2 0.00151 -0.00730 0.00545
B3 0.02772 0.04459 0.00645
B4 -0.00436 -0.00565 -0.00306
O1 0.10131 0.06739 -0.04113
O2 0.00455 0.00163 -0.00247
F1 -0.00009 0.00409 0.00257
F2 -0.00539 -0.01362 0.00234
F3 -0.00177 0.00398 -0.00605
F4 0.06736 0.02748 0.01949
F5 -0.00781 -0.00096 0.00242
F6 0.00334 -0.00077 -0.00027
F7 0.00186 0.00145 -0.00041
F8 0.10143 -0.01893 0.05607
F9 0.00049 0.00082 0.00078
F10 0.00132 -0.00821 -0.00896
F11 0.17705 -0.03858 -0.05371
F12 -0.00401 0.00135 -0.00051
F13 -0.00882 -0.00418 -0.00134
F14 0.00068 -0.00012 0.00187
F15 -0.00280 0.00677 0.00107
F16 0.00046 -0.00096 0.00033
Ag1 -0.00301 0.00380 -0.00295
Ag2 0.00154 -0.00214 0.00095
Ag3 0.00388 0.00198 0.00353
Ag4 -0.00309 -0.00259 -0.01343
Ag5 0.00109 -0.01699 0.00093
Ag6 0.00186 0.00189 0.00347
Ag7 0.02851 0.00394 0.00142
Ag8 -0.00172 -0.00106 -0.01149

B1 moved by -0.01500 0.00002 0.00002; energy -75539.425248
B1 0.47143 0.06193 -0.01777
B2 0.00027 0.00542 -0.00591
B3 -0.02940 -0.04336 -0.00570
B4 0.00218 0.00211 0.00066
O1 -0.10315 -0.07142 0.04396
O2 -0.00338 -0.00104 0.00174
F1 0.00016 -0.00300 -0.00081
F2 0.00548 0.01208 -0.00235
F3 0.00167 -0.00262 0.00592
F4 -0.06799 -0.02942 -0.02202
F5 0.00811 0.00070 -0.00259
F6 -0.00259 0.00167 -0.00045
F7 -0.00050 0.00078 0.00138
F8 -0.10560 0.02180 -0.06345
F9 -0.00087 -0.00078 -0.00080
F10 -0.00266 0.00598 0.00800
F11 -0.15811 0.03061 0.04198
F12 0.00124 0.00017 0.00072
F13 0.01156 0.00277 0.00112
F14 -0.00004 0.00090 -0.00067
F15 0.00206 -0.00766 -0.00036
F16 -0.00076 0.00123 -0.00009
Ag1 0.00233 -0.00228 0.00327
Ag2 -0.00090 0.00058 -0.00123
Ag3 -0.00385 -0.00197 -0.00352
Ag4 0.00307 0.00260 0.01345
Ag5 -0.00067 0.01702 -0.00100
Ag6 -0.00137 -0.00331 -0.00560
Ag7 -0.02909 -0.00243 0.00060
Ag8 0.00139 0.00094 0.01152

B1 moved by -0.00664 0.01345 0.00002; energy -75539.425136
B1 0.15875 -0.46906 0.00935
B2 0.00018 0.00346 -0.00320
B3 0.02498 0.04389 0.00554
B4 -0.00314 0.00277 0.00074
O1 0.01746 0.12599 -0.04004
O2 0.00273 -0.00578 -0.00048
F1 0.00072 0.00133 -0.00138
F2 -0.00279 -0.01131 0.00374
F3 0.00005 0.00214 0.00402
F4 -0.00093 0.14088 0.05806
F5 0.00623 0.00112 -0.00244
F6 -0.00108 0.00256 0.00028
F7 0.00094 0.00101 0.00118
F8 -0.07003 0.08055 -0.06282
F9 0.00086 -0.00050 -0.00013
F10 -0.00307 -0.00848 -0.00587
F11 -0.09935 0.07963 0.03333
F12 -0.00175 -0.00163 0.00082
F13 -0.01018 -0.00438 -0.00643
F14 0.00076 -0.00148 0.00039
F15 0.00256 -0.00737 0.00148
F16 -0.00108 0.00061 0.00010
Ag1 0.00508 0.00133 -0.00113
Ag2 -0.00083 0.00030 -0.00148
Ag3 -0.00272 -0.00220 -0.00181
Ag4 0.00126 0.00151 0.01068
Ag5 -0.01470 0.03220 -0.00312
Ag6 0.00630 0.00016 0.00939
Ag7 -0.01702 -0.00456 0.00110
Ag8 -0.00019 -0.00470 -0.00990

B1 moved by 0.00664 -0.01345 -0.00002; energy -75539.425110
B1 -0.16244 0.46804 -0.00514
B2 0.00166 -0.00517 0.00273
B3 -0.02727 -0.04226 -0.00468
B4 0.00090 -0.00640 -0.00310
O1 -0.02172 -0.12926 0.04364
O2 -0.00158 0.00634 -0.00037
F1 -0.00061 -0.00020 0.00316
F2 0.00292 0.00981 -0.00378
F3 -0.00016 -0.00086 -0.00407
F4 0.00427 -0.13374 -0.05282
F5 -0.00594 -0.00138 0.00219
F6 0.00182 -0.00166 -0.00100
F7 0.00040 0.00119 -0.00021
F8 0.06603 -0.07854 0.05638
F9 -0.00124 0.00056 0.00010
F10 0.00182 0.00625 0.00486
F11 0.10908 -0.08309 -0.03992
F12 -0.00103 0.00312 -0.00061
F13 0.01293 0.00287 0.00619
F14 -0.00011 0.00227 0.00080
F15 -0.00333 0.00646 -0.00066
F16 0.00078 -0.00033 0.00015
Ag1 -0.00572 0.00015 0.00145
Ag2 0.00146 -0.00188 0.00119
Ag3 0.00274 0.00223 0.00184
Ag4 -0.00127 -0.00146 -0.01067
Ag5 0.01513 -0.03200 0.00305
Ag6 -0.00578 -0.00160 -0.01151
Ag7 0.01642 0.00594 0.00091
Ag8 -0.00017 0.00459 0.00990

B1 moved by -0.00176 -0.00254 0.01468; energy -75539.424860
B1 0.09857 0.12633 -0.50484
B2 0.00161 -0.00104 0.00904
B3 -0.02956 -0.03953 -0.04879
B4 -0.00185 -0.00067 0.01001
O1 -0.07542 -0.11708 0.16865
O2 -0.00060 0.00121 -0.00422
F1 0.00263 -0.00313 -0.00088
F2 0.00257 0.01391 0.00136
F3 -0.00241 0.00224 -0.00044
F4 0.01167 0.04194 0.10364
F5 0.00039 0.00099 -0.00348
F6 -0.00014 0.00179 -0.01067
F7 -0.00025 0.00072 -0.00596
F8 0.04379 -0.04084 0.13898
F9 -0.00023 -0.00009 -0.00614
F10 -0.00293 0.00766 0.02137
F11 -0.06531 0.00808 0.08771
F12 -0.00053 0.00089 -0.00350
F13 0.02194 0.00134 0.01367
F14 0.00099 0.00077 -0.00511
F15 -0.00038 0.00049 0.00021
F16 0.00008 -0.00112 -0.00604
Ag1 -0.00648 -0.00690 0.00731
Ag2 0.00179 -0.00202 0.00667
Ag3 0.00172 0.00406 0.00682
Ag4 -0.00121 0.00370 0.01425
Ag5 -0.00081 0.00135 -0.01410
Ag6 0.00378 0.00175 0.01186
Ag7 0.00069 -0.00270 -0.01474
Ag8 -0.00412 -0.00409 0.02734

B1 moved by 0.00176 0.00254 -0.01468; energy -75539.424831
B1 -0.08449 -0.11669 0.51100
B2 0.00017 -0.00078 -0.00965
B3 0.02761 0.04096 0.04946
B4 -0.00032 -0.00288 -0.01252
O1 0.06651 0.10408 -0.16122
O2 0.00173 -0.00061 0.00361
F1 -0.00249 0.00421 0.00274
F2 -0.00245 -0.01537 -0.00137
F3 0.00228 -0.00094 0.00047
F4 -0.01090 -0.03956 -0.10401
F5 -0.00013 -0.00125 0.00313
F6 0.00091 -0.00091 0.00997
F7 0.00156 0.00153 0.00697
F8 -0.05305 0.04587 -0.14981
F9 -0.00012 0.00010 0.00615
F10 0.00159 -0.00978 -0.02227
F11 0.06925 -0.01067 -0.09041
F12 -0.00219 0.00062 0.00374
F13 -0.01902 -0.00275 -0.01386
F14 -0.00038 0.00005 0.00632
F15 -0.00032 -0.00139 0.00039
F16 -0.00039 0.00140 0.00627
Ag1 0.00590 0.00848 -0.00700
Ag2 -0.00117 0.00047 -0.00693
Ag3 -0.00172 -0.00403 -0.00678
Ag4 0.00126 -0.00374 -0.01426
Ag5 0.00120 -0.00127 0.01404
Ag6 -0.00322 -0.00315 -0.01400
Ag7 -0.00126 0.00411 0.01678
Ag8 0.00367 0.00387 -0.02696

B2 moved by 0.01500 -0.00002 -0.00002; energy -75539.425042
B1 0.00177 0.00131 0.00190
B2 -0.50750 -0.03211 -0.03455
B3 0.00689 0.00394 -0.00483
B4 0.02744 0.04110 -0.01944
O1 -0.00571 -0.00152 -0.00005
O2 0.11176 0.07327 0.03405
F1 -0.00712 -0.01216 0.00059
F2 -0.00447 -0.00007 0.00420
F3 0.06064 0.00089 -0.00254
F4 0.00277 -0.00237 0.00068
F5 0.00110 -0.00050 0.00118
F6 -0.00459 -0.00109 -0.00406
F7 0.08423 -0.01000 -0.04434
F8 0.00037 -0.00051 -0.00086
F9 0.00418 -0.00700 0.00968
F10 -0.00278 -0.00098 -0.00003
F11 -0.00071 0.00050 -0.00073
F12 0.21748 -0.03627 0.03668
F13 0.00103 -0.00097 0.00190
F14 -0.01118 -0.00265 0.00494
F15 -0.00005 -0.00131 0.00007
F16 -0.00226 0.00428 -0.00240
Ag1 0.00014 0.00000 0.00042
Ag2 -0.00295 0.00014 0.00185
Ag3 -0.00351 -0.00018 0.00587
Ag4 0.00269 0.00046 -0.00120
Ag5 -0.00259 0.00031 0.01116
Ag6 0.00340 -0.02040 -0.00041
Ag7 0.00071 0.00178 0.00058
Ag8 0.02882 0.00212 -0.00029

B2 moved by -0.01500 0.00002 0.00002; energy -75539.425143
B1 0.00052 0.00236 0.00048
B2 0.48384 0.04610 0.02403
B3 -0.00867 -0.00223 0.00527
B4 -0.02963 -0.04523 0.01694
O1 0.00452 0.00092 0.00089
O2 -0.11259 -0.07835 -0.03744
F1 0.00718 0.01303 0.00126
F2 0.00456 -0.00119 -0.00416
F3 -0.06044 -0.00175 0.00431
F4 -0.00290 0.00124 -0.00249
F5 -0.00079 0.00022 -0.00138
F6 0.00535 0.00200 0.00327
F7 -0.08373 0.01327 0.04892
F8 -0.00001 0.00046 0.00089
F9 -0.00454 0.00703 -0.00976
F10 0.00144 -0.00122 -0.00093
F11 0.00003 -0.00130 -0.00047
F12 -0.19222 0.02965 -0.02908
F13 0.00175 -0.00053 -0.00210
F14 0.01184 0.00351 -0.00379
F15 -0.00070 0.00040 0.00063
F16 0.00196 -0.00398 0.00265
Ag1 -0.00074 0.00154 -0.00013
Ag2 0.00351 -0.00171 -0.00217
Ag3 0.00348 0.00020 -0.00591
Ag4 -0.00267 -0.00045 0.00122
Ag5 0.00298 -0.00017 -0.01118
Ag6 -0.00275 0.01881 -0.00165
Ag7 -0.00133 -0.00038 0.00153
Ag8 -0.02923 -0.00223 0.00034

B2 moved by -0.00664 0.01345 0.00002; energy -75539.424979
B1 -0.00486 0.00350 0.00033
B2 0.18040 -0.47949 0.01570
B3 -0.00158 -0.00390 0.00471
B4 0.02546 0.04161 -0.01460
O1 0.00153 0.00402 -0.00019
O2 0.01716 0.11928 0.02554
F1 -0.00477 -0.01116 -0.00277
F2 0.00099 -0.00189 -0.00325
F3 -0.01983 0.15025 -0.08290
F4 0.00321 -0.00475 -0.00027
F5 -0.00063 0.00012 -0.00201
F6 0.00335 0.00187 0.00268
F7 -0.05158 0.07662 0.05672
F8 0.00069 -0.00060 -0.00001
F9 -0.00100 -0.00777 0.00639
F10 -0.00151 -0.00070 -0.00165
F11 0.00285 0.00052 0.00115
F12 -0.11788 0.08072 -0.02141
F13 0.00082 0.00263 -0.00062
F14 -0.00900 -0.00205 0.00945
F15 -0.00122 -0.00003 0.00076
F16 0.00212 -0.00458 0.00007
Ag1 -0.00166 0.00208 0.00043
Ag2 0.00595 0.00182 0.00165
Ag3 0.00203 -0.00117 -0.00468
Ag4 -0.00214 -0.00183 -0.00014
Ag5 0.00063 -0.00187 0.01201
Ag6 -0.01481 0.03407 0.00313
Ag7 0.00500 0.00778 -0.00541
Ag8 -0.01971 -0.00513 -0.00083

B2 moved by 0.00664 -0.01345 -0.00002; energy -75539.425030
B1 0.00707 0.00004 0.00203
B2 -0.18630 0.47048 -0.01142
B3 -0.00021 0.00567 -0.00419
B4 -0.02823 -0.04531 0.01195
O1 -0.00270 -0.00457 0.00095
O2 -0.01916 -0.12167 -0.02844
F1 0.00484 0.01205 0.00464
F2 -0.00092 0.00057 0.00330
F3 0.02097 -0.13759 0.07253
F4 -0.00329 0.00366 -0.00146
F5 0.00093 -0.00039 0.00181
F6 -0.00259 -0.00096 -0.00340
F7 0.05106 -0.07313 -0.05098
F8 -0.00032 0.00057 0.00004
F9 0.00073 0.00779 -0.00640
F10 0.00017 -0.00153 0.00066
F11 -0.00351 -0.00131 -0.00235
F12 0.12716 -0.08132 0.02468
F13 0.00194 -0.00413 0.00040
F14 0.00965 0.00282 -0.00826
F15 0.00048 -0.00088 -0.00006
F16 -0.00244 0.00486 0.00008
Ag1 0.00105 -0.00056 -0.00014
Ag2 -0.00536 -0.00343 -0.00197
Ag3 -0.00205 0.00122 0.00466
Ag4 0.00217 0.00186 0.00012
Ag5 -0.00029 0.00203 -0.01202
Ag6 0.01542 -0.03541 -0.00513
Ag7 -0.00558 -0.00637 0.00749
Ag8 0.01932 0.00490 0.00089

B2 moved by -0.00176 -0.00254 0.01468; energy -75539.425162
B1 0.00765 0.00109 0.01121
B2 0.04214 0.08574 -0.47746
B3 -0.00718 0.00356 0.00657
B4 -0.00601 -0.01008 -0.04223
O1 -0.00188 -0.00081 -0.00024
O2 0.01502 0.01668 0.10926
F1 0.00185 -0.00078 0.00705
F2 0.00043 0.00054 -0.00018
F3 -0.01699 -0.09495 0.14352
F4 -0.00298 -0.00047 -0.00402
F5 0.00140 -0.00142 -0.01052
F6 0.00024 0.00042 -0.00200
F7 -0.05469 0.02309 0.16628
F8 -0.00121 0.00032 -0.00527
F9 0.00337 -0.00080 0.01271
F10 0.00018 -0.00205 -0.00588
F11 -0.00217 0.00000 -0.00688
F12 0.01586 -0.01590 0.06775
F13 0.00517 -0.00253 -0.00499
F14 -0.00619 0.00230 0.01196
F15 -0.00016 0.00023 -0.00660
F16 0.00018 -0.00107 0.00071
Ag1 -0.00185 0.00187 0.00573
Ag2 0.00726 0.00595 0.00671
Ag3 0.00317 -0.00307 0.01031
Ag4 -0.00189 -0.00283 0.00654
Ag5 0.00340 0.00713 0.01408
Ag6 0.00673 -0.00950 -0.01725
Ag7 -0.00419 -0.00551 0.01499
Ag8 -0.00667 0.00286 -0.01186

B2 moved by 0.00176 0.00254 -0.01468; energy -75539.425188
B1 -0.00550 0.00254 -0.00868
B2 -0.02995 -0.11183 0.46989
B3 0.00555 -0.00185 -0.00590
B4 0.00383 0.00660 0.03931
O1 0.00069 0.00024 0.00086
O2 -0.01347 -0.01485 -0.10860
F1 -0.00179 0.00172 -0.00524
F2 -0.00034 -0.00180 0.00012
F3 0.01682 0.11151 -0.15382
F4 0.00284 -0.00066 0.00212
F5 -0.00107 0.00109 0.01030
F6 0.00048 0.00049 0.00139
F7 0.04698 -0.01365 -0.14838
F8 0.00155 -0.00034 0.00525
F9 -0.00370 0.00082 -0.01259
F10 -0.00153 -0.00018 0.00486
F11 0.00158 -0.00083 0.00568
F12 -0.02026 0.01819 -0.06823
F13 -0.00252 0.00106 0.00478
F14 0.00683 -0.00150 -0.01069
F15 -0.00059 -0.00111 0.00733
F16 -0.00050 0.00140 -0.00037
Ag1 0.00123 -0.00034 -0.00547
Ag2 -0.00662 -0.00749 -0.00704
Ag3 -0.00312 0.00304 -0.01027
Ag4 0.00187 0.00285 -0.00657
Ag5 -0.00308 -0.00713 -0.01423
Ag6 -0.00616 0.00805 0.01515
Ag7 0.00360 0.00699 -0.01288
Ag8 0.00633 -0.00303 0.01192

O1 moved by 0.01500 -0.00002 -0.00002; energy -75539.426445
B1 0.10377 0.07642 -0.04797
B2 -0.00423 -0.00104 -0.00227
B3 0.11022 0.07278 0.03963
B4 0.00289 0.00260 -0.00119
O1 -0.31462 -0.27684 0.02043
O2 0.00261 -0.00267 0.00412
F1 -0.00093 -0.00304 -0.00181
F2 0.00076 0.03694 -0.00449
F3 0.00342 0.00049 0.00081
F4 0.00776 0.04309 -0.00030
F5 0.00195 -0.00005 0.00004
F6 -0.00063 0.00079 -0.00189
F7 0.00184 0.00103 0.00104
F8 -0.01466 -0.00827 0.00811
F9 -0.00088 -0.00068 0.00038
F10 -0.01486 0.00005 0.00261
F11 0.05154 0.02401 -0.05029
F12 0.00169 0.00102 -0.00014
F13 0.06959 0.03119 0.03628
F14 -0.00045 -0.00002 0.00008
F15 0.00135 -0.00103 0.00061
F16 -0.00034 0.00046 0.00049
Ag1 -0.00067 -0.00093 0.00014
Ag2 0.00032 -0.00068 -0.00020
Ag3 -0.00005 0.00044 -0.00161
Ag4 0.00035 0.00091 0.00270
Ag5 -0.00357 0.00140 0.00077
Ag6 -0.00162 -0.00259 -0.00217
Ag7 -0.00486 0.00216 -0.00127
Ag8 0.00233 0.00206 -0.00263

O1 moved by -0.01500 0.00002 0.00002; energy -75539.426453
B1 -0.10070 -0.06802 0.04743
B2 0.00600 -0.00070 0.00164
B3 -0.11416 -0.07792 -0.04222
B4 -0.00506 -0.00615 -0.00129
O1 0.31525 0.27866 -0.01156
O2 -0.00142 0.00316 -0.00473
F1 0.00106 0.00417 0.00366
F2 -0.00033 -0.03853 0.00446
F3 -0.00347 0.00083 -0.00076
F4 -0.00814 -0.04370 -0.00158
F5 -0.00164 -0.00022 -0.00030
F6 0.00135 0.00010 0.00126
F7 -0.00052 0.00121 -0.00003
F8 0.01510 0.00774 -0.00749
F9 0.00054 0.00069 -0.00038
F10 0.01366 -0.00179 -0.00307
F11 -0.05100 -0.02407 0.04760
F12 -0.00441 0.00046 0.00039
F13 -0.06895 -0.03384 -0.03784
F14 0.00106 0.00083 0.00112
F15 -0.00209 0.00011 0.00005
F16 0.00004 -0.00018 -0.00024
Ag1 0.00004 0.00247 0.00015
Ag2 0.00031 -0.00087 -0.00010
Ag3 0.00003 -0.00045 0.00161
Ag4 -0.00034 -0.00090 -0.00268
Ag5 0.00399 -0.00120 -0.00082
Ag6 0.00219 0.00114 0.00010
Ag7 0.00428 -0.00079 0.00336
Ag8 -0.00264 -0.00223 0.00227

O1 moved by -0.00664 0.01345 0.00002; energy -75539.426588
B1 0.02038 0.12983 -0.04548
B2 0.00205 0.00291 0.00062
B3 0.01538 0.11985 0.03038
B4 -0.00168 -0.00920 -0.00126
O1 -0.11069 -0.38478 0.02655
O2 -0.00286 0.00354 -0.00506
F1 -0.00223 0.00703 0.00409
F2 0.02961 0.06097 -0.00767
F3 0.00000 -0.00100 0.00038
F4 0.03391 0.05473 -0.00045
F5 -0.00079 0.00066 -0.00039
F6 0.00114 -0.00041 -0.00188
F7 0.00090 0.00036 0.00024
F8 0.00229 0.02939 -0.05066
F9 -0.00047 0.00191 -0.00018
F10 0.00964 0.02628 0.04355
F11 -0.00172 -0.01769 0.00338
F12 -0.00180 -0.00009 -0.00035
F13 0.00083 -0.01856 -0.00167
F14 -0.00054 0.00191 0.00052
F15 -0.00097 0.00054 0.00089
F16 -0.00008 0.00012 0.00109
Ag1 -0.00289 -0.00126 -0.00009
Ag2 0.00104 -0.00136 0.00001
Ag3 0.00009 0.00122 0.00016
Ag4 0.00008 0.00088 0.00008
Ag5 0.00555 -0.00461 0.00031
Ag6 -0.00213 -0.00297 -0.00222
Ag7 0.00533 -0.00418 0.00095
Ag8 0.00064 0.00399 0.00417

O1 moved by 0.00664 -0.01345 -0.00002; energy -75539.426587
B1 -0.01377 -0.12296 0.04455
B2 -0.00031 -0.00475 -0.00119
B3 -0.02179 -0.12152 -0.03217
B4 -0.00052 0.00562 -0.00126
O1 0.10970 0.38453 -0.01895
O2 0.00414 -0.00300 0.00448
F1 0.00229 -0.00581 -0.00216
F2 -0.03046 -0.06374 0.00789
F3 -0.00012 0.00232 -0.00040
F4 -0.03305 -0.05465 -0.00138
F5 0.00107 -0.00096 0.00015
F6 -0.00041 0.00129 0.00122
F7 0.00042 0.00188 0.00076
F8 -0.00173 -0.02916 0.04960
F9 0.00012 -0.00189 0.00019
F10 -0.01134 -0.02870 -0.04539
F11 0.00056 0.01670 -0.00414
F12 -0.00090 0.00160 0.00058
F13 0.00255 0.01731 0.00173
F14 0.00115 -0.00108 0.00070
F15 0.00024 -0.00142 -0.00019
F16 -0.00022 0.00016 -0.00085
Ag1 0.00227 0.00281 0.00038
Ag2 -0.00041 -0.00019 -0.00030
Ag3 -0.00008 -0.00122 -0.00017
Ag4 -0.00009 -0.00088 -0.00011
Ag5 -0.00523 0.00468 -0.00035
Ag6 0.00270 0.00154 0.00012
Ag7 -0.00584 0.00567 0.00116
Ag8 -0.00094 -0.00419 -0.00448

O1 moved by -0.00176 -0.00254 0.01468; energy -75539.425647
B1 -0.06055 -0.09694 0.16494
B2 0.00123 -0.00241 -0.00080
B3 0.00817 0.00974 0.10832
B4 -0.00386 -0.00235 -0.00558
O1 0.09457 0.15407 -0.39243
O2 0.00519 -0.00283 -0.00187
F1 -0.00394 0.00751 -0.00046
F2 -0.01367 -0.04271 -0.01194
F3 0.00108 0.00136 -0.00211
F4 -0.00361 -0.00884 -0.02018
F5 -0.00078 -0.00017 0.00264
F6 0.00256 0.00133 0.00022
F7 0.00333 0.00096 0.00424
F8 0.00614 -0.05388 0.04982
F9 0.00018 0.00075 0.00374
F10 0.00726 0.04462 0.03092
F11 -0.05037 -0.01851 0.02461
F12 -0.00611 -0.00083 0.00198
F13 0.01641 0.00843 -0.01001
F14 0.00135 -0.00335 0.00448
F15 -0.00036 -0.00103 0.00277
F16 -0.00036 0.00077 0.00549
Ag1 0.00008 0.00162 -0.00391
Ag2 0.00003 -0.00055 -0.00461
Ag3 -0.00057 -0.00095 -0.00464
Ag4 0.00002 -0.00049 -0.00662
Ag5 0.00029 0.00012 0.00647
Ag6 0.00063 -0.00027 -0.00220
Ag7 -0.00072 0.00282 0.00849
Ag8 -0.00362 0.00198 0.04819

O1 moved by 0.00176 0.00254 -0.01468; energy -75539.425608
B1 0.07031 0.11297 -0.16820
B2 0.00054 0.00067 0.00026
B3 -0.01001 -0.00755 -0.10582
B4 0.00165 -0.00125 0.00314
O1 -0.10449 -0.16931 0.39448
O2 -0.00397 0.00336 0.00112
F1 0.00398 -0.00633 0.00222
F2 0.01380 0.04110 0.01166
F3 -0.00117 -0.00007 0.00208
F4 0.00350 0.00790 0.01859
F5 0.00108 -0.00012 -0.00289
F6 -0.00175 -0.00039 -0.00106
F7 -0.00195 0.00126 -0.00322
F8 -0.00618 0.05580 -0.05142
F9 -0.00054 -0.00071 -0.00373
F10 -0.00867 -0.04782 -0.03223
F11 0.05116 0.01812 -0.02622
F12 0.00331 0.00228 -0.00175
F13 -0.01315 -0.00979 0.01018
F14 -0.00072 0.00408 -0.00327
F15 -0.00037 0.00015 -0.00205
F16 0.00006 -0.00048 -0.00523
Ag1 -0.00072 -0.00010 0.00421
Ag2 0.00059 -0.00100 0.00432
Ag3 0.00057 0.00096 0.00462
Ag4 -0.00002 0.00050 0.00664
Ag5 0.00009 -0.00004 -0.00652
Ag6 -0.00010 -0.00120 0.00013
Ag7 0.00014 -0.00138 -0.00645
Ag8 0.00303 -0.00163 -0.04356

F1 moved by 0.01500 -0.00002 -0.00002; energy -75539.428017
B1 0.00098 0.00248 0.00397
B2 -0.00623 -0.00963 -0.00083
B3 0.00195 0.00591 -0.00146
B4 0.06627 0.02836 0.02348
O1 -0.00158 -0.00332 -0.00437
O2 0.00832 0.04146 0.00414
F1 -0.10548 -0.05167 -0.04786
F2 0.00298 -0.00658 0.00251
F3 0.00897 0.01288 -0.00204
F4 0.00444 -0.00135 -0.00424
F5 0.00000 0.00009 -0.00054
F6 0.00014 -0.00096 0.00204
F7 0.00116 0.00274 0.00161
F8 -0.00107 0.00037 -0.00010
F9 0.01235 0.01746 0.04110
F10 -0.00105 -0.00233 -0.00019
F11 0.00074 -0.00037 -0.00090
F12 -0.00060 0.00139 0.00001
F13 0.00120 -0.00042 0.00049
F14 0.00394 -0.03263 -0.02971
F15 -0.00092 -0.00036 0.00108
F16 0.00095 -0.00008 -0.00016
Ag1 -0.00071 0.00083 -0.00059
Ag2 0.00100 -0.00098 0.00002
Ag3 -0.00057 -0.00041 -0.00098
Ag4 0.00024 0.00041 0.00078
Ag5 0.00079 -0.00001 0.00170
Ag6 -0.00444 -0.00044 0.00012
Ag7 0.00088 0.00075 0.00638
Ag8 0.00536 -0.00359 0.00453

F1 moved by -0.01500 0.00002 0.00002; energy -75539.428011
B1 0.00124 0.00112 -0.00149
B2 0.00805 0.00808 0.00025
B3 -0.00374 -0.00416 0.00206
B4 -0.06909 -0.03178 -0.02581
O1 0.00042 0.00273 0.00504
O2 -0.00758 -0.04084 -0.00482
F1 0.10649 0.05266 0.04901
F2 -0.00296 0.00541 -0.00259
F3 -0.00934 -0.01196 0.00204
F4 -0.00438 0.00021 0.00229
F5 0.00031 -0.00037 0.00030
F6 0.00060 0.00185 -0.00273
F7 0.00017 -0.00054 -0.00062
F8 0.00142 -0.00040 0.00008
F9 -0.01293 -0.01719 -0.04050
F10 -0.00027 0.00010 -0.00083
F11 -0.00137 -0.00045 -0.00032
F12 -0.00217 0.00007 0.00022
F13 0.00153 -0.00107 -0.00073
F14 -0.00298 0.03353 0.03103
F15 0.00018 -0.00054 -0.00039
F16 -0.00124 0.00037 0.00040
Ag1 0.00008 0.00072 0.00090
Ag2 -0.00038 -0.00057 -0.00031
Ag3 0.00057 0.00041 0.00100
Ag4 -0.00024 -0.00041 -0.00075
Ag5 -0.00043 0.00013 -0.00178
Ag6 0.00503 -0.00102 -0.00222
Ag7 -0.00135 0.00067 -0.00437
Ag8 -0.00563 0.00323 -0.00435

F1 moved by -0.00664 0.01345 0.00002; energy -75539.427212
B1 0.00430 0.00377 -0.00251
B2 -0.00718 -0.01411 -0.00550
B3 -0.00374 -0.00628 0.00011
B4 -0.00325 0.13896 0.05806
O1 -0.00330 0.00579 0.00907
O2 0.03647 0.05628 0.00754
F1 -0.00255 -0.24011 -0.11250
F2 -0.00232 0.00335 -0.00363
F3 0.00549 0.00833 -0.00196
F4 -0.00269 -0.00194 0.00087
F5 0.00030 -0.00018 0.00055
F6 0.00024 0.00275 -0.00451
F7 0.00080 0.00363 0.00228
F8 -0.00009 -0.00074 0.00125
F9 0.00656 -0.01372 0.00012
F10 -0.00063 0.00044 0.00070
F11 -0.00159 -0.00005 0.00046
F12 0.00365 0.00338 0.00130
F13 0.00187 0.00107 -0.00008
F14 -0.02576 0.04773 0.05546
F15 -0.00002 -0.00112 0.00139
F16 -0.00102 -0.00032 0.00103
Ag1 -0.00019 0.00112 -0.00024
Ag2 -0.00020 0.00025 -0.00056
Ag3 -0.00004 -0.00042 -0.00083
Ag4 0.00009 -0.00117 -0.00320
Ag5 0.00038 0.00121 0.00234
Ag6 0.00214 0.00141 0.00028
Ag7 -0.00313 0.00007 -0.00472
Ag8 -0.00459 0.00061 -0.00258

F1 moved by 0.00664 -0.01345 -0.00002; energy -75539.427229
B1 -0.00217 -0.00030 0.00505
B2 0.00913 0.01240 0.00496
B3 0.00203 0.00818 0.00050
B4 0.00487 -0.13422 -0.05305
O1 0.00224 -0.00653 -0.00866
O2 -0.03453 -0.05508 -0.00806
F1 -0.00154 0.23215 0.10545
F2 0.00234 -0.00465 0.00356
F3 -0.00563 -0.00696 0.00193
F4 0.00262 0.00087 -0.00271
F5 0.00000 -0.00010 -0.00081
F6 0.00048 -0.00187 0.00394
F7 0.00053 -0.00142 -0.00131
F8 0.00041 0.00074 -0.00127
F9 -0.00735 0.01342 -0.00084
F10 -0.00070 -0.00272 -0.00173
F11 0.00100 -0.00074 -0.00168
F12 -0.00643 -0.00193 -0.00105
F13 0.00084 -0.00256 -0.00016
F14 0.02578 -0.04585 -0.05251
F15 -0.00072 0.00022 -0.00068
F16 0.00071 0.00060 -0.00079
Ag1 -0.00044 0.00041 0.00053
Ag2 0.00083 -0.00181 0.00026
Ag3 0.00005 0.00043 0.00084
Ag4 -0.00010 0.00118 0.00317
Ag5 0.00000 -0.00106 -0.00242
Ag6 -0.00160 -0.00284 -0.00233
Ag7 0.00265 0.00127 0.00690
Ag8 0.00471 -0.00125 0.00296

F1 moved by -0.00176 -0.00254 0.01468; energy -75539.427693
B1 0.00215 -0.00037 -0.00052
B2 0.00360 -0.00074 0.00626
B3 0.00062 0.00265 -0.00197
B4 0.00725 0.03893 0.10269
O1 -0.00252 0.00123 -0.00164
O2 -0.00730 -0.01810 -0.02186
F1 -0.02718 -0.08895 -0.17152
F2 0.00340 -0.00577 -0.00068
F3 0.00020 0.00134 -0.00474
F4 -0.00358 0.00024 -0.00014
F5 0.00018 0.00018 0.00128
F6 0.00010 0.00018 0.00273
F7 0.00122 0.00020 -0.00273
F8 -0.00211 0.00086 0.00204
F9 0.03823 0.02757 0.04765
F10 -0.00028 -0.00204 0.00157
F11 -0.00030 0.00009 0.00096
F12 -0.00357 0.00097 -0.00173
F13 0.00066 0.00075 0.00098
F14 -0.01943 0.04354 0.02429
F15 -0.00071 -0.00101 0.00478
F16 -0.00040 -0.00018 0.00179
Ag1 -0.00075 0.00095 -0.00270
Ag2 0.00145 0.00028 -0.00256
Ag3 -0.00020 -0.00105 -0.00291
Ag4 -0.00043 -0.00043 -0.00428
Ag5 0.00054 0.00081 0.00031
Ag6 -0.00008 0.00030 0.00329
Ag7 0.00444 0.00194 0.01424
Ag8 0.00478 -0.00436 0.00511

F1 moved by 0.00176 0.00254 -0.01468; energy -75539.427673
B1 0.00002 0.00399 0.00294
B2 -0.00170 -0.00089 -0.00669
B3 -0.00243 -0.00090 0.00252
B4 -0.00824 -0.03818 -0.10335
O1 0.00139 -0.00183 0.00242
O2 0.00810 0.01783 0.02122
F1 0.02581 0.08519 0.17157
F2 -0.00337 0.00455 0.00074
F3 -0.00031 -0.00010 0.00481
F4 0.00357 -0.00137 -0.00166
F5 0.00010 -0.00047 -0.00150
F6 0.00065 0.00071 -0.00347
F7 0.00010 0.00201 0.00368
F8 0.00253 -0.00091 -0.00206
F9 -0.03744 -0.02672 -0.04668
F10 -0.00107 -0.00016 -0.00258
F11 -0.00032 -0.00089 -0.00217
F12 0.00079 0.00051 0.00193
F13 0.00209 -0.00228 -0.00122
F14 0.01982 -0.04198 -0.02317
F15 -0.00003 0.00013 -0.00413
F16 0.00012 0.00047 -0.00158
Ag1 0.00012 0.00060 0.00302
Ag2 -0.00083 -0.00183 0.00232
Ag3 0.00019 0.00105 0.00294
Ag4 0.00044 0.00043 0.00432
Ag5 -0.00017 -0.00067 -0.00050
Ag6 0.00063 -0.00173 -0.00536
Ag7 -0.00549 -0.00071 -0.01316
Ag8 -0.00508 0.00416 -0.00515

F2 moved by 0.01500 -0.00002 -0.00002; energy -75539.428149
B1 -0.00429 -0.00397 0.00208
B2 -0.00363 -0.00207 -0.00065
B3 0.05965 0.00722 -0.00806
B4 -0.00282 -0.00252 -0.00398
O1 -0.00029 0.03328 -0.00768
O2 0.00407 0.00207 0.00155
F1 0.00308 -0.00061 0.00458
F2 -0.08779 -0.01012 0.01128
F3 0.00024 0.00081 0.00042
F4 0.00896 0.00996 0.00227
F5 0.00040 -0.00124 -0.00096
F6 0.00030 0.00058 -0.00056
F7 0.00139 0.00132 0.00041
F8 0.00062 0.00083 -0.00101
F9 0.00068 -0.00004 0.00076
F10 -0.00645 0.00954 -0.02591
F11 -0.00008 -0.00008 -0.00061
F12 0.00195 -0.00129 -0.00229
F13 0.02170 -0.04181 0.03348
F14 0.00046 0.00002 0.00349
F15 0.00054 -0.00024 0.00029
F16 -0.00036 0.00026 -0.00058
Ag1 0.00005 0.00061 -0.00001
Ag2 0.00037 -0.00064 0.00015
Ag3 0.00026 0.00016 -0.00028
Ag4 -0.00018 -0.00018 0.00016
Ag5 -0.00311 -0.00024 -0.00103
Ag6 0.00200 0.00014 -0.00311
Ag7 0.00184 -0.00178 -0.00316
Ag8 0.00043 0.00002 -0.00104

F2 moved by -0.01500 0.00002 0.00002; energy -75539.428142
B1 0.00656 0.00773 0.00033
B2 0.00541 0.00025 0.00005
B3 -0.06142 -0.00666 0.00961
B4 0.00062 -0.00105 0.00148
O1 -0.00135 -0.03404 0.00846
O2 -0.00283 -0.00147 -0.00219
F1 -0.00289 0.00165 -0.00269
F2 0.08889 0.01000 -0.01211
F3 -0.00035 0.00050 -0.00043
F4 -0.00935 -0.01145 -0.00416
F5 -0.00010 0.00095 0.00072
F6 0.00045 0.00032 -0.00013
F7 -0.00007 0.00093 0.00060
F8 -0.00026 -0.00089 0.00102
F9 -0.00102 0.00006 -0.00074
F10 0.00468 -0.01183 0.02514
F11 -0.00057 -0.00074 -0.00058
F12 -0.00471 0.00283 0.00259
F13 -0.01903 0.04104 -0.03430
F14 0.00017 0.00079 -0.00222
F15 -0.00128 -0.00065 0.00041
F16 0.00006 0.00002 0.00084
Ag1 -0.00068 0.00093 0.00029
Ag2 0.00026 -0.00091 -0.00045
Ag3 -0.00026 -0.00016 0.00026
Ag4 0.00019 0.00018 -0.00018
Ag5 0.00353 0.00035 0.00098
Ag6 -0.00136 -0.00160 0.00107
Ag7 -0.00247 0.00309 0.00517
Ag8 -0.00080 -0.00015 0.00114

F2 moved by -0.00664 0.01345 0.00002; energy -75539.427013
B1 -0.00795 -0.01185 0.01002
B2 0.00337 -0.00132 0.00081
B3 -0.02559 0.14802 -0.07037
B4 0.00261 0.00143 0.00226
O1 0.03347 0.06434 -0.01691
O2 -0.00109 -0.00223 -0.00084
F1 -0.00653 0.00238 -0.00572
F2 0.02907 -0.25404 0.14073
F3 -0.00005 0.00327 -0.00085
F4 0.00704 0.00788 0.00195
F5 -0.00048 0.00204 0.00250
F6 0.00052 0.00058 -0.00083
F7 0.00062 0.00119 0.00008
F8 -0.00031 0.00334 -0.00258
F9 -0.00119 0.00004 -0.00148
F10 0.00999 -0.01233 -0.01172
F11 0.00451 0.00172 -0.00245
F12 -0.00415 0.00069 0.00210
F13 -0.04041 0.04536 -0.04724
F14 -0.00157 -0.00114 -0.00273
F15 -0.00132 -0.00094 -0.00032
F16 0.00040 -0.00022 -0.00141
Ag1 -0.00059 0.00157 0.00095
Ag2 0.00060 -0.00086 0.00039
Ag3 0.00017 -0.00050 0.00203
Ag4 -0.00012 -0.00007 0.00116
Ag5 0.00231 0.00231 -0.00069
Ag6 -0.00107 -0.00162 -0.00023
Ag7 -0.00194 0.00155 0.00534
Ag8 -0.00034 -0.00061 -0.00395

F2 moved by 0.00664 -0.01345 -0.00002; energy -75539.427082
B1 0.01030 0.01548 -0.00762
B2 -0.00164 -0.00038 -0.00142
B3 0.02526 -0.13483 0.06022
B4 -0.00482 -0.00514 -0.00480
O1 -0.03389 -0.06400 0.01722
O2 0.00228 0.00281 0.00015
F1 0.00687 -0.00132 0.00778
F2 -0.03056 0.24059 -0.12853
F3 -0.00007 -0.00203 0.00090
F4 -0.00716 -0.00891 -0.00374
F5 0.00079 -0.00236 -0.00283
F6 0.00022 0.00032 0.00012
F7 0.00072 0.00104 0.00093
F8 0.00066 -0.00340 0.00261
F9 0.00086 -0.00001 0.00150
F10 -0.01155 0.00964 0.01161
F11 -0.00519 -0.00254 0.00122
F12 0.00142 0.00077 -0.00183
F13 0.04202 -0.04576 0.04545
F14 0.00216 0.00199 0.00394
F15 0.00058 0.00004 0.00100
F16 -0.00071 0.00051 0.00167
Ag1 -0.00004 -0.00005 -0.00066
Ag2 0.00003 -0.00069 -0.00068
Ag3 -0.00019 0.00051 -0.00202
Ag4 0.00014 0.00008 -0.00116
Ag5 -0.00194 -0.00219 0.00063
Ag6 0.00169 0.00014 -0.00186
Ag7 0.00179 -0.00087 -0.00384
Ag8 -0.00002 0.00056 0.00404

F2 moved by -0.00176 -0.00254 0.01468; energy -75539.426740
B1 0.00628 0.01083 0.00186
B2 0.00546 -0.00211 -0.00032
B3 -0.01158 -0.10618 0.14264
B4 -0.00736 -0.00072 -0.00218
O1 -0.01163 -0.03014 -0.00875
O2 0.00097 0.00120 -0.00254
F1 0.00323 -0.00228 0.00053
F2 0.02331 0.19294 -0.24329
F3 0.00030 -0.00064 -0.00173
F4 -0.00525 -0.00742 -0.00770
F5 0.00013 0.00021 0.00258
F6 0.00017 0.00036 0.00284
F7 -0.00019 0.00134 0.00221
F8 -0.00068 -0.00134 -0.00057
F9 0.00052 -0.00036 0.00163
F10 -0.02642 -0.03144 0.07718
F11 -0.00061 -0.00170 -0.00124
F12 -0.00611 0.00495 0.00334
F13 0.03097 -0.03315 0.01474
F14 0.00709 0.00024 0.00871
F15 -0.00020 -0.00023 0.00233
F16 -0.00072 0.00026 0.00537
Ag1 -0.00181 -0.00062 -0.00255
Ag2 0.00053 -0.00076 -0.00291
Ag3 -0.00013 0.00031 -0.00395
Ag4 0.00013 0.00063 -0.00354
Ag5 0.00054 -0.00160 0.00423
Ag6 -0.00077 -0.00093 0.00055
Ag7 -0.00581 0.00997 0.00907
Ag8 -0.00037 -0.00167 0.00144

F2 moved by 0.00176 0.00254 -0.01468; energy -75539.426663
B1 -0.00396 -0.00716 0.00046
B2 -0.00359 0.00036 -0.00019
B3 0.00980 0.12350 -0.15219
B4 0.00506 -0.00283 -0.00016
O1 0.01015 0.02895 0.00989
O2 0.00019 -0.00066 0.00175
F1 -0.00308 0.00334 0.00119
F2 -0.02382 -0.21054 0.25544
F3 -0.00040 0.00192 0.00166
F4 0.00514 0.00628 0.00578
F5 0.00016 -0.00048 -0.00275
F6 0.00057 0.00055 -0.00351
F7 0.00150 0.00089 -0.00122
F8 0.00103 0.00129 0.00064
F9 -0.00086 0.00037 -0.00165
F10 0.02623 0.03057 -0.08151
F11 -0.00003 0.00091 0.00008
F12 0.00322 -0.00333 -0.00304
F13 -0.02861 0.03201 -0.01476
F14 -0.00620 0.00055 -0.00723
F15 -0.00053 -0.00068 -0.00158
F16 0.00040 0.00000 -0.00509
Ag1 0.00119 0.00218 0.00279
Ag2 0.00009 -0.00077 0.00259
Ag3 0.00016 -0.00034 0.00391
Ag4 -0.00016 -0.00065 0.00350
Ag5 -0.00016 0.00174 -0.00428
Ag6 0.00116 -0.00073 -0.00225
Ag7 0.00534 -0.00877 -0.00695
Ag8 0.00000 0.00151 -0.00131

F5 moved by 0.01500 -0.00002 -0.00002; energy -75539.428343
B1 -0.00684 0.00466 0.00099
B2 0.00184 -0.00130 0.00104
B3 -0.00297 0.00240 0.00063
B4 -0.00049 -0.00252 -0.00102
O1 0.00119 -0.00044 -0.00040
O2 0.00040 0.00026 -0.00061
F1 -0.00010 0.00065 0.00094
F2 0.00031 -0.00127 -0.00010
F3 -0.00026 0.00118 -0.00053
F4 0.00104 -0.00098 -0.00110
F5 -0.06204 0.02483 0.01699
F6 0.01304 -0.00073 0.00358
F7 -0.00183 0.00159 0.00022
F8 0.00887 -0.00005 0.00409
F9 -0.00034 -0.00048 -0.00056
F10 -0.00187 -0.00363 -0.00205
F11 0.00818 0.00237 -0.00836
F12 -0.00141 0.00081 -0.00102
F13 0.00229 -0.00245 0.00132
F14 -0.00015 0.00079 0.00105
F15 -0.00399 0.00437 0.00159
F16 -0.01017 0.00219 0.00509
Ag1 0.02065 -0.01381 -0.00291
Ag2 0.01023 0.00987 -0.00997
Ag3 0.02254 -0.03037 -0.01402
Ag4 0.00098 0.00097 -0.00017
Ag5 0.00016 -0.00060 0.00001
Ag6 0.00028 -0.00058 -0.00118
Ag7 0.00089 0.00222 0.00675
Ag8 -0.00044 0.00005 -0.00030

F5 moved by -0.01500 0.00002 0.00002; energy -75539.428335
B1 0.00907 -0.00106 0.00138
B2 -0.00005 -0.00049 -0.00160
B3 0.00125 -0.00061 -0.00008
B4 -0.00172 -0.00105 -0.00141
O1 -0.00240 -0.00015 0.00113
O2 0.00078 0.00030 -0.00011
F1 0.00021 0.00047 0.00087
F2 -0.00019 -0.00008 0.00009
F3 0.00016 0.00014 0.00050
F4 -0.00114 -0.00013 -0.00068
F5 0.06299 -0.02517 -0.01604
F6 -0.01239 0.00161 -0.00438
F7 0.00317 0.00065 0.00081
F8 -0.00841 0.00000 -0.00391
F9 -0.00002 0.00051 0.00055
F10 0.00059 0.00137 0.00110
F11 -0.00892 -0.00329 0.00742
F12 -0.00134 0.00068 0.00123
F13 0.00041 0.00101 -0.00154
F14 0.00078 -0.00001 0.00014
F15 0.00337 -0.00532 -0.00086
F16 0.00988 -0.00189 -0.00490
Ag1 -0.02287 0.01669 0.00317
Ag2 -0.00924 -0.01086 0.00913
Ag3 -0.02181 0.02895 0.01335
Ag4 -0.00115 -0.00115 0.00007
Ag5 0.00022 0.00073 -0.00008
Ag6 0.00028 -0.00085 -0.00086
Ag7 -0.00156 -0.00082 -0.00487
Ag8 0.00007 -0.00019 0.00038

F5 moved by -0.00664 0.01345 0.00002; energy -75539.428243
B1 0.00386 0.00142 0.00240
B2 0.00016 -0.00063 -0.00204
B3 0.00374 -0.00268 -0.00112
B4 -0.00234 -0.00148 -0.00258
O1 -0.00130 0.00064 0.00084
O2 0.00096 0.00041 0.00038
F1 0.00033 0.00058 0.00122
F2 -0.00103 0.00129 0.00054
F3 0.00015 0.00012 0.00030
F4 -0.00074 -0.00093 -0.00122
F5 0.04974 -0.05887 -0.01372
F6 -0.00645 -0.00279 -0.00285
F7 0.00201 -0.00143 0.00215
F8 -0.00479 -0.00159 -0.00326
F9 0.00036 0.00107 0.00186
F10 -0.00045 0.00498 0.00283
F11 -0.00065 -0.00312 0.00004
F12 -0.00150 0.00064 0.00155
F13 -0.00103 0.00170 -0.00299
F14 0.00115 0.00063 0.00073
F15 0.00576 0.00261 -0.00189
F16 0.00613 0.00227 -0.00740
Ag1 -0.02331 0.01549 0.00246
Ag2 0.00153 -0.00174 -0.00140
Ag3 -0.03238 0.04257 0.01978
Ag4 -0.00035 -0.00045 -0.00016
Ag5 -0.00066 -0.00047 0.00061
Ag6 0.00080 -0.00102 0.00015
Ag7 0.00036 0.00077 0.00274
Ag8 -0.00006 0.00001 0.00008

F5 moved by 0.00664 -0.01345 -0.00002; energy -75539.428237
B1 -0.00171 0.00220 0.00006
B2 0.00165 -0.00118 0.00149
B3 -0.00551 0.00444 0.00156
B4 0.00016 -0.00210 0.00015
O1 0.00014 -0.00118 -0.00011
O2 0.00021 0.00015 -0.00110
F1 -0.00022 0.00054 0.00058
F2 0.00115 -0.00265 -0.00053
F3 -0.00025 0.00121 -0.00032
F4 0.00064 -0.00020 -0.00058
F5 -0.05033 0.06068 0.01573
F6 0.00712 0.00371 0.00209
F7 -0.00070 0.00371 -0.00111
F8 0.00512 0.00160 0.00335
F9 -0.00074 -0.00106 -0.00191
F10 -0.00080 -0.00712 -0.00366
F11 0.00017 0.00233 -0.00128
F12 -0.00125 0.00086 -0.00136
F13 0.00375 -0.00316 0.00286
F14 -0.00052 0.00017 0.00047
F15 -0.00652 -0.00363 0.00257
F16 -0.00641 -0.00169 0.00753
Ag1 0.02064 -0.01272 -0.00223
Ag2 -0.00090 0.00005 0.00114
Ag3 0.03528 -0.04607 -0.02174
Ag4 0.00030 0.00047 0.00014
Ag5 0.00104 0.00060 -0.00067
Ag6 -0.00025 -0.00041 -0.00219
Ag7 -0.00095 0.00059 -0.00093
Ag8 -0.00031 -0.00014 -0.00001

F5 moved by -0.00176 -0.00254 0.01468; energy -75539.428242
B1 0.00464 -0.00005 -0.00218
B2 0.00204 -0.00229 -0.01072
B3 -0.00383 0.00002 0.00053
B4 -0.00078 -0.00159 -0.00716
O1 -0.00065 -0.00065 0.00317
O2 0.00092 0.00147 0.00519
F1 -0.00040 0.00106 0.00224
F2 -0.00061 0.00162 0.00294
F3 -0.00074 -0.00138 0.00485
F4 -0.00042 0.00046 0.00100
F5 0.01870 -0.00222 -0.07556
F6 -0.00450 0.00139 0.00117
F7 0.00105 0.00351 0.01352
F8 0.00490 -0.00081 -0.00275
F9 0.00071 -0.00017 0.00261
F10 -0.00132 0.00175 -0.00303
F11 -0.01249 -0.00443 0.00304
F12 -0.00127 0.00095 0.00289
F13 0.00417 -0.00580 -0.00033
F14 -0.00048 0.00050 0.00270
F15 -0.00150 -0.00049 -0.00583
F16 0.00552 -0.00637 -0.00049
Ag1 0.00248 -0.00173 0.00313
Ag2 -0.01026 -0.01054 0.01033
Ag3 -0.01322 0.01837 0.01144
Ag4 0.00188 0.00066 0.00409
Ag5 -0.00091 -0.00014 0.00033
Ag6 0.00025 -0.00068 -0.00543
Ag7 0.00643 0.00750 0.04238
Ag8 -0.00031 0.00006 -0.00406

F5 moved by 0.00176 0.00254 -0.01468; energy -75539.428258
B1 -0.00239 0.00358 0.00466
B2 -0.00033 0.00057 0.01017
B3 0.00201 0.00173 0.00010
B4 -0.00141 -0.00193 0.00464
O1 -0.00053 0.00007 -0.00245
O2 0.00025 -0.00095 -0.00587
F1 0.00046 0.00003 -0.00049
F2 0.00070 -0.00287 -0.00289
F3 0.00063 0.00269 -0.00483
F4 0.00030 -0.00157 -0.00280
F5 -0.01966 0.00126 0.07254
F6 0.00532 -0.00053 -0.00181
F7 0.00025 -0.00135 -0.01289
F8 -0.00447 0.00079 0.00264
F9 -0.00107 0.00017 -0.00258
F10 -0.00005 -0.00395 0.00194
F11 0.01153 0.00351 -0.00414
F12 -0.00144 0.00053 -0.00264
F13 -0.00138 0.00418 0.00009
F14 0.00110 0.00029 -0.00148
F15 0.00076 -0.00034 0.00647
F16 -0.00589 0.00668 0.00078
Ag1 -0.00290 0.00314 -0.00283
Ag2 0.01165 0.00965 -0.01111
Ag3 0.01326 -0.01851 -0.01127
Ag4 -0.00186 -0.00065 -0.00407
Ag5 0.00125 0.00026 -0.00036
Ag6 0.00032 -0.00077 0.00334
Ag7 -0.00637 -0.00552 -0.03693
Ag8 -0.00004 -0.00019 0.00408

F6 moved by 0.01500 -0.00002 -0.00002; energy -75539.428393
B1 0.00407 0.00163 0.00102
B2 -0.00408 0.00000 -0.00081
B3 -0.00056 0.00010 0.00040
B4 -0.00354 0.00031 -0.00119
O1 -0.00159 0.00009 0.00249
O2 0.00230 0.00044 -0.00012
F1 -0.00016 0.00029 0.00055
F2 -0.00002 -0.00052 -0.00018
F3 0.00085 0.00005 0.00016
F4 -0.00060 -0.00044 -0.00129
F5 0.01281 -0.00143 -0.00379
F6 -0.05538 0.02542 -0.00741
F7 0.00770 0.00211 0.00074
F8 -0.00176 0.00047 -0.00161
F9 -0.00201 -0.00077 0.00161
F10 -0.00083 -0.00116 -0.00029
F11 -0.00066 -0.00022 0.00241
F12 0.00243 0.00224 0.00463
F13 0.00100 -0.00060 -0.00045
F14 0.00179 -0.00401 -0.00279
F15 -0.00929 0.00015 -0.00486
F16 -0.00376 0.00514 -0.00060
Ag1 0.00846 0.01030 0.00964
Ag2 0.02473 -0.01760 0.00160
Ag3 0.00014 0.00014 0.00043
Ag4 0.01524 -0.02302 0.01218
Ag5 -0.00003 0.00026 0.00064
Ag6 -0.00002 -0.00116 -0.00113
Ag7 -0.00086 0.00083 0.00148
Ag8 0.00363 0.00095 -0.01347

F6 moved by -0.01500 0.00002 0.00002; energy -75539.428375
B1 -0.00186 0.00195 0.00142
B2 0.00584 -0.00172 0.00033
B3 -0.00122 0.00167 0.00014
B4 0.00134 -0.00388 -0.00127
O1 0.00038 -0.00067 -0.00180
O2 -0.00114 0.00009 -0.00059
F1 0.00030 0.00079 0.00126
F2 0.00013 -0.00078 0.00020
F3 -0.00096 0.00127 -0.00018
F4 0.00050 -0.00067 -0.00050
F5 -0.01260 0.00113 0.00364
F6 0.05752 -0.02526 0.00554
F7 -0.00637 0.00007 0.00012
F8 0.00214 -0.00049 0.00161
F9 0.00170 0.00074 -0.00163
F10 -0.00051 -0.00107 -0.00070
F11 0.00002 -0.00059 -0.00360
F12 -0.00516 -0.00081 -0.00452
F13 0.00175 -0.00090 0.00022
F14 -0.00120 0.00485 0.00395
F15 0.00858 -0.00102 0.00562
F16 0.00360 -0.00492 0.00083
Ag1 -0.00884 -0.00830 -0.00884
Ag2 -0.02607 0.01763 -0.00170
Ag3 -0.00024 -0.00023 -0.00037
Ag4 -0.01481 0.02204 -0.01167
Ag5 0.00040 -0.00013 -0.00070
Ag6 0.00060 -0.00029 -0.00093
Ag7 0.00029 0.00060 0.00055
Ag8 -0.00410 -0.00108 0.01358

F6 moved by -0.00664 0.01345 0.00002; energy -75539.428263
B1 -0.00128 0.00341 0.00267
B2 0.00167 -0.00052 -0.00010
B3 -0.00179 0.00128 0.00073
B4 0.00641 -0.00643 -0.00019
O1 0.00014 -0.00116 0.00008
O2 -0.00067 0.00095 -0.00095
F1 -0.00108 0.00232 0.00095
F2 0.00020 -0.00053 0.00006
F3 -0.00027 0.00053 0.00009
F4 0.00027 -0.00124 -0.00134
F5 -0.00656 -0.00332 0.00165
F6 0.04807 -0.05746 0.00556
F7 -0.00367 -0.00075 0.00064
F8 0.00123 -0.00199 0.00023
F9 -0.00017 0.00707 -0.00462
F10 -0.00034 -0.00061 -0.00170
F11 -0.00027 -0.00131 -0.00508
F12 -0.00064 -0.00051 -0.00003
F13 0.00209 -0.00062 0.00012
F14 -0.00410 0.00684 0.00792
F15 0.00413 0.00255 0.00813
F16 0.00581 0.00310 0.00180
Ag1 0.00112 0.00079 0.00210
Ag2 -0.02595 0.01477 -0.00090
Ag3 -0.00062 -0.00054 0.00035
Ag4 -0.02355 0.03295 -0.01866
Ag5 0.00094 -0.00040 -0.00141
Ag6 -0.00047 -0.00151 -0.00167
Ag7 0.00016 0.00086 0.00101
Ag8 -0.00084 0.00145 0.00256

F6 moved by 0.00664 -0.01345 -0.00002; energy -75539.428249
B1 0.00353 0.00013 -0.00024
B2 0.00005 -0.00122 -0.00045
B3 0.00003 0.00049 -0.00020
B4 -0.00868 0.00286 -0.00214
O1 -0.00134 0.00058 0.00058
O2 0.00187 -0.00036 0.00022
F1 0.00122 -0.00127 0.00083
F2 -0.00010 -0.00078 -0.00004
F3 0.00016 0.00078 -0.00009
F4 -0.00038 0.00013 -0.00045
F5 0.00681 0.00309 -0.00184
F6 -0.04721 0.05975 -0.00838
F7 0.00494 0.00298 0.00027
F8 -0.00088 0.00198 -0.00025
F9 -0.00009 -0.00690 0.00447
F10 -0.00102 -0.00163 0.00073
F11 -0.00036 0.00053 0.00398
F12 -0.00199 0.00202 0.00030
F13 0.00065 -0.00087 -0.00034
F14 0.00477 -0.00612 -0.00697
F15 -0.00485 -0.00319 -0.00734
F16 -0.00615 -0.00296 -0.00155
Ag1 -0.00174 0.00062 -0.00183
Ag2 0.02433 -0.01511 0.00083
Ag3 0.00059 0.00057 -0.00035
Ag4 0.02567 -0.03570 0.02042
Ag5 -0.00058 0.00054 0.00134
Ag6 0.00106 0.00007 -0.00038
Ag7 -0.00072 0.00058 0.00104
Ag8 0.00041 -0.00159 -0.00214

F6 moved by -0.00176 -0.00254 0.01468; energy -75539.428240
B1 0.00101 0.00230 -0.00919
B2 -0.00186 0.00042 -0.00207
B3 -0.00107 0.00128 -0.00673
B4 -0.00132 0.00016 -0.00120
O1 -0.00205 -0.00264 0.00010
O2 0.00077 0.00084 0.00227
F1 0.00261 -0.00314 0.00372
F2 -0.00016 -0.00133 0.00306
F3 -0.00025 0.00005 0.00176
F4 0.00072 0.00102 0.00404
F5 0.00276 -0.00004 0.00210
F6 -0.00457 0.01108 -0.07480
F7 -0.00466 0.00221 -0.00308
F8 -0.00007 -0.00099 0.00910
F9 0.00099 -0.00631 -0.00184
F10 -0.00139 -0.00111 0.00253
F11 -0.00121 0.00021 0.00494
F12 0.00668 0.00370 0.00205
F13 0.00188 -0.00095 0.00177
F14 -0.00113 0.00517 -0.00369
F15 -0.00455 0.00479 0.00040
F16 0.00064 -0.00327 -0.00634
Ag1 0.00704 0.00795 0.00761
Ag2 -0.00545 0.00436 0.00295
Ag3 -0.00161 -0.00023 0.00332
Ag4 0.01533 -0.02216 0.01356
Ag5 0.00033 0.00024 -0.00434
Ag6 0.00145 -0.00041 0.00032
Ag7 -0.00051 0.00034 -0.00368
Ag8 -0.01038 -0.00354 0.05137

F6 moved by 0.00176 0.00254 -0.01468; energy -75539.428233
B1 0.00115 0.00135 0.01165
B2 0.00362 -0.00220 0.00148
B3 -0.00071 0.00047 0.00737
B4 -0.00085 -0.00378 -0.00132
O1 0.00092 0.00209 0.00080
O2 0.00042 -0.00029 -0.00298
F1 -0.00258 0.00436 -0.00195
F2 0.00027 0.00002 -0.00309
F3 0.00015 0.00126 -0.00178
F4 -0.00083 -0.00215 -0.00588
F5 -0.00245 -0.00022 -0.00239
F6 0.00352 -0.00995 0.07821
F7 0.00613 0.00001 0.00417
F8 0.00038 0.00094 -0.00885
F9 -0.00139 0.00646 0.00191
F10 0.00005 -0.00113 -0.00355
F11 0.00060 -0.00101 -0.00616
F12 -0.00955 -0.00228 -0.00183
F13 0.00085 -0.00053 -0.00202
F14 0.00175 -0.00447 0.00498
F15 0.00379 -0.00571 0.00021
F16 -0.00096 0.00358 0.00665
Ag1 -0.00742 -0.00616 -0.00723
Ag2 0.00624 -0.00600 -0.00331
Ag3 0.00157 0.00020 -0.00332
Ag4 -0.01486 0.02158 -0.01353
Ag5 0.00003 -0.00012 0.00433
Ag6 -0.00092 -0.00106 -0.00241
Ag7 -0.00005 0.00110 0.00580
Ag8 0.01111 0.00363 -0.05596

F7 moved by 0.01500 -0.00002 -0.00002; energy -75539.427757
B1 0.00226 0.00266 0.00061
B2 0.08546 -0.01757 -0.04726
B3 -0.00298 -0.00108 0.00058
B4 0.00080 -0.00358 -0.00353
O1 0.00059 0.00056 0.00329
O2 -0.01361 0.00511 0.00709
F1 0.00056 0.00097 0.00159
F2 0.00079 -0.00036 -0.00073
F3 -0.00582 0.00991 -0.02579
F4 -0.00044 -0.00070 -0.00058
F5 -0.00234 0.00014 0.00001
F6 0.00732 -0.00087 -0.00516
F7 -0.14098 0.03680 0.10257
F8 0.00039 -0.00027 0.00021
F9 -0.00056 -0.00033 -0.00007
F10 -0.00036 -0.00071 -0.00040
F11 -0.00098 -0.00045 -0.00098
F12 0.06566 -0.03435 -0.04020
F13 0.00210 -0.00078 -0.00034
F14 0.00147 0.00462 0.00228
F15 -0.00053 -0.00015 -0.00035
F16 -0.00137 -0.00028 -0.00075
Ag1 -0.00004 0.00150 0.00114
Ag2 0.00387 0.00264 0.00198
Ag3 0.00134 -0.00138 -0.00013
Ag4 -0.00071 -0.00094 0.00133
Ag5 0.00029 0.00045 0.00019
Ag6 -0.00005 0.00102 -0.00175
Ag7 -0.00084 0.00012 0.00180
Ag8 -0.00128 -0.00267 0.00332

F7 moved by -0.01500 0.00002 0.00002; energy -75539.427750
B1 -0.00010 0.00088 0.00185
B2 -0.08249 0.01424 0.04216
B3 0.00124 0.00288 0.00000
B4 -0.00320 -0.00017 0.00128
O1 -0.00178 -0.00114 -0.00267
O2 0.01488 -0.00396 -0.00710
F1 -0.00043 0.00019 0.00018
F2 -0.00067 -0.00097 0.00072
F3 0.00531 -0.00877 0.02619
F4 0.00033 -0.00039 -0.00124
F5 0.00266 -0.00043 -0.00026
F6 -0.00673 0.00177 0.00463
F7 0.13982 -0.03214 -0.09665
F8 -0.00005 0.00026 -0.00020
F9 0.00021 0.00043 0.00002
F10 -0.00096 -0.00153 -0.00059
F11 0.00038 -0.00035 -0.00021
F12 -0.06636 0.03452 0.03893
F13 0.00061 -0.00070 0.00011
F14 -0.00084 -0.00399 -0.00117
F15 -0.00022 -0.00075 0.00106
F16 0.00108 0.00057 0.00099
Ag1 -0.00060 0.00003 -0.00089
Ag2 -0.00306 -0.00399 -0.00213
Ag3 -0.00130 0.00133 0.00019
Ag4 0.00071 0.00097 -0.00137
Ag5 0.00008 -0.00032 -0.00033
Ag6 0.00061 -0.00241 -0.00026
Ag7 0.00028 0.00134 0.00023
Ag8 0.00060 0.00262 -0.00349

F7 moved by -0.00664 0.01345 0.00002; energy -75539.427778
B1 0.00086 0.00146 0.00117
B2 -0.04550 0.07533 0.04441
B3 0.00017 0.00223 -0.00061
B4 -0.00839 -0.01164 0.00531
O1 -0.00120 -0.00146 -0.00125
O2 0.00771 0.02622 0.04345
F1 0.00132 0.00365 0.00049
F2 -0.00010 -0.00064 0.00058
F3 0.01186 -0.00991 -0.01637
F4 -0.00098 0.00055 -0.00187
F5 0.00168 -0.00264 0.00169
F6 -0.00186 -0.00038 0.00271
F7 0.09202 -0.10789 -0.10462
F8 -0.00003 0.00026 0.00034
F9 -0.00056 0.00469 -0.00100
F10 -0.00043 -0.00129 0.00016
F11 -0.00025 -0.00080 -0.00014
F12 -0.05989 0.01678 0.03160
F13 0.00071 -0.00118 0.00024
F14 0.00386 0.00113 -0.00110
F15 -0.00035 -0.00009 0.00076
F16 -0.00182 0.00533 0.00378
Ag1 0.00022 0.00028 -0.00144
Ag2 -0.00034 -0.00185 -0.00067
Ag3 -0.00067 0.00114 0.00033
Ag4 0.00043 0.00116 -0.00108
Ag5 0.00031 0.00013 -0.00443
Ag6 0.00129 -0.00289 -0.00140
Ag7 -0.00077 0.00029 0.00039
Ag8 0.00069 0.00201 -0.00141

F7 moved by 0.00664 -0.01345 -0.00002; energy -75539.427744
B1 0.00132 0.00213 0.00129
B2 0.04949 -0.07820 -0.05053
B3 -0.00192 -0.00046 0.00118
B4 0.00613 0.00789 -0.00766
O1 0.00001 0.00089 0.00194
O2 -0.00676 -0.02554 -0.04483
F1 -0.00120 -0.00251 0.00130
F2 0.00020 -0.00068 -0.00058
F3 -0.01209 0.01085 0.01710
F4 0.00086 -0.00167 0.00004
F5 -0.00137 0.00234 -0.00194
F6 0.00253 0.00128 -0.00336
F7 -0.09375 0.11148 0.11196
F8 0.00037 -0.00029 -0.00033
F9 0.00016 -0.00475 0.00093
F10 -0.00090 -0.00094 -0.00115
F11 -0.00035 0.00000 -0.00105
F12 0.05856 -0.01527 -0.03228
F13 0.00201 -0.00030 -0.00047
F14 -0.00318 -0.00032 0.00228
F15 -0.00040 -0.00080 -0.00005
F16 0.00155 -0.00493 -0.00339
Ag1 -0.00083 0.00126 0.00170
Ag2 0.00093 0.00029 0.00035
Ag3 0.00076 -0.00121 -0.00026
Ag4 -0.00046 -0.00115 0.00108
Ag5 0.00005 -0.00001 0.00436
Ag6 -0.00076 0.00161 -0.00070
Ag7 0.00021 0.00117 0.00165
Ag8 -0.00117 -0.00215 0.00141

F7 moved by -0.00176 -0.00254 0.01468; energy -75539.426728
B1 0.00004 0.00201 -0.00519
B2 -0.04802 0.02035 0.14959
B3 -0.00024 -0.00002 -0.00514
B4 -0.00842 -0.00963 0.01712
O1 -0.00018 -0.00026 0.00389
O2 0.00498 0.04403 0.03036
F1 0.00081 0.00240 -0.00179
F2 -0.00016 -0.00123 0.00167
F3 -0.02550 -0.02391 0.07873
F4 0.00052 0.00075 0.00160
F5 0.00012 0.00194 0.01319
F6 -0.00036 0.00125 -0.00352
F7 0.10345 -0.05152 -0.27695
F8 0.00105 -0.00030 0.00334
F9 -0.00089 0.00000 -0.00644
F10 -0.00067 -0.00040 0.00309
F11 -0.00047 -0.00067 0.00293
F12 -0.03479 0.01823 0.00181
F13 0.00069 -0.00044 0.00228
F14 0.00248 -0.00081 -0.00526
F15 -0.00014 -0.00182 0.00327
F16 -0.00111 0.00204 -0.00261
Ag1 0.00112 -0.00029 -0.00222
Ag2 -0.00190 -0.00192 -0.00032
Ag3 -0.00094 0.00042 -0.00133
Ag4 0.00132 0.00130 -0.00176
Ag5 0.00004 -0.00044 -0.00702
Ag6 -0.00026 -0.00255 0.00640
Ag7 0.00064 0.00233 -0.00596
Ag8 0.00676 -0.00084 0.00623

F7 moved by 0.00176 0.00254 -0.01468; energy -75539.426628
B1 0.00220 0.00158 0.00756
B2 0.05883 -0.02948 -0.16671
B3 -0.00156 0.00177 0.00563
B4 0.00623 0.00595 -0.01959
O1 -0.00099 -0.00031 -0.00309
O2 -0.00383 -0.04416 -0.03120
F1 -0.00070 -0.00128 0.00362
F2 0.00026 -0.00007 -0.00163
F3 0.02668 0.02626 -0.08206
F4 -0.00063 -0.00185 -0.00337
F5 0.00023 -0.00213 -0.01297
F6 0.00104 -0.00030 0.00271
F7 -0.11219 0.06073 0.29711
F8 -0.00069 0.00027 -0.00331
F9 0.00055 0.00002 0.00641
F10 -0.00066 -0.00182 -0.00406
F11 -0.00019 -0.00013 -0.00412
F12 0.03189 -0.01676 -0.00111
F13 0.00207 -0.00107 -0.00249
F14 -0.00186 0.00164 0.00643
F15 -0.00060 0.00089 -0.00256
F16 0.00084 -0.00177 0.00277
Ag1 -0.00172 0.00181 0.00251
Ag2 0.00251 0.00036 0.00008
Ag3 0.00092 -0.00041 0.00134
Ag4 -0.00129 -0.00128 0.00178
Ag5 0.00032 0.00057 0.00692
Ag6 0.00083 0.00121 -0.00848
Ag7 -0.00124 -0.00093 0.00799
Ag8 -0.00725 0.00071 -0.00611

F8 moved by 0.01500 -0.00002 -0.00002; energy -75539.427384
B1 0.10699 -0.02483 0.06270
B2 0.00108 -0.00022 -0.00155
B3 0.00336 0.00197 0.00453
B4 -0.00043 -0.00030 -0.00094
O1 -0.01556 -0.00504 0.00361
O2 -0.00012 -0.00040 -0.00019
F1 -0.00118 -0.00033 -0.00173
F2 0.00050 -0.00095 -0.00087
F3 0.00079 -0.00006 0.00069
F4 0.01244 0.01344 0.04177
F5 0.00866 -0.00140 0.00537
F6 -0.00158 0.00067 -0.00077
F7 0.00088 0.00100 0.00138
F8 -0.19110 0.05553 -0.12880
F9 -0.00061 0.00004 0.00014
F10 -0.00105 -0.00168 -0.00136
F11 0.07819 -0.03992 0.02238
F12 -0.00157 0.00080 0.00054
F13 0.00051 0.00275 -0.00230
F14 0.00052 0.00002 0.00065
F15 -0.00222 -0.00144 0.00120
F16 -0.00031 0.00068 0.00109
Ag1 0.00116 0.00161 -0.00015
Ag2 0.00077 0.00008 -0.00170
Ag3 -0.00090 -0.00114 -0.00156
Ag4 0.00044 0.00020 0.00245
Ag5 0.00056 0.00209 0.00001
Ag6 -0.00101 -0.00132 -0.00376
Ag7 0.00056 -0.00197 -0.00179
Ag8 0.00023 0.00011 -0.00103

F8 moved by -0.01500 0.00002 0.00002; energy -75539.427410
B1 -0.10003 0.02502 -0.05216
B2 0.00069 -0.00153 0.00099
B3 -0.00538 -0.00041 -0.00412
B4 -0.00178 -0.00332 -0.00153
O1 0.01419 0.00516 -0.00369
O2 0.00130 0.00096 -0.00051
F1 0.00132 0.00146 0.00362
F2 -0.00037 -0.00030 0.00089
F3 -0.00091 0.00138 -0.00068
F4 -0.01283 -0.01448 -0.04318
F5 -0.00862 0.00112 -0.00587
F6 0.00232 0.00022 0.00009
F7 0.00044 0.00123 -0.00040
F8 0.18525 -0.05128 0.12003
F9 0.00027 -0.00001 -0.00015
F10 -0.00027 -0.00048 0.00040
F11 -0.07620 0.03750 -0.02260
F12 -0.00116 0.00068 -0.00032
F13 0.00229 -0.00438 0.00214
F14 0.00010 0.00079 0.00054
F15 0.00149 0.00050 -0.00048
F16 0.00000 -0.00038 -0.00087
Ag1 -0.00161 0.00002 0.00037
Ag2 -0.00017 -0.00165 0.00146
Ag3 0.00089 0.00117 0.00159
Ag4 -0.00038 -0.00024 -0.00247
Ag5 -0.00021 -0.00192 -0.00011
Ag6 0.00159 -0.00011 0.00172
Ag7 -0.00161 0.00349 0.00411
Ag8 -0.00061 -0.00023 0.00117

F8 moved by -0.00664 0.01345 0.00002; energy -75539.427562
B1 -0.06049 0.08245 -0.05022
B2 0.00035 -0.00198 0.00038
B3 -0.00915 -0.01060 -0.00503
B4 -0.00068 -0.00263 -0.00140
O1 -0.00124 0.02775 -0.04741
O2 0.00030 0.00219 0.00046
F1 0.00096 0.00039 0.00286
F2 0.00063 0.00326 -0.00006
F3 -0.00048 0.00099 -0.00064
F4 0.00971 -0.01277 0.00563
F5 -0.00374 -0.00121 -0.00366
F6 0.00166 -0.00143 -0.00128
F7 0.00033 0.00133 -0.00016
F8 0.12821 -0.12120 0.11271
F9 0.00005 0.00004 -0.00044
F10 -0.00084 0.00366 0.00065
F11 -0.06862 0.01983 -0.01849
F12 -0.00074 0.00098 -0.00027
F13 0.00529 -0.00040 0.00114
F14 -0.00013 0.00104 0.00017
F15 -0.00018 0.00674 -0.00489
F16 -0.00053 0.00076 -0.00037
Ag1 -0.00197 0.00048 0.00071
Ag2 0.00082 -0.00101 0.00179
Ag3 0.00065 0.00184 0.00178
Ag4 0.00020 -0.00059 -0.00190
Ag5 0.00065 -0.00264 0.00137
Ag6 0.00040 -0.00061 -0.00033
Ag7 -0.00076 0.00250 0.00237
Ag8 -0.00068 0.00084 0.00453

F8 moved by 0.00664 -0.01345 -0.00002; energy -75539.427543
B1 0.06739 -0.08066 0.05967
B2 0.00140 0.00020 -0.00096
B3 0.00731 0.01220 0.00554
B4 -0.00152 -0.00094 -0.00107
O1 -0.00005 -0.02823 0.04897
O2 0.00089 -0.00161 -0.00114
F1 -0.00084 0.00073 -0.00102
F2 -0.00054 -0.00454 0.00008
F3 0.00036 0.00035 0.00064
F4 -0.01025 0.01140 -0.00823
F5 0.00396 0.00089 0.00334
F6 -0.00091 0.00231 0.00060
F7 0.00100 0.00091 0.00115
F8 -0.13368 0.12321 -0.12040
F9 -0.00038 -0.00002 0.00043
F10 -0.00052 -0.00597 -0.00159
F11 0.06990 -0.02078 0.01791
F12 -0.00199 0.00050 0.00050
F13 -0.00249 -0.00108 -0.00135
F14 0.00075 -0.00025 0.00104
F15 -0.00049 -0.00743 0.00540
F16 0.00022 -0.00046 0.00062
Ag1 0.00132 0.00107 -0.00041
Ag2 -0.00018 -0.00054 -0.00204
Ag3 -0.00071 -0.00183 -0.00180
Ag4 -0.00014 0.00054 0.00188
Ag5 -0.00034 0.00292 -0.00134
Ag6 0.00019 -0.00082 -0.00168
Ag7 0.00005 -0.00110 -0.00026
Ag8 0.00031 -0.00099 -0.00447

F8 moved by -0.00176 -0.00254 0.01468; energy -75539.427004
B1 0.05603 -0.04757 0.15053
B2 0.00009 -0.00126 -0.00556
B3 0.00940 0.01444 0.01629
B4 -0.00056 -0.00167 -0.00723
O1 0.01038 -0.05641 0.05213
O2 0.00117 0.00002 0.00321
F1 0.00005 0.00210 0.00332
F2 -0.00116 -0.00468 -0.00112
F3 0.00059 -0.00052 0.00147
F4 0.03610 0.01940 0.04512
F5 0.00302 -0.00137 -0.00305
F6 -0.00101 0.00024 0.00846
F7 0.00089 0.00156 0.00385
F8 -0.11404 0.08261 -0.24725
F9 0.00002 -0.00040 0.00330
F10 -0.00061 -0.00296 -0.00715
F11 0.01211 -0.00238 -0.01441
F12 -0.00118 0.00093 0.00203
F13 -0.00284 -0.00220 -0.00366
F14 -0.00029 0.00029 0.00336
F15 0.00153 -0.00570 -0.00122
F16 -0.00059 0.00169 0.00285
Ag1 0.00157 0.00192 0.00024
Ag2 -0.00091 -0.00005 -0.00271
Ag3 -0.00122 -0.00105 -0.00179
Ag4 0.00054 -0.00050 -0.00053
Ag5 -0.00019 0.00337 0.00571
Ag6 -0.00106 -0.00144 -0.00694
Ag7 -0.00883 0.00197 0.00935
Ag8 0.00099 -0.00042 -0.00862

F8 moved by 0.00176 0.00254 -0.01468; energy -75539.427063
B1 -0.04381 0.04599 -0.13744
B2 0.00170 -0.00052 0.00507
B3 -0.01105 -0.01273 -0.01559
B4 -0.00166 -0.00190 0.00484
O1 -0.01105 0.05419 -0.05005
O2 0.00002 0.00052 -0.00398
F1 0.00005 -0.00099 -0.00156
F2 0.00125 0.00332 0.00111
F3 -0.00069 0.00185 -0.00152
F4 -0.03511 -0.01996 -0.04610
F5 -0.00277 0.00108 0.00292
F6 0.00182 0.00067 -0.00947
F7 0.00045 0.00067 -0.00289
F8 0.10377 -0.07695 0.23499
F9 -0.00037 0.00044 -0.00334
F10 -0.00072 0.00075 0.00615
F11 -0.01357 0.00198 0.01287
F12 -0.00158 0.00055 -0.00183
F13 0.00555 0.00075 0.00342
F14 0.00093 0.00049 -0.00218
F15 -0.00231 0.00494 0.00199
F16 0.00028 -0.00143 -0.00262
Ag1 -0.00221 -0.00037 0.00002
Ag2 0.00156 -0.00151 0.00243
Ag3 0.00124 0.00106 0.00177
Ag4 -0.00056 0.00051 0.00049
Ag5 0.00057 -0.00320 -0.00582
Ag6 0.00163 0.00000 0.00490
Ag7 0.00801 -0.00046 -0.00729
Ag8 -0.00137 0.00026 0.00872

F11 moved by 0.01500 -0.00002 -0.00002; energy -75539.426546
B1 0.15922 -0.02832 -0.04817
B2 0.00053 0.00250 -0.00167
B3 -0.01250 -0.01521 -0.01053
B4 -0.00075 -0.00114 -0.00038
O1 0.05029 0.02370 -0.04061
O2 -0.00017 -0.00105 0.00038
F1 0.00112 -0.00036 0.00089
F2 0.00031 0.00488 0.00070
F3 0.00008 -0.00137 0.00650
F4 0.00368 -0.02774 -0.02539
F5 0.00878 0.00371 -0.01091
F6 0.00005 0.00032 -0.00132
F7 -0.00002 0.00083 0.00022
F8 0.07610 -0.03840 0.01533
F9 0.00004 -0.00037 -0.00067
F10 0.00050 0.00337 0.00263
F11 -0.29771 0.07099 0.09669
F12 0.00002 0.00021 -0.00004
F13 0.00979 -0.00150 0.00318
F14 0.00011 0.00076 -0.00008
F15 0.00110 -0.00467 -0.00170
F16 -0.00061 0.00086 -0.00062
Ag1 0.00136 -0.00056 0.00097
Ag2 -0.00054 -0.00079 0.00063
Ag3 -0.00213 0.00035 -0.00006
Ag4 0.00148 0.00157 0.00645
Ag5 -0.00131 0.00495 -0.00163
Ag6 0.00168 -0.00096 0.00090
Ag7 -0.00059 0.00346 0.00295
Ag8 0.00009 -0.00001 0.00533

F11 moved by -0.01500 0.00002 0.00002; energy -75539.426450
B1 -0.17593 0.03914 0.06134
B2 0.00126 -0.00423 0.00108
B3 0.01060 0.01698 0.01115
B4 -0.00147 -0.00247 -0.00211
O1 -0.05226 -0.02458 0.04250
O2 0.00134 0.00159 -0.00111
F1 -0.00099 0.00149 0.00094
F2 -0.00020 -0.00618 -0.00069
F3 -0.00022 0.00265 -0.00640
F4 -0.00328 0.02653 0.02346
F5 -0.00833 -0.00386 0.01028
F6 0.00074 0.00054 0.00066
F7 0.00134 0.00139 0.00078
F8 -0.07827 0.03994 -0.01595
F9 -0.00038 0.00040 0.00067
F10 -0.00182 -0.00562 -0.00366
F11 0.31805 -0.08052 -0.10897
F12 -0.00277 0.00127 0.00027
F13 -0.00691 -0.00008 -0.00339
F14 0.00051 0.00004 0.00129
F15 -0.00189 0.00379 0.00236
F16 0.00031 -0.00056 0.00087
Ag1 -0.00195 0.00209 -0.00067
Ag2 0.00114 -0.00078 -0.00090
Ag3 0.00211 -0.00032 0.00009
Ag4 -0.00138 -0.00156 -0.00645
Ag5 0.00170 -0.00477 0.00156
Ag6 -0.00109 -0.00048 -0.00296
Ag7 0.00050 -0.00174 -0.00074
Ag8 -0.00047 -0.00013 -0.00531

F11 moved by -0.00664 0.01345 0.00002; energy -75539.427174
B1 -0.10935 0.08394 0.04474
B2 0.00184 -0.00110 0.00102
B3 0.00140 0.00411 0.00574
B4 -0.00170 -0.00416 -0.00172
O1 -0.00139 -0.01741 0.00318
O2 0.00053 0.00216 -0.00384
F1 -0.00038 0.00132 0.00143
F2 0.00025 -0.00081 -0.00107
F3 -0.00047 -0.00017 -0.00335
F4 -0.03157 0.04409 0.05196
F5 -0.00115 -0.00329 0.00102
F6 0.00070 -0.00036 0.00053
F7 0.00092 0.00082 0.00030
F8 -0.06959 0.02057 -0.01273
F9 -0.00061 0.00065 0.00024
F10 0.00265 -0.00046 -0.00208
F11 0.20995 -0.14045 -0.08428
F12 -0.00222 0.00117 0.00006
F13 -0.00251 -0.00079 -0.00118
F14 0.00071 0.00053 0.00088
F15 -0.00495 0.00588 0.00583
F16 0.00041 0.00024 0.00066
Ag1 -0.00100 0.00173 -0.00041
Ag2 0.00012 -0.00162 -0.00053
Ag3 0.00117 0.00056 0.00032
Ag4 -0.00024 -0.00131 -0.00213
Ag5 0.00239 0.00207 -0.00117
Ag6 -0.00141 -0.00099 -0.00413
Ag7 0.00551 0.00251 0.00211
Ag8 -0.00001 0.00059 -0.00142

F11 moved by 0.00664 -0.01345 -0.00002; energy -75539.427221
B1 0.10061 -0.07802 -0.03647
B2 -0.00010 -0.00075 -0.00160
B3 -0.00331 -0.00256 -0.00538
B4 -0.00046 0.00063 -0.00076
O1 0.00109 0.01707 -0.00300
O2 0.00063 -0.00162 0.00326
F1 0.00048 -0.00023 0.00037
F2 -0.00013 -0.00047 0.00108
F3 0.00035 0.00153 0.00332
F4 0.03065 -0.04422 -0.05204
F5 0.00138 0.00301 -0.00120
F6 0.00006 0.00122 -0.00122
F7 0.00041 0.00142 0.00070
F8 0.06807 -0.02045 0.01236
F9 0.00026 -0.00064 -0.00025
F10 -0.00405 -0.00175 0.00112
F11 -0.19792 0.13684 0.07636
F12 -0.00050 0.00034 0.00016
F13 0.00544 -0.00068 0.00102
F14 -0.00010 0.00028 0.00033
F15 0.00430 -0.00690 -0.00539
F16 -0.00071 0.00004 -0.00043
Ag1 0.00034 -0.00008 0.00063
Ag2 0.00052 0.00009 0.00026
Ag3 -0.00118 -0.00057 -0.00031
Ag4 0.00028 0.00131 0.00225
Ag5 -0.00195 -0.00254 0.00130
Ag6 0.00196 -0.00044 0.00206
Ag7 -0.00607 -0.00116 -0.00009
Ag8 -0.00034 -0.00071 0.00154

F11 moved by -0.00176 -0.00254 0.01468; energy -75539.427613
B1 -0.06199 0.01110 0.09159
B2 0.00065 0.00034 -0.00620
B3 0.00526 0.01526 0.01530
B4 0.00018 -0.00108 -0.00678
O1 -0.05923 -0.02161 0.02454
O2 0.00025 -0.00016 0.00390
F1 -0.00036 0.00162 0.00250
F2 -0.00004 -0.00375 -0.00095
F3 0.00286 -0.00104 0.00734
F4 -0.02466 0.04117 0.02196
F5 -0.00888 -0.00334 0.00388
F6 0.00328 -0.00283 0.00493
F7 0.00038 0.00153 0.00411
F8 0.01996 -0.00517 -0.01318
F9 -0.00008 -0.00048 0.00276
F10 0.00016 -0.00313 -0.00662
F11 0.12638 -0.02828 -0.15220
F12 -0.00090 0.00042 0.00196
F13 -0.00379 -0.00188 -0.00459
F14 -0.00039 0.00028 0.00295
F15 -0.00305 0.00562 -0.00386
F16 0.00028 0.00034 0.00236
Ag1 0.00010 0.00033 0.00044
Ag2 -0.00003 -0.00077 -0.00182
Ag3 0.00073 -0.00072 -0.00067
Ag4 0.00127 0.00236 0.00829
Ag5 0.00076 -0.00678 0.00495
Ag6 -0.00072 -0.00149 -0.00571
Ag7 0.00145 0.00201 0.00568
Ag8 0.00016 0.00014 -0.00688

F11 moved by 0.00176 0.00254 -0.01468; energy -75539.427635
B1 0.05876 -0.00544 -0.08779
B2 0.00114 -0.00208 0.00569
B3 -0.00711 -0.01349 -0.01471
B4 -0.00238 -0.00250 0.00439
O1 0.05675 0.02075 -0.02356
O2 0.00092 0.00072 -0.00465
F1 0.00046 -0.00051 -0.00073
F2 0.00016 0.00242 0.00095
F3 -0.00284 0.00236 -0.00716
F4 0.02421 -0.04154 -0.02385
F5 0.00953 0.00318 -0.00423
F6 -0.00262 0.00382 -0.00573
F7 0.00095 0.00069 -0.00315
F8 -0.01894 0.00481 0.01347
F9 -0.00028 0.00051 -0.00280
F10 -0.00147 0.00093 0.00567
F11 -0.12084 0.02553 0.15004
F12 -0.00184 0.00106 -0.00175
F13 0.00650 0.00040 0.00435
F14 0.00102 0.00053 -0.00176
F15 0.00238 -0.00668 0.00466
F16 -0.00059 -0.00006 -0.00215
Ag1 -0.00073 0.00129 -0.00019
Ag2 0.00067 -0.00078 0.00153
Ag3 -0.00075 0.00072 0.00066
Ag4 -0.00137 -0.00265 -0.00907
Ag5 -0.00035 0.00684 -0.00511
Ag6 0.00129 0.00005 0.00370
Ag7 -0.00211 -0.00062 -0.00371
Ag8 -0.00054 -0.00028 0.00698

F12 moved by 0.01500 -0.00002 -0.00002; energy -75539.426096
B1 -0.00154 0.00006 0.00148
B2 0.19214 -0.03274 0.03291
B3 -0.00121 0.00008 0.00406
B4 -0.01136 -0.01969 0.01532
O1 0.00247 0.00074 -0.00397
O2 0.06905 0.03317 0.02828
F1 0.00084 0.00656 -0.00019
F2 0.00338 -0.00213 -0.00467
F3 0.02042 -0.03512 0.02655
F4 -0.00021 -0.00006 -0.00156
F5 0.00013 -0.00031 -0.00008
F6 0.00418 0.00310 0.00897
F7 0.06577 -0.03178 -0.03092
F8 -0.00003 0.00059 0.00028
F9 -0.00104 0.00392 -0.00370
F10 0.00008 -0.00147 -0.00118
F11 0.00109 -0.00067 0.00000
F12 -0.35544 0.06667 -0.06017
F13 0.00006 -0.00029 -0.00061
F14 0.00872 0.00005 -0.00369
F15 -0.00074 0.00017 0.00094
F16 0.00078 -0.00205 0.00269
Ag1 -0.00087 0.00080 -0.00060
Ag2 0.00257 -0.00096 -0.00050
Ag3 0.00224 -0.00006 -0.00227
Ag4 -0.00183 0.00031 -0.00045
Ag5 0.00089 -0.00058 -0.00551
Ag6 -0.00171 0.00565 -0.00033
Ag7 0.00013 0.00164 -0.00040
Ag8 0.00101 0.00441 -0.00067

F12 moved by -0.01500 0.00002 0.00002; energy -75539.425989
B1 0.00371 0.00346 0.00099
B2 -0.21757 0.03905 -0.04094
B3 -0.00050 0.00171 -0.00344
B4 0.00902 0.01617 -0.01785
O1 -0.00362 -0.00128 0.00457
O2 -0.06947 -0.03330 -0.03007
F1 -0.00074 -0.00546 0.00199
F2 -0.00327 0.00077 0.00459
F3 -0.02031 0.03681 -0.02686
F4 0.00012 -0.00104 -0.00023
F5 0.00019 0.00001 -0.00018
F6 -0.00342 -0.00213 -0.00943
F7 -0.06626 0.03519 0.03303
F8 0.00037 -0.00061 -0.00028
F9 0.00075 -0.00389 0.00373
F10 -0.00142 -0.00076 0.00017
F11 -0.00170 -0.00012 -0.00120
F12 0.38235 -0.07447 0.06807
F13 0.00265 -0.00120 0.00038
F14 -0.00797 0.00066 0.00491
F15 0.00000 -0.00106 -0.00024
F16 -0.00110 0.00235 -0.00246
Ag1 0.00023 0.00073 0.00088
Ag2 -0.00193 -0.00058 0.00022
Ag3 -0.00223 0.00005 0.00233
Ag4 0.00182 -0.00029 0.00042
Ag5 -0.00056 0.00070 0.00547
Ag6 0.00232 -0.00708 -0.00172
Ag7 -0.00069 -0.00018 0.00247
Ag8 -0.00079 -0.00422 0.00068

F12 moved by -0.00664 0.01345 0.00002; energy -75539.427176
B1 0.00280 0.00046 0.00095
B2 -0.12535 0.08232 -0.02582
B3 -0.00091 0.00449 -0.00247
B4 0.00023 0.00086 -0.00782
O1 -0.00169 -0.00146 0.00075
O2 -0.00041 -0.01782 -0.00189
F1 0.00031 0.00087 0.00217
F2 -0.00322 -0.00094 0.00539
F3 -0.04684 0.04431 -0.04214
F4 0.00029 0.00117 0.00111
F5 0.00023 -0.00016 0.00004
F6 0.00004 -0.00129 -0.00165
F7 -0.06012 0.01670 0.02744
F8 0.00031 -0.00001 0.00011
F9 0.00337 0.00021 0.00099
F10 -0.00103 -0.00141 0.00001
F11 -0.00141 -0.00010 -0.00119
F12 0.23191 -0.13121 0.04303
F13 0.00234 -0.00173 0.00002
F14 -0.00392 0.00017 0.00129
F15 -0.00007 -0.00053 -0.00005
F16 -0.00210 0.00277 -0.00539
Ag1 -0.00043 0.00000 0.00050
Ag2 -0.00074 -0.00195 -0.00067
Ag3 -0.00143 0.00075 0.00196
Ag4 0.00114 0.00064 0.00026
Ag5 -0.00007 0.00083 0.00100
Ag6 0.00157 0.00165 -0.00038
Ag7 -0.00097 -0.00116 0.00272
Ag8 0.00616 0.00158 -0.00028

F12 moved by 0.00664 -0.01345 -0.00002; energy -75539.427177
B1 -0.00057 0.00318 0.00153
B2 0.11443 -0.08233 0.02196
B3 -0.00084 -0.00280 0.00305
B4 -0.00255 -0.00467 0.00563
O1 0.00050 0.00088 0.00000
O2 0.00258 0.01868 0.00149
F1 -0.00018 0.00029 -0.00038
F2 0.00341 -0.00033 -0.00553
F3 0.04536 -0.04197 0.04066
F4 -0.00045 -0.00232 -0.00301
F5 0.00008 -0.00014 -0.00029
F6 0.00066 0.00220 0.00088
F7 0.06006 -0.01450 -0.02577
F8 0.00003 -0.00002 -0.00011
F9 -0.00381 -0.00017 -0.00102
F10 -0.00030 -0.00081 -0.00101
F11 0.00078 -0.00071 -0.00002
F12 -0.22038 0.13081 -0.03899
F13 0.00038 0.00025 -0.00024
F14 0.00474 0.00064 -0.00015
F15 -0.00067 -0.00037 0.00075
F16 0.00183 -0.00252 0.00582
Ag1 -0.00019 0.00156 -0.00022
Ag2 0.00134 0.00045 0.00041
Ag3 0.00146 -0.00078 -0.00199
Ag4 -0.00115 -0.00064 -0.00028
Ag5 0.00044 -0.00071 -0.00113
Ag6 -0.00084 -0.00394 -0.00179
Ag7 0.00038 0.00260 -0.00065
Ag8 -0.00655 -0.00182 0.00036

F12 moved by -0.00176 -0.00254 0.01468; energy -75539.428186
B1 0.00070 0.00287 -0.00239
B2 0.01471 -0.01878 0.06739
B3 0.00112 0.00077 -0.00453
B4 -0.00056 -0.00629 0.00913
O1 -0.00124 -0.00090 0.00288
O2 0.02345 0.01320 -0.00867
F1 -0.00025 0.00055 -0.00075
F2 -0.00233 0.00063 0.00295
F3 0.03736 -0.03420 0.01528
F4 0.00051 -0.00064 0.00008
F5 -0.00097 0.00095 0.00266
F6 0.00420 0.00231 0.00089
F7 -0.04003 0.02077 0.00127
F8 0.00062 -0.00035 0.00188
F9 -0.00288 -0.00052 -0.00323
F10 -0.00096 -0.00071 0.00195
F11 -0.00054 -0.00054 0.00121
F12 -0.03267 0.02492 -0.08462
F13 0.00097 -0.00074 0.00226
F14 0.00269 0.00090 -0.00271
F15 -0.00068 -0.00047 0.00218
F16 0.00146 -0.00247 0.00019
Ag1 0.00000 0.00081 -0.00134
Ag2 -0.00033 -0.00142 -0.00092
Ag3 -0.00010 0.00056 -0.00184
Ag4 -0.00024 0.00043 -0.00098
Ag5 -0.00026 -0.00049 -0.00301
Ag6 -0.00057 0.00016 0.00229
Ag7 0.00026 0.00146 -0.00217
Ag8 -0.00343 -0.00277 0.00267

F12 moved by 0.00176 0.00254 -0.01468; energy -75539.428186
B1 0.00149 0.00070 0.00481
B2 -0.01250 0.01671 -0.06727
B3 -0.00294 0.00099 0.00509
B4 -0.00173 0.00254 -0.01138
O1 0.00009 0.00034 -0.00215
O2 -0.02181 -0.01245 0.00836
F1 0.00037 0.00061 0.00254
F2 0.00252 -0.00200 -0.00300
F3 -0.03812 0.03610 -0.01524
F4 -0.00062 -0.00046 -0.00187
F5 0.00124 -0.00120 -0.00287
F6 -0.00336 -0.00136 -0.00155
F7 0.04117 -0.01831 -0.00061
F8 -0.00026 0.00032 -0.00186
F9 0.00247 0.00053 0.00316
F10 -0.00036 -0.00152 -0.00293
F11 -0.00009 -0.00027 -0.00240
F12 0.02987 -0.02407 0.08385
F13 0.00178 -0.00074 -0.00252
F14 -0.00201 -0.00009 0.00386
F15 -0.00007 -0.00043 -0.00147
F16 -0.00170 0.00265 0.00005
Ag1 -0.00062 0.00075 0.00163
Ag2 0.00097 -0.00010 0.00064
Ag3 0.00008 -0.00057 0.00190
Ag4 0.00023 -0.00043 0.00098
Ag5 0.00064 0.00061 0.00289
Ag6 0.00112 -0.00142 -0.00431
Ag7 -0.00083 -0.00003 0.00421
Ag8 0.00297 0.00259 -0.00253

Ag1 moved by 0.01500 -0.00002 -0.00002; energy -75539.428141
B1 -0.00152 0.00650 -0.00458
B2 0.00133 -0.00219 -0.00204
B3 -0.00413 0.00558 0.00779
B4 0.00012 -0.00247 0.00031
O1 -0.00095 -0.00333 0.00020
O2 0.00060 0.00109 -0.00049
F1 -0.00035 0.00050 0.00040
F2 0.00042 -0.00078 -0.00151
F3 0.00000 0.00100 0.00029
F4 0.00063 -0.00079 0.00031
F5 0.02278 -0.01475 0.00295
F6 0.00886 0.00601 0.00875
F7 0.00095 0.00185 0.00211
F8 0.00146 -0.00122 0.00194
F9 0.00028 0.00081 -0.00108
F10 0.00290 0.00001 -0.00206
F11 0.00135 -0.00034 0.00004
F12 -0.00192 0.00034 0.00030
F13 0.00362 -0.00078 -0.00051
F14 -0.00052 -0.00024 0.00003
F15 0.02396 -0.01507 -0.00507
F16 0.00980 0.00664 -0.00916
Ag1 -0.08854 0.01215 0.00075
Ag2 0.01742 0.00072 0.00043
Ag3 -0.00142 0.00089 -0.00045
Ag4 -0.00084 -0.00025 0.00032
Ag5 0.00328 -0.00083 -0.00514
Ag6 -0.00037 -0.00068 -0.00400
Ag7 0.00177 -0.00044 0.00641
Ag8 -0.00100 0.00006 0.00276

Ag1 moved by -0.01500 0.00002 0.00002; energy -75539.428149
B1 0.00382 -0.00292 0.00707
B2 0.00046 0.00041 0.00147
B3 0.00231 -0.00381 -0.00720
B4 -0.00232 -0.00111 -0.00276
O1 -0.00024 0.00277 0.00051
O2 0.00058 -0.00053 -0.00021
F1 0.00045 0.00061 0.00140
F2 -0.00030 -0.00053 0.00151
F3 -0.00011 0.00031 -0.00030
F4 -0.00076 -0.00033 -0.00211
F5 -0.02076 0.01283 -0.00302
F6 -0.00843 -0.00569 -0.01009
F7 0.00039 0.00039 -0.00111
F8 -0.00130 0.00109 -0.00185
F9 -0.00065 -0.00077 0.00106
F10 -0.00401 -0.00200 0.00126
F11 -0.00198 -0.00048 -0.00123
F12 -0.00083 0.00115 -0.00007
F13 -0.00088 -0.00069 0.00029
F14 0.00115 0.00103 0.00117
F15 -0.02683 0.01596 0.00618
F16 -0.00966 -0.00572 0.00874
Ag1 0.08817 -0.01095 -0.00008
Ag2 -0.01680 -0.00227 -0.00088
Ag3 0.00142 -0.00097 0.00046
Ag4 0.00081 0.00033 -0.00032
Ag5 -0.00293 0.00098 0.00516
Ag6 0.00092 -0.00075 0.00194
Ag7 -0.00234 0.00185 -0.00427
Ag8 0.00063 -0.00019 -0.00269

Ag1 moved by -0.00664 0.01345 0.00002; energy -75539.428318
B1 0.00496 0.00167 -0.00256
B2 0.00002 0.00066 0.00159
B3 0.00142 0.00181 0.00372
B4 -0.00287 -0.00100 -0.00310
O1 -0.00195 -0.00171 0.00055
O2 0.00067 -0.00062 -0.00017
F1 0.00028 0.00096 0.00135
F2 -0.00025 0.00014 -0.00050
F3 0.00004 0.00048 -0.00012
F4 -0.00054 0.00048 -0.00033
F5 -0.02210 0.01273 -0.00392
F6 0.00480 0.00211 0.00363
F7 0.00121 0.00063 -0.00112
F8 0.00026 0.00056 0.00032
F9 0.00038 -0.00018 0.00125
F10 0.00080 -0.00116 -0.00035
F11 -0.00220 -0.00018 -0.00136
F12 -0.00111 0.00016 -0.00007
F13 0.00017 -0.00199 -0.00077
F14 0.00068 -0.00018 0.00071
F15 -0.02852 0.01411 0.00713
F16 0.00490 0.00102 -0.00342
Ag1 0.04919 -0.04945 -0.00148
Ag2 -0.00592 -0.00561 -0.00070
Ag3 -0.00060 0.01310 0.00007
Ag4 0.00014 0.01223 0.00032
Ag5 -0.00223 0.00015 0.00493
Ag6 0.00059 -0.00113 -0.00216
Ag7 -0.00213 0.00059 -0.00460
Ag8 -0.00009 -0.00038 0.00116

Ag1 moved by 0.00664 -0.01345 -0.00002; energy -75539.428293
B1 -0.00284 0.00196 0.00502
B2 0.00178 -0.00244 -0.00216
B3 -0.00312 -0.00009 -0.00321
B4 0.00065 -0.00258 0.00065
O1 0.00078 0.00116 0.00018
O2 0.00051 0.00118 -0.00054
F1 -0.00017 0.00016 0.00045
F2 0.00036 -0.00145 0.00051
F3 -0.00015 0.00083 0.00011
F4 0.00043 -0.00161 -0.00148
F5 0.02450 -0.01419 0.00392
F6 -0.00426 -0.00111 -0.00442
F7 0.00014 0.00160 0.00213
F8 0.00006 -0.00058 -0.00029
F9 -0.00076 0.00023 -0.00127
F10 -0.00208 -0.00107 -0.00058
F11 0.00164 -0.00076 0.00026
F12 -0.00165 0.00133 0.00030
F13 0.00251 0.00055 0.00057
F14 -0.00005 0.00097 0.00049
F15 0.02549 -0.01390 -0.00603
F16 -0.00502 -0.00090 0.00361
Ag1 -0.04961 0.05112 0.00117
Ag2 0.00656 0.00406 0.00030
Ag3 0.00076 -0.01275 -0.00019
Ag4 -0.00033 -0.01251 -0.00046
Ag5 0.00255 -0.00004 -0.00489
Ag6 -0.00003 -0.00030 0.00013
Ag7 0.00160 0.00087 0.00678
Ag8 -0.00028 0.00025 -0.00107

Ag1 moved by -0.00176 -0.00254 0.01468; energy -75539.428607
B1 -0.00218 -0.00211 0.00944
B2 0.00124 -0.00048 0.00543
B3 0.00133 0.00271 0.00571
B4 0.00005 -0.00273 0.00558
O1 -0.00026 0.00037 -0.00375
O2 0.00052 0.00043 -0.00481
F1 -0.00064 -0.00028 -0.00217
F2 -0.00011 0.00003 -0.00213
F3 0.00021 0.00136 -0.00263
F4 0.00006 -0.00108 -0.00373
F5 -0.00280 0.00116 0.00286
F6 0.00673 0.00545 0.00662
F7 0.00150 -0.00016 -0.00200
F8 -0.00039 0.00057 -0.00025
F9 -0.00192 0.00123 -0.00258
F10 0.00037 -0.00085 -0.00005
F11 0.00052 -0.00066 -0.00017
F12 -0.00204 0.00096 -0.00146
F13 0.00079 -0.00126 -0.00085
F14 0.00116 0.00058 -0.00091
F15 0.00124 -0.00014 0.00354
F16 -0.01201 -0.00698 0.01091
Ag1 0.00827 0.00655 -0.02521
Ag2 -0.00129 -0.00039 -0.00330
Ag3 0.00335 -0.00739 -0.00515
Ag4 -0.00317 0.00221 -0.00598
Ag5 -0.00071 0.00073 0.00283
Ag6 -0.00004 -0.00084 0.00559
Ag7 0.00036 0.00060 0.00330
Ag8 -0.00012 0.00042 0.00529

Ag1 moved by 0.00176 0.00254 -0.01468; energy -75539.428604
B1 0.00430 0.00556 -0.00690
B2 0.00053 -0.00129 -0.00598
B3 -0.00307 -0.00092 -0.00520
B4 -0.00227 -0.00083 -0.00804
O1 -0.00090 -0.00090 0.00447
O2 0.00066 0.00012 0.00409
F1 0.00075 0.00139 0.00397
F2 0.00021 -0.00134 0.00216
F3 -0.00032 -0.00003 0.00262
F4 -0.00016 -0.00004 0.00194
F5 0.00310 -0.00147 -0.00305
F6 -0.00620 -0.00480 -0.00736
F7 -0.00016 0.00239 0.00295
F8 0.00072 -0.00064 0.00030
F9 0.00157 -0.00119 0.00251
F10 -0.00171 -0.00134 -0.00091
F11 -0.00115 -0.00018 -0.00098
F12 -0.00070 0.00051 0.00168
F13 0.00196 -0.00022 0.00065
F14 -0.00053 0.00021 0.00209
F15 -0.00199 -0.00078 -0.00283
F16 0.01247 0.00790 -0.01114
Ag1 -0.00937 -0.00538 0.02580
Ag2 0.00196 -0.00117 0.00310
Ag3 -0.00344 0.00752 0.00524
Ag4 0.00323 -0.00219 0.00600
Ag5 0.00108 -0.00058 -0.00295
Ag6 0.00062 -0.00059 -0.00769
Ag7 -0.00092 0.00084 -0.00131
Ag8 -0.00026 -0.00056 -0.00523

Ag3 moved by 0.01500 -0.00002 -0.00002; energy -75539.428405
B1 0.00496 0.00065 0.00326
B2 -0.00259 -0.00034 0.00260
B3 -0.00441 0.00144 0.00315
B4 0.00275 -0.00292 0.00075
O1 -0.00062 -0.00020 -0.00021
O2 0.00055 0.00035 -0.00091
F1 -0.00052 0.00023 0.00059
F2 0.00031 -0.00033 -0.00005
F3 0.00020 0.00098 -0.00006
F4 -0.00063 -0.00089 -0.00123
F5 0.02197 -0.02607 -0.01525
F6 0.00061 -0.00004 -0.00209
F7 0.00196 0.00100 -0.00035
F8 -0.00073 0.00032 -0.00131
F9 -0.00106 0.00032 -0.00130
F10 0.00068 -0.00129 -0.00128
F11 -0.00244 -0.00014 -0.00006
F12 0.00086 0.00024 0.00019
F13 0.00361 -0.00126 -0.00002
F14 -0.00181 0.00067 0.00116
F15 -0.00024 -0.00111 -0.00132
F16 0.02239 -0.02760 -0.01586
Ag1 -0.00169 -0.00070 0.00320
Ag2 -0.00115 -0.00228 0.00292
Ag3 -0.05353 0.05891 0.02965
Ag4 0.01051 0.00086 0.00378
Ag5 0.00089 0.00056 -0.00129
Ag6 -0.00041 -0.00160 -0.00471
Ag7 -0.00097 -0.00016 -0.00267
Ag8 0.00053 0.00043 -0.00126

Ag3 moved by -0.00664 0.01345 0.00002; energy -75539.427781
B1 0.00114 0.00096 0.00402
B2 0.00229 -0.00243 -0.00459
B3 0.00047 -0.00061 -0.00401
B4 -0.00101 -0.00264 0.00159
O1 -0.00017 0.00109 0.00002
O2 0.00100 0.00166 -0.00069
F1 -0.00007 0.00010 -0.00008
F2 0.00009 -0.00124 0.00026
F3 -0.00003 0.00009 0.00026
F4 -0.00016 -0.00102 -0.00187
F5 -0.03774 0.04467 0.02698
F6 0.00052 0.00023 0.00014
F7 -0.00120 0.00181 0.00113
F8 -0.00045 0.00118 -0.00024
F9 -0.00084 0.00119 -0.00032
F10 -0.00239 -0.00053 0.00026
F11 0.00094 0.00020 -0.00134
F12 -0.00242 0.00171 0.00070
F13 0.00034 0.00022 0.00050
F14 0.00154 0.00099 -0.00014
F15 -0.00035 -0.00066 0.00086
F16 -0.03497 0.04146 0.02504
Ag1 0.00105 0.01455 -0.00555
Ag2 0.00191 0.01345 -0.00601
Ag3 0.07637 -0.11505 -0.04744
Ag4 -0.00552 -0.00437 -0.00195
Ag5 0.00025 0.00033 -0.00023
Ag6 0.00004 0.00050 0.00534
Ag7 -0.00051 0.00195 0.00751
Ag8 -0.00013 0.00019 -0.00016

Ag3 moved by -0.00176 -0.00254 0.01468; energy -75539.428596
B1 0.00379 0.00190 0.00743
B2 0.00702 -0.00293 0.01049
B3 0.00542 -0.00123 0.01118
B4 0.00155 -0.00171 0.00503
O1 -0.00226 -0.00117 -0.00438
O2 -0.00104 -0.00058 -0.00510
F1 -0.00079 -0.00068 -0.00214
F2 -0.00028 0.00149 -0.00364
F3 -0.00037 0.00277 -0.00364
F4 -0.00089 -0.00179 -0.00393
F5 -0.01097 0.01343 0.01059
F6 0.00072 0.00120 0.00333
F7 0.00058 0.00126 -0.00081
F8 -0.00104 0.00091 -0.00140
F9 -0.00144 0.00091 -0.00148
F10 -0.00075 -0.00095 -0.00174
F11 -0.00020 -0.00026 -0.00117
F12 -0.00384 0.00173 -0.00204
F13 -0.00117 0.00021 -0.00214
F14 0.00044 0.00055 -0.00001
F15 -0.00003 0.00026 0.00409
F16 -0.01091 0.01312 0.01088
Ag1 -0.00071 -0.00167 -0.00468
Ag2 -0.00018 -0.00316 -0.00489
Ag3 0.02524 -0.02751 -0.03064
Ag4 -0.00466 0.00046 -0.00556
Ag5 -0.00033 -0.00028 0.00296
Ag6 -0.00081 0.00132 0.00420
Ag7 -0.00140 0.00279 0.00619
Ag8 -0.00068 -0.00039 0.00304

Ag4 moved by 0.01500 -0.00002 -0.00002; energy -75539.428520
B1 -0.00190 0.00166 -0.00046
B2 0.00356 -0.00198 -0.00210
B3 0.00179 -0.00018 -0.00147
B4 -0.00421 -0.00189 -0.00289
O1 -0.00026 -0.00003 0.00047
O2 0.00094 0.00055 -0.00024
F1 0.00029 0.00078 0.00053
F2 -0.00013 -0.00089 0.00009
F3 -0.00024 0.00042 0.00010
F4 0.00018 -0.00032 -0.00127
F5 0.00130 0.00014 0.00199
F6 0.01521 -0.01898 0.01312
F7 -0.00004 0.00128 0.00178
F8 0.00055 0.00040 0.00070
F9 0.00026 0.00039 0.00067
F10 -0.00137 -0.00098 0.00077
F11 0.00108 0.00002 0.00095
F12 -0.00320 0.00112 -0.00027
F13 -0.00046 -0.00037 -0.00052
F14 0.00177 0.00081 0.00221
F15 0.01485 -0.02114 0.01445
F16 0.00083 0.00018 0.00214
Ag1 -0.00119 0.00059 -0.00325
Ag2 -0.00047 -0.00092 -0.00354
Ag3 0.01050 -0.00096 -0.00366
Ag4 -0.03835 0.04068 -0.03062
Ag5 -0.00098 -0.00071 0.00313
Ag6 0.00080 -0.00012 0.00096
Ag7 0.00023 0.00132 0.00305
Ag8 -0.00135 -0.00085 0.00321

Ag4 moved by -0.00664 0.01345 0.00002; energy -75539.428038
B1 0.00018 0.00215 0.00516
B2 0.00009 -0.00204 -0.00231
B3 -0.00165 -0.00029 -0.00176
B4 -0.00214 -0.00137 0.00271
O1 0.00006 0.00088 0.00017
O2 0.00126 0.00144 -0.00054
F1 0.00032 -0.00055 0.00054
F2 -0.00003 -0.00070 0.00050
F3 -0.00013 0.00061 0.00049
F4 0.00020 -0.00165 -0.00126
F5 0.00070 -0.00020 -0.00030
F6 -0.02756 0.03502 -0.02565
F7 0.00014 0.00179 0.00112
F8 0.00015 -0.00062 -0.00080
F9 -0.00012 -0.00067 -0.00084
F10 -0.00122 -0.00045 0.00016
F11 0.00046 -0.00123 0.00108
F12 -0.00028 0.00135 0.00085
F13 0.00243 -0.00014 0.00062
F14 0.00110 -0.00038 0.00223
F15 -0.02610 0.03145 -0.02305
F16 0.00025 0.00007 -0.00008
Ag1 -0.00006 0.01325 0.00583
Ag2 0.00034 0.01137 0.00537
Ag3 -0.00387 -0.00356 0.00144
Ag4 0.05335 -0.08821 0.03903
Ag5 0.00087 0.00107 -0.00578
Ag6 0.00065 -0.00038 -0.00057
Ag7 0.00007 0.00105 0.00147
Ag8 0.00053 0.00094 -0.00583

Ag4 moved by -0.00176 -0.00254 0.01468; energy -75539.428346
B1 -0.01132 0.00695 0.01446
B2 -0.00065 -0.00117 0.00675
B3 -0.00249 0.00058 0.00730
B4 -0.01333 0.00324 0.01186
O1 0.00187 0.00086 -0.00570
O2 0.00300 0.00142 -0.00640
F1 0.00069 -0.00237 -0.00370
F2 0.00027 0.00075 -0.00338
F3 0.00016 0.00206 -0.00339
F4 0.00060 -0.00352 -0.00551
F5 -0.00028 -0.00039 0.00355
F6 0.01369 -0.01688 0.01365
F7 0.00225 0.00045 -0.00163
F8 0.00252 -0.00086 -0.00032
F9 0.00212 -0.00080 -0.00039
F10 0.00087 -0.00182 -0.00253
F11 0.00563 0.00056 0.00879
F12 -0.00164 0.00064 -0.00097
F13 0.00112 -0.00085 -0.00118
F14 0.00615 0.00103 0.00907
F15 0.01372 -0.01874 0.01450
F16 -0.00055 -0.00011 0.00374
Ag1 0.00011 -0.00095 -0.00611
Ag2 0.00079 -0.00246 -0.00634
Ag3 0.00231 0.00057 -0.00470
Ag4 -0.03235 0.03632 -0.06060
Ag5 0.00130 -0.00319 0.00714
Ag6 0.00157 0.00024 0.00140
Ag7 0.00102 0.00168 0.00342
Ag8 0.00088 -0.00325 0.00721

Ag5 moved by 0.01500 -0.00002 -0.00002; energy -75539.428528
B1 0.00201 -0.01442 -0.00258
B2 -0.00201 -0.00189 0.00247
B3 0.02807 -0.00644 -0.00405
B4 -0.00256 -0.00243 -0.00559
O1 -0.00442 0.00383 0.00070
O2 0.00311 0.00238 -0.00315
F1 0.00065 0.00103 0.00141
F2 -0.00331 0.00010 0.00006
F3 0.00058 0.00082 -0.00011
F4 0.00550 -0.00318 0.00446
F5 0.00011 -0.00109 -0.00137
F6 0.00016 0.00119 -0.00009
F7 0.00078 0.00135 0.00044
F8 0.00055 0.00071 -0.00018
F9 0.00025 -0.00037 0.00122
F10 -0.00179 -0.00052 0.00652
F11 -0.00184 0.00127 0.00011
F12 -0.00060 0.00083 -0.00024
F13 0.00265 0.00702 -0.00202
F14 0.00055 0.00071 0.00106
F15 0.00347 0.00082 -0.01018
F16 -0.00041 0.00016 -0.00003
Ag1 0.00275 -0.00036 -0.00061
Ag2 -0.00048 -0.00106 -0.00022
Ag3 0.00070 0.00042 -0.00038
Ag4 -0.00114 0.00018 0.00102
Ag5 -0.03747 0.00156 0.01118
Ag6 0.00118 -0.00073 0.00010
Ag7 0.00292 0.00851 0.00126
Ag8 0.00001 -0.00040 -0.00120

Ag5 moved by -0.01500 0.00002 0.00002; energy -75539.428523
B1 0.00026 0.01809 0.00486
B2 0.00359 -0.00010 -0.00312
B3 -0.02994 0.00841 0.00482
B4 0.00053 -0.00094 0.00305
O1 0.00313 -0.00449 -0.00002
O2 -0.00185 -0.00182 0.00244
F1 -0.00057 0.00001 0.00037
F2 0.00332 -0.00136 -0.00010
F3 -0.00066 0.00056 0.00008
F4 -0.00550 0.00176 -0.00609
F5 0.00018 0.00083 0.00118
F6 0.00059 -0.00031 -0.00061
F7 0.00056 0.00094 0.00061
F8 -0.00022 -0.00078 0.00027
F9 -0.00059 0.00034 -0.00119
F10 0.00006 -0.00164 -0.00775
F11 0.00118 -0.00208 -0.00125
F12 -0.00207 0.00067 0.00047
F13 0.00084 -0.00806 0.00170
F14 0.00001 0.00008 0.00015
F15 -0.00426 -0.00164 0.01052
F16 0.00010 0.00013 0.00029
Ag1 -0.00346 0.00191 0.00088
Ag2 0.00115 -0.00046 -0.00005
Ag3 -0.00072 -0.00042 0.00034
Ag4 0.00119 -0.00023 -0.00100
Ag5 0.03780 -0.00156 -0.01080
Ag6 -0.00062 -0.00072 -0.00212
Ag7 -0.00366 -0.00740 0.00080
Ag8 -0.00037 0.00028 0.00131

Ag5 moved by -0.00664 0.01345 0.00002; energy -75539.428504
B1 -0.01456 0.03344 0.00648
B2 0.00229 -0.00249 0.00471
B3 -0.01194 0.00006 0.00442
B4 -0.00127 -0.00641 -0.00399
O1 0.00229 -0.00609 -0.00031
O2 0.00146 0.00439 0.00374
F1 -0.00029 0.00139 0.00152
F2 0.00126 0.00114 -0.00123
F3 -0.00025 0.00012 -0.00152
F4 -0.00530 -0.00035 -0.00747
F5 -0.00045 -0.00054 0.00007
F6 0.00065 -0.00028 -0.00034
F7 0.00096 0.00131 0.00018
F8 0.00186 -0.00236 0.00298
F9 -0.00020 0.00113 -0.00065
F10 -0.00270 -0.00046 -0.00451
F11 0.00464 0.00371 -0.00593
F12 -0.00224 0.00121 -0.00021
F13 0.00487 -0.00049 -0.00063
F14 0.00021 0.00092 0.00072
F15 -0.00118 0.00101 0.00209
F16 0.00007 0.00027 0.00034
Ag1 -0.00253 0.00100 0.00091
Ag2 0.00081 -0.00088 0.00033
Ag3 0.00011 0.00028 -0.00002
Ag4 -0.00016 0.00052 -0.00339
Ag5 0.01819 -0.03613 0.00246
Ag6 -0.00108 -0.00050 -0.00304
Ag7 0.00506 0.00410 0.00130
Ag8 -0.00057 0.00098 0.00099

Ag5 moved by 0.00664 -0.01345 -0.00002; energy -75539.428504
B1 0.01660 -0.03009 -0.00403
B2 -0.00066 0.00038 -0.00532
B3 0.00986 0.00161 -0.00394
B4 -0.00080 0.00312 0.00142
O1 -0.00336 0.00573 0.00098
O2 -0.00021 -0.00384 -0.00432
F1 0.00038 -0.00037 0.00026
F2 -0.00115 -0.00245 0.00122
F3 0.00014 0.00133 0.00147
F4 0.00570 -0.00140 0.00594
F5 0.00072 0.00027 -0.00026
F6 0.00011 0.00115 -0.00034
F7 0.00037 0.00101 0.00087
F8 -0.00139 0.00209 -0.00301
F9 -0.00013 -0.00117 0.00067
F10 0.00121 -0.00177 0.00347
F11 -0.00540 -0.00373 0.00456
F12 -0.00043 0.00031 0.00045
F13 -0.00207 -0.00104 0.00045
F14 0.00034 -0.00014 0.00050
F15 0.00044 -0.00184 -0.00150
F16 -0.00037 0.00002 -0.00010
Ag1 0.00186 0.00061 -0.00064
Ag2 -0.00015 -0.00062 -0.00059
Ag3 -0.00014 -0.00031 0.00000
Ag4 0.00021 -0.00060 0.00332
Ag5 -0.01787 0.03650 -0.00251
Ag6 0.00167 -0.00092 0.00106
Ag7 -0.00570 -0.00270 0.00077
Ag8 0.00021 -0.00113 -0.00086

Ag5 moved by -0.00176 -0.00254 0.01468; energy -75539.427768
B1 0.00482 -0.00383 -0.01347
B2 0.01221 0.01818 0.01697
B3 -0.00500 0.00146 -0.01176
B4 -0.01206 -0.01718 0.02331
O1 0.00040 0.00075 0.00716
O2 -0.00251 0.00283 0.04796
F1 0.00170 0.00372 0.00197
F2 -0.00050 -0.00237 0.00417
F3 -0.00123 -0.00417 0.00074
F4 0.00431 -0.00114 0.00482
F5 0.00031 0.00084 0.00054
F6 0.00100 -0.00073 -0.00486
F7 0.00083 -0.00363 -0.00717
F8 -0.00015 0.00172 0.00549
F9 -0.00134 0.00426 -0.00817
F10 0.00314 -0.00126 0.00540
F11 -0.00255 -0.00345 0.00472
F12 -0.00675 -0.00086 -0.00361
F13 -0.00005 -0.00296 0.00278
F14 0.00548 0.00120 -0.00566
F15 -0.01353 -0.00486 0.05102
F16 -0.00047 0.00001 -0.00402
Ag1 -0.00551 0.00381 0.00294
Ag2 0.00304 0.00182 0.00578
Ag3 -0.00141 -0.00096 0.00279
Ag4 0.00334 -0.00491 0.00712
Ag5 0.01442 0.01434 -0.13745
Ag6 0.00149 -0.00111 0.00254
Ag7 -0.00208 -0.00174 -0.00452
Ag8 -0.00137 0.00021 0.00246

Ag5 moved by 0.00176 0.00254 -0.01468; energy -75539.427770
B1 -0.00256 0.00743 0.01594
B2 -0.01033 -0.01973 -0.01736
B3 0.00320 0.00034 0.01226
B4 0.00975 0.01351 -0.02537
O1 -0.00162 -0.00128 -0.00637
O2 0.00348 -0.00179 -0.04405
F1 -0.00160 -0.00262 0.00000
F2 0.00058 0.00103 -0.00411
F3 0.00110 0.00543 -0.00067
F4 -0.00425 -0.00018 -0.00660
F5 -0.00001 -0.00115 -0.00085
F6 -0.00027 0.00165 0.00416
F7 0.00050 0.00584 0.00816
F8 0.00049 -0.00182 -0.00553
F9 0.00098 -0.00423 0.00815
F10 -0.00464 -0.00098 -0.00640
F11 0.00186 0.00288 -0.00593
F12 0.00396 0.00232 0.00383
F13 0.00293 0.00153 -0.00297
F14 -0.00483 -0.00040 0.00684
F15 0.01412 0.00421 -0.05525
F16 0.00019 0.00027 0.00426
Ag1 0.00498 -0.00232 -0.00264
Ag2 -0.00246 -0.00341 -0.00612
Ag3 0.00143 0.00098 -0.00277
Ag4 -0.00340 0.00501 -0.00717
Ag5 -0.01517 -0.01504 0.13712
Ag6 -0.00092 -0.00034 -0.00465
Ag7 0.00151 0.00316 0.00655
Ag8 0.00101 -0.00033 -0.00246

Ag6 moved by 0.01500 -0.00002 -0.00002; energy -75539.428565
B1 0.00274 0.00934 0.00629
B2 0.00403 -0.01621 0.00409
B3 0.00014 0.00728 -0.00247
B4 0.02766 -0.00612 0.00242
O1 -0.00250 -0.00392 -0.00012
O2 -0.00402 0.00419 -0.00064
F1 -0.00468 0.00032 -0.00005
F2 0.00175 -0.00131 -0.00097
F3 0.00209 -0.00046 -0.00569
F4 0.00105 -0.00327 0.00368
F5 0.00015 0.00043 -0.00005
F6 0.00006 -0.00055 0.00064
F7 0.00032 0.00208 0.00005
F8 -0.00113 -0.00054 -0.00162
F9 0.00059 0.00015 -0.00830
F10 -0.00122 -0.00194 0.00027
F11 0.00107 -0.00160 -0.00166
F12 -0.00342 0.00110 -0.00095
F13 0.00177 -0.00130 0.00040
F14 0.00010 0.00678 0.00350
F15 -0.00095 -0.00024 0.00008
F16 0.00102 0.00148 0.00696
Ag1 -0.00094 0.00081 -0.00027
Ag2 0.00233 -0.00184 0.00057
Ag3 -0.00066 -0.00062 -0.00134
Ag4 0.00051 0.00065 0.00151
Ag5 0.00109 -0.00102 0.00110
Ag6 -0.03267 -0.00115 -0.00608
Ag7 0.00068 0.00008 -0.00125
Ag8 0.00301 0.00739 -0.00009

Ag6 moved by -0.01500 0.00002 0.00002; energy -75539.428555
B1 -0.00051 -0.00569 -0.00381
B2 -0.00214 0.01461 -0.00457
B3 -0.00191 -0.00554 0.00304
B4 -0.02992 0.00273 -0.00502
O1 0.00131 0.00335 0.00084
O2 0.00511 -0.00378 -0.00002
F1 0.00480 0.00084 0.00192
F2 -0.00161 0.00010 0.00084
F3 -0.00222 0.00155 0.00559
F4 -0.00117 0.00207 -0.00576
F5 0.00015 -0.00074 -0.00019
F6 0.00068 0.00146 -0.00136
F7 0.00098 0.00011 0.00091
F8 0.00147 0.00051 0.00161
F9 -0.00157 -0.00002 0.00865
F10 -0.00011 -0.00029 -0.00125
F11 -0.00169 0.00079 0.00046
F12 0.00064 0.00041 0.00116
F13 0.00096 -0.00019 -0.00063
F14 0.00118 -0.00558 -0.00213
F15 0.00020 -0.00066 0.00061
F16 -0.00142 -0.00116 -0.00673
Ag1 0.00035 0.00075 0.00056
Ag2 -0.00177 0.00029 -0.00086
Ag3 0.00071 0.00059 0.00132
Ag4 -0.00052 -0.00065 -0.00147
Ag5 -0.00071 0.00116 -0.00120
Ag6 0.03358 -0.00053 0.00410
Ag7 -0.00127 0.00135 0.00327
Ag8 -0.00356 -0.00785 0.00013

Ag6 moved by -0.00664 0.01345 0.00002; energy -75539.428507
B1 0.00273 0.00061 0.00192
B2 -0.01811 0.03185 -0.00785
B3 -0.00034 0.00555 -0.00278
B4 -0.01113 -0.00370 -0.00625
O1 -0.00143 -0.00177 0.00027
O2 0.00400 -0.00567 0.00115
F1 0.00243 0.00292 0.00268
F2 0.00010 -0.00081 0.00028
F3 -0.00295 0.00080 0.01058
F4 -0.00052 -0.00002 -0.00191
F5 0.00028 -0.00066 -0.00015
F6 0.00011 -0.00009 -0.00073
F7 0.00240 -0.00093 -0.00110
F8 0.00019 0.00005 -0.00006
F9 -0.00320 0.00055 0.00471
F10 -0.00096 -0.00146 0.00046
F11 -0.00112 -0.00027 -0.00094
F12 0.00514 0.00676 0.00297
F13 0.00198 -0.00196 0.00018
F14 0.00293 0.00064 0.00133
F15 -0.00002 -0.00035 0.00016
F16 0.00067 0.00030 0.00333
Ag1 0.00001 0.00037 0.00015
Ag2 -0.00163 -0.00091 -0.00080
Ag3 -0.00046 0.00108 0.00254
Ag4 0.00030 0.00030 0.00039
Ag5 -0.00021 0.00074 -0.00088
Ag6 0.01465 -0.03658 -0.01275
Ag7 -0.00129 -0.00080 0.00319
Ag8 0.00546 0.00347 -0.00012

Ag6 moved by 0.00664 -0.01345 -0.00002; energy -75539.428529
B1 -0.00051 0.00318 0.00063
B2 0.01967 -0.03394 0.00728
B3 -0.00137 -0.00387 0.00336
B4 0.00867 0.00005 0.00395
O1 0.00023 0.00117 0.00046
O2 -0.00267 0.00641 -0.00183
F1 -0.00231 -0.00182 -0.00090
F2 0.00004 -0.00044 -0.00036
F3 0.00332 -0.00035 -0.01111
F4 0.00038 -0.00122 0.00002
F5 0.00004 0.00035 -0.00010
F6 0.00061 0.00099 0.00000
F7 -0.00095 0.00291 0.00209
F8 0.00013 -0.00009 0.00003
F9 0.00264 -0.00055 -0.00465
F10 -0.00036 -0.00076 -0.00146
F11 0.00053 -0.00056 -0.00027
F12 -0.00808 -0.00416 -0.00272
F13 0.00072 0.00050 -0.00040
F14 -0.00222 0.00014 -0.00018
F15 -0.00073 -0.00054 0.00055
F16 -0.00099 -0.00005 -0.00318
Ag1 -0.00061 0.00120 0.00013
Ag2 0.00223 -0.00056 0.00051
Ag3 0.00051 -0.00114 -0.00251
Ag4 -0.00032 -0.00032 -0.00039
Ag5 0.00059 -0.00064 0.00077
Ag6 -0.01399 0.03546 0.01130
Ag7 0.00072 0.00228 -0.00118
Ag8 -0.00591 -0.00364 0.00017

Ag6 moved by -0.00176 -0.00254 0.01468; energy -75539.428190
B1 0.00491 0.01403 0.01585
B2 0.00450 0.00086 -0.01502
B3 -0.00163 -0.00850 0.01400
B4 -0.00466 -0.00021 -0.01662
O1 -0.00116 -0.00110 -0.00117
O2 -0.00140 -0.00063 0.00637
F1 0.00172 0.00214 0.00554
F2 -0.00217 -0.00039 0.00098
F3 -0.00393 0.00362 0.00712
F4 0.00477 -0.00400 0.01142
F5 -0.00004 0.00106 -0.00432
F6 0.00038 -0.00001 0.00078
F7 -0.00030 0.00046 0.00815
F8 -0.00226 -0.00050 -0.00600
F9 -0.00287 -0.00008 0.00882
F10 0.00026 -0.00120 -0.00777
F11 0.00144 -0.00262 -0.00522
F12 -0.00155 0.00077 0.00336
F13 -0.00023 0.00073 -0.00343
F14 0.00177 0.00121 0.00516
F15 0.00014 -0.00030 -0.00420
F16 0.00552 0.00490 0.04114
Ag1 -0.00317 -0.00187 0.00607
Ag2 0.00554 -0.00418 0.00213
Ag3 -0.00338 0.00517 0.00547
Ag4 0.00181 0.00127 0.00250
Ag5 0.00115 -0.00154 0.00335
Ag6 -0.00099 -0.00963 -0.08544
Ag7 -0.00247 0.00241 0.00633
Ag8 -0.00169 -0.00187 -0.00535

Ag6 moved by 0.00176 0.00254 -0.01468; energy -75539.428226
B1 -0.00278 -0.01062 -0.01351
B2 -0.00259 -0.00256 0.01445
B3 -0.00011 0.01043 -0.01351
B4 0.00242 -0.00333 0.01426
O1 -0.00001 0.00054 0.00183
O2 0.00254 0.00117 -0.00716
F1 -0.00159 -0.00104 -0.00379
F2 0.00261 -0.00050 -0.00153
F3 0.00389 -0.00254 -0.00714
F4 -0.00552 0.00267 -0.01440
F5 0.00032 -0.00131 0.00409
F6 0.00036 0.00090 -0.00140
F7 0.00164 0.00162 -0.00708
F8 0.00262 0.00048 0.00602
F9 0.00221 0.00016 -0.00876
F10 -0.00160 -0.00105 0.00678
F11 -0.00207 0.00185 0.00403
F12 -0.00124 0.00077 -0.00313
F13 0.00298 -0.00225 0.00321
F14 -0.00110 -0.00039 -0.00397
F15 -0.00086 -0.00061 0.00492
F16 -0.00517 -0.00407 -0.03723
Ag1 0.00250 0.00337 -0.00574
Ag2 -0.00482 0.00259 -0.00245
Ag3 0.00335 -0.00510 -0.00545
Ag4 -0.00180 -0.00126 -0.00254
Ag5 -0.00081 0.00170 -0.00337
Ag6 0.00135 0.00767 0.08141
Ag7 0.00194 -0.00101 -0.00425
Ag8 0.00134 0.00173 0.00542
```

The force constants are Φ(iα, jβ) = −ΔF(jβ)/Δu(iα), with the forces at rest taken off. In the first cell the force on B1 changes by -0.48414 eV/Å along its shift, so its spring that way is 0.48414/0.015 = 32.276 eV/Å² from this one sense. The two senses are averaged, and symmetry supplies the other atoms.

An exact Φ is symmetric, and each row sums to zero over the atoms, since moving the whole crystal costs nothing. The raw one is asymmetric by 0.0014 eV/Å² in root mean square and 0.017 at most, and its sums miss zero by up to 0.00069. Both faults were taken out. That repair, weighted by the masses and applied to a mode's eigenvector, measures the mode's noise, which is taken as no less than the root-mean-square asymmetry divided by the mode's mean mass, weighted by the squared displacements. For the lowest mode its size is 4.18e-05 eV/Å²/amu, which is worth 521.47 × √4.18e-05 = 3.4 cm⁻¹. A mode whose frequency is under its own noise can't be told from zero.

Each site's own block of Φ gives the springs that hold it when all other atoms stand still, and the frequencies at which it would rattle alone:

| Site | Atoms | Principal springs (eV/Å²) | Lone frequencies (cm⁻¹) |
| --- | --- | --- | --- |
| B1 | 2 | 29.59 33.46 39.60 | 863 917 998 |
| B2 | 2 | 30.18 33.79 38.21 | 871 922 980 |
| O1 | 2 | 9.02 26.05 50.03 | 391 665 922 |
| F1 | 2 | 5.68 6.73 27.70 | 285 310 630 |
| F2 | 2 | 5.80 6.38 27.55 | 288 302 628 |
| F5 | 2 | 2.18 4.10 6.52 | 176 242 306 |
| F6 | 2 | 1.95 4.74 5.81 | 167 260 288 |
| F7 | 2 | 5.42 6.11 24.43 | 278 296 591 |
| F8 | 2 | 5.43 6.04 25.05 | 279 294 599 |
| F11 | 2 | 6.01 6.59 25.65 | 293 307 606 |
| F12 | 2 | 5.14 6.25 26.72 | 271 299 618 |
| Ag1 | 2 | 1.74 3.15 6.10 | 66 89 124 |
| Ag3 | 1 | 0.77 1.15 10.55 | 44 54 163 |
| Ag4 | 1 | 0.63 2.65 8.54 | 40 82 147 |
| Ag5 | 2 | 2.34 2.70 9.29 | 77 83 153 |
| Ag6 | 2 | 2.15 2.40 6.25 | 74 78 126 |

### The modes

Dividing Φ by the square roots of the two masses gives the dynamical matrix, whose eigenvalues are the squared frequencies. Three are the crystal's rigid translations, which leaves 87 optical modes. The matrix was first split by the point group's representations, so that each mode has a label however close two frequencies lie. By symmetry the optical modes are 42Ag, allowed in Raman spectra alone; 45Au, allowed in infrared spectra alone.

For the highest mode the eigenvalue is 4.8753 eV/Å²/amu, and 521.47 × √4.8753 = 1151.4 cm⁻¹. These are transverse frequencies, without the field of a long polar wave. The number of atoms that take part is the inverse of the sum of the squares of their shares of the kinetic energy.

| Mode | cm⁻¹ | THz | Symmetry | Allowed in | Atoms taking part | Kinetic energy and motion |
| --- | --- | --- | --- | --- | --- | --- |
| 1 | 18.2 | 0.55 | Au | infrared | 3.3 | Ag 90% |
| 2 | 28.1 | 0.84 | Au | infrared | 9.9 | Ag 84% |
| 3 | 33.5 | 1.00 | Ag | Raman | 6.9 | Ag 76%, F 22% |
| 4 | 41.3 | 1.24 | Au | infrared | 3.9 | Ag 91% |
| 5 | 42.7 | 1.28 | Ag | Raman | 5.0 | Ag 77%, F 22% |
| 6 | 43.6 | 1.31 | Ag | Raman | 6.2 | Ag 78%, F 20% |
| 7 | 48.5 | 1.45 | Ag | Raman | 3.6 | Ag 80%, F 19% |
| 8 | 48.5 | 1.45 | Au | infrared | 5.2 | Ag 83%, F 15% |
| 9 | 51.9 | 1.56 | Au | infrared | 4.3 | Ag 86% |
| 10 | 51.9 | 1.56 | Ag | Raman | 8.2 | Ag 76%, F 22% |
| 11 | 52.6 | 1.58 | Au | infrared | 10.9 | Ag 79%, F 20% |
| 12 | 55.9 | 1.68 | Au | infrared | 12.7 | Ag 65%, F 23% |
| 13 | 63.1 | 1.89 | Au | infrared | 13.8 | Ag 73%, F 25% |
| 14 | 64.0 | 1.92 | Ag | Raman | 8.4 | Ag 69%, F 28% |
| 15 | 66.3 | 1.99 | Au | infrared | 15.1 | Ag 61%, F 37% |
| 16 | 71.3 | 2.14 | Au | infrared | 6.9 | Ag 85% |
| 17 | 73.5 | 2.20 | Ag | Raman | 10.4 | Ag 72%, F 23% |
| 18 | 76.5 | 2.29 | Ag | Raman | 14.0 | F 50%, Ag 40% |
| 19 | 79.0 | 2.37 | Au | infrared | 18.4 | F 55%, Ag 32% |
| 20 | 79.9 | 2.40 | Ag | Raman | 13.6 | F 56%, Ag 36% |
| 21 | 83.1 | 2.49 | Au | infrared | 15.8 | Ag 58%, F 37% |
| 22 | 85.5 | 2.56 | Ag | Raman | 13.1 | F 55%, Ag 38% |
| 23 | 95.7 | 2.87 | Au | infrared | 17.0 | F 71%, Ag 24%; turns B₂OF₆ groups |
| 24 | 101.0 | 3.03 | Ag | Raman | 12.2 | F 72%, Ag 22% |
| 25 | 110.5 | 3.31 | Au | infrared | 17.0 | F 37%, Ag 37%, O 19% |
| 26 | 117.8 | 3.53 | Au | infrared | 11.9 | Ag 52%, F 46% |
| 27 | 119.3 | 3.58 | Ag | Raman | 5.2 | Ag 76%, F 22% |
| 28 | 123.9 | 3.71 | Ag | Raman | 15.2 | F 60%, O 18%, Ag 18%; stretches Ag–F |
| 29 | 125.3 | 3.76 | Au | infrared | 15.7 | F 64%, Ag 32%; stretches Ag–F |
| 30 | 129.9 | 3.89 | Ag | Raman | 9.9 | F 66%, Ag 27%; stretches Ag–F |
| 31 | 134.0 | 4.02 | Au | infrared | 13.4 | F 65%, Ag 30%; stretches Ag–F |
| 32 | 135.9 | 4.08 | Ag | Raman | 15.1 | F 79%; stretches Ag–F |
| 33 | 138.5 | 4.15 | Au | infrared | 13.0 | Ag 66%, F 31% |
| 34 | 143.1 | 4.29 | Au | infrared | 12.8 | F 72%, Ag 25%; stretches Ag–F |
| 35 | 143.8 | 4.31 | Ag | Raman | 16.6 | F 89%; stretches Ag–F |
| 36 | 155.7 | 4.67 | Au | infrared | 12.0 | F 71%, Ag 26%; stretches Ag–F |
| 37 | 157.8 | 4.73 | Ag | Raman | 14.8 | F 76%; stretches Ag–F |
| 38 | 163.7 | 4.91 | Ag | Raman | 4.3 | F 77%, Ag 22%; stretches Ag–F |
| 39 | 169.2 | 5.07 | Ag | Raman | 6.6 | F 75%, Ag 21%; stretches Ag–F |
| 40 | 172.7 | 5.18 | Au | infrared | 7.3 | F 71%, Ag 28%; stretches Ag–F |
| 41 | 182.9 | 5.48 | Au | infrared | 19.8 | F 70%, Ag 17% |
| 42 | 196.9 | 5.90 | Ag | Raman | 14.5 | F 67% |
| 43 | 206.1 | 6.18 | Au | infrared | 6.5 | F 83%; stretches Ag–F |
| 44 | 242.7 | 7.28 | Au | infrared | 3.0 | F 89%; stretches Ag–F |
| 45 | 261.6 | 7.84 | Ag | Raman | 4.3 | F 91%; stretches Ag–F |
| 46 | 267.4 | 8.02 | Au | infrared | 3.9 | F 84%; stretches Ag–F |
| 47 | 273.6 | 8.20 | Ag | Raman | 5.1 | F 94%; stretches Ag–F |
| 48 | 286.1 | 8.58 | Ag | Raman | 5.1 | F 91%; stretches Ag–F |
| 49 | 299.0 | 8.96 | Ag | Raman | 9.2 | F 94%; stretches Ag–F |
| 50 | 304.4 | 9.12 | Au | infrared | 12.0 | F 96%; bends B₂OF₆ groups |
| 51 | 306.3 | 9.18 | Ag | Raman | 11.6 | F 97%; bends B₂OF₆ groups |
| 52 | 310.2 | 9.30 | Au | infrared | 10.4 | F 96%; bends B₂OF₆ groups |
| 53 | 312.8 | 9.38 | Ag | Raman | 15.5 | F 95%; bends B₂OF₆ groups |
| 54 | 320.5 | 9.61 | Au | infrared | 5.1 | F 88%; stretches Ag–F |
| 55 | 330.1 | 9.90 | Au | infrared | 11.4 | F 93%; bends B₂OF₆ groups |
| 56 | 332.2 | 9.96 | Ag | Raman | 9.5 | F 96%; bends B₂OF₆ groups |
| 57 | 354.3 | 10.62 | Au | infrared | 3.8 | F 87%; stretches Ag–F |
| 58 | 388.8 | 11.66 | Au | infrared | 14.0 | F 80%, O 19%; bends B₂OF₆ groups |
| 59 | 390.4 | 11.70 | Ag | Raman | 13.8 | F 80%, O 19%; bends B₂OF₆ groups |
| 60 | 444.7 | 13.33 | Au | infrared | 13.5 | F 84%; bends B₂OF₆ groups |
| 61 | 446.3 | 13.38 | Ag | Raman | 13.8 | F 85%; bends B₂OF₆ groups |
| 62 | 469.9 | 14.09 | Au | infrared | 13.6 | F 89%; bends B₂OF₆ groups |
| 63 | 475.4 | 14.25 | Ag | Raman | 13.5 | F 89%; bends B₂OF₆ groups |
| 64 | 491.0 | 14.72 | Ag | Raman | 13.9 | F 90%; bends B₂OF₆ groups |
| 65 | 493.8 | 14.80 | Au | infrared | 14.0 | F 90%; bends B₂OF₆ groups |
| 66 | 551.1 | 16.52 | Au | infrared | 10.1 | F 61%, O 34%; bends B₂OF₆ groups |
| 67 | 553.4 | 16.59 | Ag | Raman | 9.9 | F 61%, O 36%; bends B₂OF₆ groups |
| 68 | 563.1 | 16.88 | Ag | Raman | 16.7 | F 67%, B 17%, O 16%; bends B₂OF₆ groups |
| 69 | 564.2 | 16.91 | Au | infrared | 16.6 | F 67%, B 17%, O 16%; bends B₂OF₆ groups |
| 70 | 615.2 | 18.44 | Ag | Raman | 10.4 | F 67%, O 26%; bends B₂OF₆ groups |
| 71 | 616.3 | 18.47 | Au | infrared | 10.5 | F 68%, O 25%; bends B₂OF₆ groups |
| 72 | 738.3 | 22.13 | Au | infrared | 9.4 | F 63%, O 35%; stretches B–O symmetrically |
| 73 | 739.7 | 22.18 | Ag | Raman | 9.4 | F 63%, O 35%; stretches B–O symmetrically |
| 74 | 797.2 | 23.90 | Ag | Raman | 17.3 | F 59%, B 24%, O 16%; stretches B–F symmetrically |
| 75 | 798.4 | 23.94 | Au | infrared | 17.3 | F 59%, B 25%, O 16%; stretches B–F symmetrically |
| 76 | 934.9 | 28.03 | Ag | Raman | 5.1 | B 80%, F 20%; stretches B–F out of phase |
| 77 | 938.5 | 28.14 | Au | infrared | 4.2 | B 79%, F 20%; stretches B–F out of phase |
| 78 | 945.1 | 28.33 | Au | infrared | 3.0 | B 81%, F 18%; stretches B–F out of phase |
| 79 | 956.0 | 28.66 | Ag | Raman | 6.0 | B 80%, F 19%; stretches B–F out of phase |
| 80 | 986.3 | 29.57 | Au | infrared | 6.0 | B 80%, F 18%; stretches B–F out of phase |
| 81 | 988.3 | 29.63 | Ag | Raman | 5.1 | B 81%, F 18%; stretches B–F out of phase |
| 82 | 1041.3 | 31.22 | Au | infrared | 5.8 | B 80%, F 15%; stretches B–F out of phase |
| 83 | 1066.0 | 31.96 | Ag | Raman | 5.9 | B 81%, F 15%; stretches B–F out of phase |
| 84 | 1122.7 | 33.66 | Au | infrared | 4.0 | B 68%, O 27%; stretches B–O |
| 85 | 1126.1 | 33.76 | Ag | Raman | 4.1 | B 62%, O 35%; stretches B–O |
| 86 | 1148.1 | 34.42 | Au | infrared | 3.9 | B 65%, O 31%; stretches B–O |
| 87 | 1151.4 | 34.52 | Ag | Raman | 4.1 | B 71%, O 25% |

The eigenvectors of the lowest and highest modes follow, weighted by mass and of unit length, with one partner of any degenerate set:

| Atom | 18 cm⁻¹ (Au) | 28 cm⁻¹ (Au) | 34 cm⁻¹ (Ag) | 1148 cm⁻¹ (Au) | 1151 cm⁻¹ (Ag) |
| --- | --- | --- | --- | --- | --- |
| B1 | 0.041 0.019 0.001 | 0.013 -0.042 0.015 | -0.031 -0.052 -0.017 | -0.276 -0.434 0.238 | 0.245 0.423 -0.298 |
| B2 | 0.044 0.011 -0.017 | 0.012 -0.056 -0.011 | 0.027 0.051 -0.038 | 0.042 0.036 0.055 | 0.073 0.104 0.102 |
| B3 | 0.044 0.011 -0.017 | 0.012 -0.056 -0.011 | -0.027 -0.051 0.038 | 0.042 0.036 0.055 | -0.073 -0.104 -0.102 |
| B4 | 0.041 0.019 0.001 | 0.013 -0.042 0.015 | 0.031 0.052 0.017 | -0.276 -0.434 0.238 | -0.245 -0.423 0.298 |
| O1 | 0.021 0.031 -0.013 | -0.038 -0.034 -0.004 | -0.060 -0.025 0.014 | 0.201 0.305 -0.147 | -0.156 -0.265 0.168 |
| O2 | 0.021 0.031 -0.013 | -0.038 -0.034 -0.004 | 0.060 0.025 -0.014 | 0.201 0.305 -0.147 | 0.156 0.265 -0.168 |
| F1 | 0.044 0.022 0.008 | 0.000 -0.060 0.034 | 0.015 0.044 0.063 | 0.019 0.057 0.015 | 0.020 0.046 0.006 |
| F2 | 0.060 0.020 -0.017 | 0.040 -0.069 -0.006 | 0.085 -0.089 0.034 | -0.017 -0.060 0.011 | 0.018 0.070 -0.014 |
| F3 | 0.060 0.020 -0.017 | 0.040 -0.069 -0.006 | -0.085 0.089 -0.034 | -0.017 -0.060 0.011 | -0.018 -0.070 0.014 |
| F4 | 0.044 0.022 0.008 | 0.000 -0.060 0.034 | -0.015 -0.044 -0.063 | 0.019 0.057 0.015 | -0.020 -0.046 -0.006 |
| F5 | -0.002 0.061 0.021 | -0.053 0.101 0.019 | -0.025 -0.028 0.025 | -0.002 0.000 0.005 | 0.001 0.001 0.002 |
| F6 | 0.014 0.068 -0.044 | -0.073 0.056 -0.021 | 0.032 0.042 0.006 | 0.002 0.000 0.006 | 0.000 -0.001 -0.004 |
| F7 | 0.086 0.019 -0.008 | 0.049 -0.051 0.001 | 0.079 0.023 -0.012 | 0.010 -0.018 -0.038 | 0.009 -0.024 -0.054 |
| F8 | 0.083 0.032 -0.022 | 0.067 -0.034 -0.017 | -0.041 -0.086 -0.033 | 0.003 0.029 -0.025 | 0.010 -0.033 0.049 |
| F9 | 0.083 0.032 -0.022 | 0.067 -0.034 -0.017 | 0.041 0.086 0.033 | 0.003 0.029 -0.025 | -0.010 0.033 -0.049 |
| F10 | 0.086 0.019 -0.008 | 0.049 -0.051 0.001 | -0.079 -0.023 0.012 | 0.010 -0.018 -0.038 | -0.009 0.024 0.054 |
| F11 | 0.062 0.012 0.029 | 0.030 -0.077 0.070 | -0.054 -0.116 -0.012 | 0.039 0.008 -0.017 | -0.043 -0.012 0.031 |
| F12 | 0.057 -0.009 -0.051 | 0.005 -0.122 -0.037 | 0.076 0.150 -0.138 | -0.063 -0.003 -0.025 | -0.059 -0.003 -0.032 |
| F13 | 0.057 -0.009 -0.051 | 0.005 -0.122 -0.037 | -0.076 -0.150 0.138 | -0.063 -0.003 -0.025 | 0.059 0.003 0.032 |
| F14 | 0.062 0.012 0.029 | 0.030 -0.077 0.070 | 0.054 0.116 0.012 | 0.039 0.008 -0.017 | 0.043 0.012 -0.031 |
| F15 | 0.014 0.068 -0.044 | -0.073 0.056 -0.021 | -0.032 -0.042 -0.006 | 0.002 0.000 0.006 | 0.000 0.001 0.004 |
| F16 | -0.002 0.061 0.021 | -0.053 0.101 0.019 | 0.025 0.028 -0.025 | -0.002 0.000 0.005 | -0.001 -0.001 -0.002 |
| Ag1 | 0.005 -0.020 0.014 | -0.136 0.286 -0.041 | 0.025 0.074 0.018 | 0.001 0.002 -0.003 | -0.001 -0.001 0.001 |
| Ag2 | 0.005 -0.020 0.014 | -0.136 0.286 -0.041 | -0.025 -0.074 -0.018 | 0.001 0.002 -0.003 | 0.001 0.001 -0.001 |
| Ag3 | -0.510 -0.148 -0.075 | -0.037 0.375 -0.149 | 0.000 0.000 0.000 | 0.000 -0.001 -0.002 | 0.000 0.000 0.000 |
| Ag4 | -0.648 -0.111 0.184 | 0.033 0.385 0.115 | 0.000 0.000 0.000 | -0.001 -0.001 -0.005 | 0.000 0.000 0.000 |
| Ag5 | 0.162 0.023 -0.041 | -0.016 -0.240 -0.016 | -0.287 -0.336 -0.066 | -0.003 0.002 -0.004 | 0.002 -0.004 -0.010 |
| Ag6 | 0.208 0.012 0.017 | 0.133 -0.274 0.057 | 0.063 0.398 -0.102 | 0.003 0.001 0.004 | 0.001 0.000 0.003 |
| Ag7 | 0.208 0.012 0.017 | 0.133 -0.274 0.057 | -0.063 -0.398 0.102 | 0.003 0.001 0.004 | -0.001 0.000 -0.003 |
| Ag8 | 0.162 0.023 -0.041 | -0.016 -0.240 -0.016 | 0.287 0.336 0.066 | -0.003 0.002 -0.004 | -0.002 0.004 0.010 |

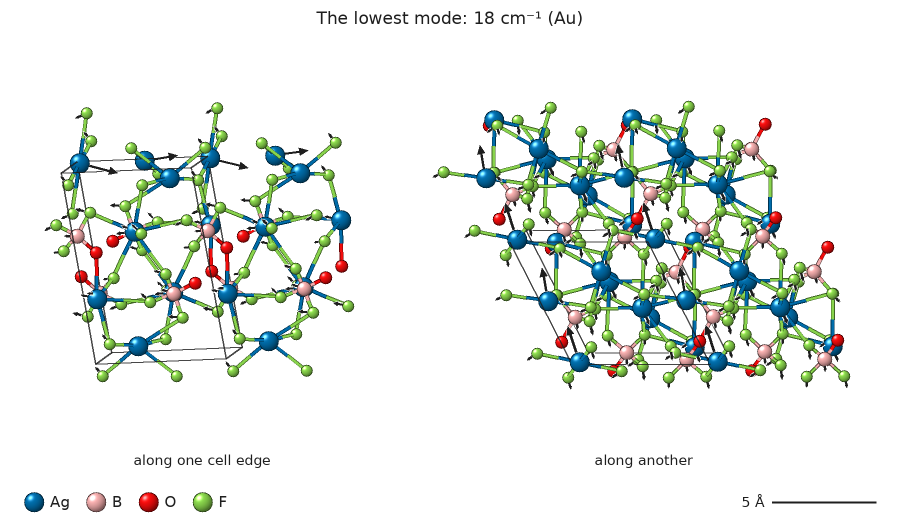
The lowest mode of polymorph S38 of Ag4B2OF8, at 18 cm⁻¹ (Au). Its kinetic energy and motion: Ag 90%. The arrows give the atoms' displacements, much enlarged and seen along two edges of the cell. Those under 15% of the largest are left out.

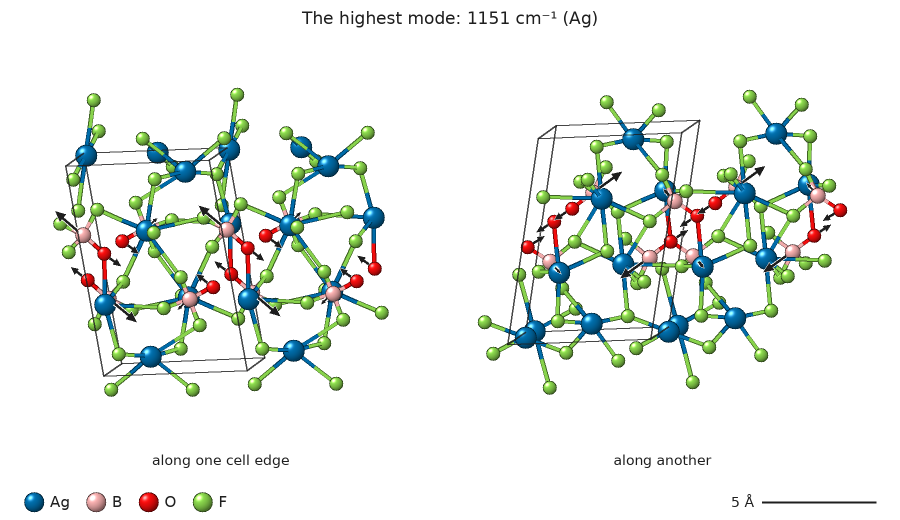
The highest mode of polymorph S38 of Ag4B2OF8, at 1151 cm⁻¹ (Ag). Its kinetic energy and motion: B 71%, O 25%. The arrows give the atoms' displacements, much enlarged and seen along two edges of the cell. Those under 15% of the largest are left out.

### Convergence and error bars

To test the settings, a mode was frozen in, by 0.03 Å for the atom that moves most, in both senses. The table has its normal coordinate Q in Å √amu, and the returned forces projected on it, in eV/(Å √amu). The frequency is 521.47 times the root of (F₋ − F₊)/2Q.

| Mode | k-mesh | Cutoff (eV) | Q | F₊ | F₋ | cm⁻¹ |
| --- | --- | --- | --- | --- | --- | --- |
| 18 cm⁻¹ (Au) | 5×5×3 | 500 | 0.45662 | -0.000566 | 0.000566 | 18.37 |
| 18 cm⁻¹ (Au) | 8×8×5 | 500 | 0.45662 | -0.000566 | 0.000566 | 18.37 |
| 18 cm⁻¹ (Au) | 5×5×3 | 650 | 0.45662 | -0.000582 | 0.000582 | 18.61 |
| 1151 cm⁻¹ (Ag) | 5×5×3 | 500 | 0.17223 | -0.935853 | 0.756982 | 1156.03 |
| 1151 cm⁻¹ (Ag) | 8×8×5 | 500 | 0.17223 | -0.935852 | 0.756982 | 1156.03 |
| 1151 cm⁻¹ (Ag) | 5×5×3 | 650 | 0.17223 | -0.938498 | 0.754781 | 1156.18 |

So the mode at 18 cm⁻¹ (Au) moves by 0.00 for the finer mesh, 0.25 for the higher cutoff, 0.16 for freezing the mode in place of single atoms and 0.31 for the noise in the force constants, which add in quadrature to ±0.5 cm⁻¹.

So the mode at 1151 cm⁻¹ (Ag) moves by 0.00 for the finer mesh, 0.15 for the higher cutoff, 4.61 for freezing the mode in place of single atoms and 0.08 for the noise in the force constants, which add in quadrature to ±4.7 cm⁻¹.

A frozen mode moves its atoms further than the force constants' step does, so in a stiff bond the change from freezing it is largely that longer step's anharmonicity, and overstates the error.

The error bars are numerical, and rounded up. They leave out the functional's own error, which is usually the larger, and all effects of temperature.

### Against the learned potential

The search kept no frequencies for this cell, so they can't be compared.


```
Our DFT code, r²SCAN+rVV10, a relaxation of the cell and the atoms: 30 atoms (P-1 at rest), 5×5×3 k-points, 500 eV, 8 s on one NVIDIA H100 GPU
Our DFT code, r²SCAN+rVV10, the forces and stress at rest: 30 atoms (P-1 at rest), 5×5×3 k-points, 500 eV, 4 s on one NVIDIA H100 GPU
Our DFT code, r²SCAN+rVV10, the forces of a displaced cell: 30 atoms (P-1 at rest), 5×5×3 k-points, 500 eV, 4 s (median of 90 runs) on one NVIDIA H100 GPU
Our DFT code, r²SCAN+rVV10, the forces of a frozen mode: 30 atoms (P-1 at rest), 5×5×3 k-points, 500 eV, 3 s (median of 4 runs) on one NVIDIA H100 GPU
Our DFT code, r²SCAN+rVV10, the forces of a frozen mode: 30 atoms (P-1 at rest), 8×8×5 k-points, 500 eV, 6 s (median of 4 runs) on one NVIDIA H100 GPU
Our DFT code, r²SCAN+rVV10, the forces of a frozen mode: 30 atoms (P-1 at rest), 5×5×3 k-points, 650 eV, 4 s (median of 4 runs) on one NVIDIA H100 GPU
```

### Limits

Only Γ was calculated, so these modes say nothing of distortions that enlarge the cell. They are harmonic, at 0 K.

## The vibrations under pressure: polymorph S38 of Ag4B2OF8

The modes are from r²SCAN+rVV10, in our DFT code.

Pressure shortens bonds and usually raises their frequencies, and a mode that falls instead may point to a coming distortion. The elastic constants and the atoms' shifts under strain, from strained cells, gave the cell and the atoms for a small pressure of each sign. Each of those cells then had its force constants calculated as the relaxed one had, by displacements of 0.015 Å in r²SCAN+rVV10, in our DFT code.

### The squeezed cell

Its vectors, as rows in Å, are:

```
 6.6538  -0.0230  -0.0080
-2.9502   5.9604   0.0127
-1.0944  -1.5731   9.1495
```

It returned this stress in GPa, positive in tension:

```
-0.6930  -0.0042  -0.0004
-0.0042  -0.6945  -0.0004
-0.0004  -0.0004  -0.6861
```

So its pressure is +0.6929 GPa from the relaxed cell's -0.0017, at a volume -1.20% from it. The largest force left on an atom is 6.5 meV/Å. Its displaced cells returned these forces in eV/Å, with the shifts in Å:

```
at rest
B1 0.00110 0.00213 0.00114
B2 0.00227 -0.00039 -0.00053
B3 -0.00227 0.00039 0.00053
B4 -0.00110 -0.00213 -0.00114
O1 -0.00209 0.00032 -0.00193
O2 0.00209 -0.00032 0.00193
F1 -0.00004 0.00379 0.00298
F2 0.00013 0.00347 -0.00350
F3 -0.00013 -0.00347 0.00350
F4 0.00004 -0.00379 -0.00298
F5 0.00076 0.00063 -0.00010
F6 0.00036 0.00061 -0.00085
F7 0.00186 0.00082 -0.00260
F8 0.00140 -0.00094 0.00414
F9 -0.00140 0.00094 -0.00414
F10 -0.00186 -0.00082 0.00260
F11 -0.00304 0.00032 0.00114
F12 -0.00603 0.00208 -0.00110
F13 0.00603 -0.00208 0.00110
F14 0.00304 -0.00032 -0.00114
F15 -0.00036 -0.00061 0.00085
F16 -0.00076 -0.00063 0.00010
Ag1 -0.00016 0.00116 -0.00126
Ag2 0.00016 -0.00116 0.00126
Ag3 0.00000 0.00000 0.00000
Ag4 0.00000 0.00000 0.00000
Ag5 0.00145 0.00233 -0.00046
Ag6 0.00159 0.00216 -0.00043
Ag7 -0.00159 -0.00216 0.00043
Ag8 -0.00145 -0.00233 0.00046

B1 moved by 0.01500 -0.00005 -0.00002
B1 -0.48577 -0.04785 0.03859
B2 0.00302 -0.00691 0.00529
B3 0.02651 0.04423 0.00651
B4 -0.00428 -0.00593 -0.00289
O1 0.10059 0.06885 -0.04512
O2 0.00600 0.00100 -0.00025
F1 -0.00028 0.00726 0.00458
F2 -0.00516 -0.00967 -0.00113
F3 -0.00176 -0.00014 -0.00271
F4 0.06695 0.02390 0.01667
F5 -0.00733 -0.00020 0.00250
F6 0.00336 -0.00057 -0.00090
F7 0.00304 0.00115 -0.00354
F8 0.10235 -0.01944 0.06081
F9 -0.00079 0.00174 -0.00336
F10 0.00007 -0.00796 -0.00583
F11 0.17701 -0.03957 -0.05192
F12 -0.00878 0.00270 -0.00171
F13 -0.00421 -0.00545 -0.00005
F14 0.00342 -0.00086 0.00011
F15 -0.00285 0.00668 0.00166
F16 -0.00014 -0.00176 0.00039
Ag1 -0.00303 0.00429 -0.00455
Ag2 0.00139 -0.00253 0.00230
Ag3 0.00403 0.00207 0.00358
Ag4 -0.00324 -0.00257 -0.01352
Ag5 0.00236 -0.01487 0.00057
Ag6 0.00307 0.00477 0.00404
Ag7 0.02761 0.00097 0.00085
Ag8 -0.00317 -0.00338 -0.01098

B1 moved by -0.01500 0.00005 0.00002
B1 0.47368 0.06186 -0.01997
B2 0.00152 0.00601 -0.00625
B3 -0.03096 -0.04398 -0.00526
B4 0.00211 0.00171 0.00066
O1 -0.10544 -0.07172 0.04347
O2 -0.00182 -0.00163 0.00407
F1 0.00016 0.00029 0.00134
F2 0.00541 0.01637 -0.00589
F3 0.00150 -0.00676 0.00958
F4 -0.06740 -0.03238 -0.02340
F5 0.00884 0.00147 -0.00263
F6 -0.00265 0.00178 -0.00083
F7 0.00069 0.00049 -0.00169
F8 -0.10397 0.02031 -0.05990
F9 -0.00203 0.00016 -0.00494
F10 -0.00380 0.00632 0.01105
F11 -0.16320 0.03279 0.04373
F12 -0.00332 0.00149 -0.00051
F13 0.01627 0.00137 0.00225
F14 0.00268 0.00021 -0.00239
F15 0.00214 -0.00789 0.00006
F16 -0.00138 0.00050 -0.00019
Ag1 0.00266 -0.00201 0.00205
Ag2 -0.00106 0.00021 0.00024
Ag3 -0.00400 -0.00206 -0.00357
Ag4 0.00322 0.00258 0.01354
Ag5 0.00061 0.01943 -0.00151
Ag6 0.00002 -0.00045 -0.00497
Ag7 -0.03080 -0.00521 -0.00003
Ag8 0.00031 -0.00128 0.01188

B1 moved by -0.00665 0.01344 0.00003
B1 0.15965 -0.47031 0.00854
B2 0.00157 0.00415 -0.00355
B3 0.02344 0.04340 0.00504
B4 -0.00311 0.00216 0.00071
O1 0.01638 0.12575 -0.04265
O2 0.00422 -0.00639 0.00175
F1 0.00054 0.00468 0.00086
F2 -0.00272 -0.00691 0.00024
F3 0.00001 -0.00204 0.00767
F4 -0.00022 0.14007 0.05666
F5 0.00692 0.00192 -0.00253
F6 -0.00106 0.00273 -0.00018
F7 0.00210 0.00067 -0.00189
F8 -0.06804 0.07840 -0.05843
F9 -0.00038 0.00043 -0.00424
F10 -0.00434 -0.00802 -0.00267
F11 -0.10441 0.08124 0.03528
F12 -0.00642 -0.00032 -0.00037
F13 -0.00541 -0.00603 -0.00496
F14 0.00344 -0.00212 -0.00133
F15 0.00270 -0.00763 0.00195
F16 -0.00170 -0.00012 0.00017
Ag1 0.00556 0.00182 -0.00273
Ag2 -0.00100 -0.00008 -0.00001
Ag3 -0.00281 -0.00223 -0.00185
Ag4 0.00134 0.00150 0.01090
Ag5 -0.01383 0.03485 -0.00369
Ag6 0.00759 0.00297 0.01011
Ag7 -0.01845 -0.00761 0.00051
Ag8 -0.00155 -0.00694 -0.00931

B1 moved by 0.00665 -0.01344 -0.00003
B1 -0.16413 0.46967 -0.00470
B2 0.00303 -0.00488 0.00257
B3 -0.02850 -0.04273 -0.00366
B4 0.00088 -0.00646 -0.00291
O1 -0.02353 -0.12759 0.04161
O2 -0.00006 0.00573 0.00194
F1 -0.00062 0.00292 0.00508
F2 0.00300 0.01366 -0.00729
F3 -0.00028 -0.00494 -0.00072
F4 0.00381 -0.13902 -0.05544
F5 -0.00541 -0.00065 0.00233
F6 0.00178 -0.00150 -0.00155
F7 0.00163 0.00094 -0.00334
F8 0.06672 -0.07843 0.06046
F9 -0.00245 0.00150 -0.00406
F10 0.00070 0.00638 0.00786
F11 0.10903 -0.08341 -0.03844
F12 -0.00568 0.00448 -0.00184
F13 0.01748 0.00186 0.00714
F14 0.00267 0.00148 -0.00096
F15 -0.00344 0.00640 -0.00012
F16 0.00019 -0.00114 0.00003
Ag1 -0.00588 0.00042 0.00024
Ag2 0.00131 -0.00226 0.00254
Ag3 0.00284 0.00227 0.00188
Ag4 -0.00135 -0.00145 -0.01088
Ag5 0.01680 -0.03012 0.00274
Ag6 -0.00447 0.00133 -0.01103
Ag7 0.01525 0.00324 0.00031
Ag8 -0.00135 0.00230 0.01019

B1 moved by -0.00176 -0.00252 0.01468
B1 0.10107 0.12741 -0.50743
B2 0.00294 -0.00064 0.00902
B3 -0.03084 -0.04073 -0.04839
B4 -0.00178 -0.00105 0.01033
O1 -0.07904 -0.11802 0.16883
O2 0.00095 0.00067 -0.00213
F1 0.00246 0.00004 0.00103
F2 0.00244 0.01819 -0.00230
F3 -0.00253 -0.00185 0.00302
F4 0.01157 0.03866 0.10058
F5 0.00092 0.00180 -0.00333
F6 -0.00016 0.00198 -0.01126
F7 0.00090 0.00041 -0.00921
F8 0.04564 -0.04133 0.14447
F9 -0.00147 0.00088 -0.01044
F10 -0.00403 0.00791 0.02465
F11 -0.06832 0.00930 0.08869
F12 -0.00515 0.00224 -0.00473
F13 0.02673 0.00029 0.01471
F14 0.00370 0.00008 -0.00691
F15 -0.00049 0.00042 0.00089
F16 -0.00051 -0.00192 -0.00620
Ag1 -0.00675 -0.00703 0.00615
Ag2 0.00165 -0.00245 0.00817
Ag3 0.00191 0.00419 0.00701
Ag4 -0.00134 0.00382 0.01440
Ag5 0.00053 0.00364 -0.01456
Ag6 0.00500 0.00468 0.01255
Ag7 -0.00076 -0.00534 -0.01565
Ag8 -0.00523 -0.00627 0.02806

B1 moved by 0.00176 0.00252 -0.01468
B1 -0.08634 -0.11675 0.51348
B2 0.00160 -0.00020 -0.01013
B3 0.02612 0.04118 0.04958
B4 -0.00038 -0.00316 -0.01267
O1 0.06689 0.10603 -0.16570
O2 0.00319 -0.00128 0.00606
F1 -0.00251 0.00749 0.00499
F2 -0.00216 -0.01140 -0.00470
F3 0.00225 -0.00511 0.00401
F4 -0.01069 -0.04290 -0.10527
F5 0.00055 -0.00052 0.00302
F6 0.00091 -0.00078 0.00956
F7 0.00278 0.00124 0.00403
F8 -0.05259 0.04444 -0.14735
F9 -0.00133 0.00100 0.00218
F10 0.00030 -0.00943 -0.01935
F11 0.06660 -0.01042 -0.08775
F12 -0.00689 0.00193 0.00255
F13 -0.01448 -0.00436 -0.01249
F14 0.00237 -0.00069 0.00464
F15 -0.00017 -0.00164 0.00072
F16 -0.00102 0.00067 0.00638
Ag1 0.00649 0.00938 -0.00866
Ag2 -0.00135 0.00012 -0.00560
Ag3 -0.00192 -0.00416 -0.00697
Ag4 0.00139 -0.00386 -0.01440
Ag5 0.00240 0.00097 0.01363
Ag6 -0.00183 -0.00033 -0.01348
Ag7 -0.00242 0.00100 0.01648
Ag8 0.00225 0.00152 -0.02680

B2 moved by 0.01500 -0.00005 -0.00002
B1 0.00190 0.00172 0.00179
B2 -0.51029 -0.02997 -0.03562
B3 0.00576 0.00329 -0.00481
B4 0.02762 0.04065 -0.01922
O1 -0.00728 -0.00098 -0.00226
O2 0.11319 0.07310 0.03616
F1 -0.00713 -0.00897 0.00280
F2 -0.00451 0.00421 0.00072
F3 0.06013 -0.00549 0.00281
F4 0.00283 -0.00564 -0.00147
F5 0.00163 0.00031 0.00117
F6 -0.00461 -0.00096 -0.00466
F7 0.08470 -0.01005 -0.04732
F8 0.00160 -0.00142 0.00327
F9 0.00270 -0.00595 0.00545
F10 -0.00399 -0.00065 0.00310
F11 -0.00352 0.00119 0.00100
F12 0.21756 -0.03474 0.03466
F13 0.00567 -0.00233 0.00331
F14 -0.00848 -0.00324 0.00310
F15 -0.00005 -0.00147 0.00059
F16 -0.00283 0.00345 -0.00239
Ag1 0.00031 0.00040 -0.00097
Ag2 -0.00318 -0.00021 0.00332
Ag3 -0.00353 -0.00016 0.00561
Ag4 0.00270 0.00045 -0.00117
Ag5 -0.00117 0.00269 0.01068
Ag6 0.00473 -0.01783 0.00008
Ag7 -0.00075 -0.00110 0.00002
Ag8 0.02828 -0.00030 0.00025

B2 moved by -0.01500 0.00005 0.00002
B1 0.00038 0.00262 0.00042
B2 0.48842 0.04491 0.02481
B3 -0.01030 -0.00256 0.00576
B4 -0.02978 -0.04545 0.01689
O1 0.00308 0.00160 -0.00147
O2 -0.11093 -0.07936 -0.03495
F1 0.00700 0.01630 0.00321
F2 0.00475 0.00278 -0.00768
F3 -0.06000 -0.00364 0.00596
F4 -0.00277 -0.00196 -0.00449
F5 -0.00011 0.00095 -0.00134
F6 0.00533 0.00218 0.00287
F7 -0.08174 0.01265 0.04561
F8 0.00121 -0.00049 0.00503
F9 -0.00551 0.00785 -0.01380
F10 0.00026 -0.00096 0.00213
F11 -0.00262 -0.00057 0.00129
F12 -0.20092 0.03085 -0.02966
F13 0.00643 -0.00184 -0.00108
F14 0.01460 0.00266 -0.00544
F15 -0.00067 0.00025 0.00111
F16 0.00132 -0.00468 0.00259
Ag1 -0.00060 0.00191 -0.00156
Ag2 0.00342 -0.00214 -0.00082
Ag3 0.00349 0.00018 -0.00565
Ag4 -0.00267 -0.00044 0.00118
Ag5 0.00409 0.00198 -0.01157
Ag6 -0.00148 0.02199 -0.00094
Ag7 -0.00248 -0.00324 0.00089
Ag8 -0.03122 -0.00435 0.00067

B2 moved by -0.00665 0.01344 0.00003
B1 -0.00501 0.00397 0.00020
B2 0.18457 -0.48090 0.01617
B3 -0.00324 -0.00439 0.00509
B4 0.02555 0.04140 -0.01522
O1 0.00020 0.00470 -0.00243
O2 0.01921 0.11977 0.02830
F1 -0.00495 -0.00805 -0.00064
F2 0.00099 0.00216 -0.00675
F3 -0.02151 0.14759 -0.08085
F4 0.00333 -0.00806 -0.00238
F5 0.00001 0.00082 -0.00202
F6 0.00331 0.00204 0.00221
F7 -0.04963 0.07551 0.05333
F8 0.00194 -0.00152 0.00414
F9 -0.00221 -0.00669 0.00249
F10 -0.00269 -0.00039 0.00143
F11 0.00023 0.00123 0.00304
F12 -0.12455 0.08148 -0.02196
F13 0.00558 0.00137 0.00045
F14 -0.00633 -0.00275 0.00776
F15 -0.00125 -0.00020 0.00130
F16 0.00148 -0.00527 0.00008
Ag1 -0.00148 0.00244 -0.00101
Ag2 0.00590 0.00154 0.00310
Ag3 0.00200 -0.00122 -0.00449
Ag4 -0.00214 -0.00182 -0.00018
Ag5 0.00209 0.00049 0.01168
Ag6 -0.01370 0.03715 0.00377
Ag7 0.00396 0.00495 -0.00618
Ag8 -0.02166 -0.00738 -0.00044

B2 moved by 0.00665 -0.01344 -0.00003
B1 0.00720 0.00026 0.00200
B2 -0.18750 0.47263 -0.01177
B3 -0.00132 0.00517 -0.00407
B4 -0.02830 -0.04576 0.01274
O1 -0.00437 -0.00403 -0.00138
O2 -0.01829 -0.12349 -0.02671
F1 0.00483 0.01540 0.00667
F2 -0.00077 0.00478 -0.00021
F3 0.02228 -0.14288 0.07723
F4 -0.00322 0.00051 -0.00352
F5 0.00150 0.00044 0.00186
F6 -0.00258 -0.00081 -0.00393
F7 0.05161 -0.07271 -0.05394
F8 0.00088 -0.00038 0.00417
F9 -0.00051 0.00858 -0.01077
F10 -0.00104 -0.00123 0.00378
F11 -0.00635 -0.00060 -0.00074
F12 0.12450 -0.07927 0.02265
F13 0.00651 -0.00554 0.00175
F14 0.01244 0.00209 -0.01006
F15 0.00054 -0.00102 0.00040
F16 -0.00301 0.00402 0.00002
Ag1 0.00118 -0.00015 -0.00152
Ag2 -0.00563 -0.00392 -0.00061
Ag3 -0.00202 0.00127 0.00447
Ag4 0.00216 0.00185 0.00017
Ag5 0.00079 0.00421 -0.01256
Ag6 0.01693 -0.03274 -0.00457
Ag7 -0.00716 -0.00929 0.00707
Ag8 0.01873 0.00261 0.00137

B2 moved by -0.00176 -0.00252 0.01468
B1 0.00773 0.00133 0.01137
B2 0.04291 0.08622 -0.47775
B3 -0.00879 0.00312 0.00691
B4 -0.00619 -0.01125 -0.04211
O1 -0.00334 -0.00019 -0.00263
O2 0.01652 0.01651 0.11112
F1 0.00183 0.00253 0.00931
F2 0.00052 0.00469 -0.00369
F3 -0.01546 -0.09947 0.14698
F4 -0.00292 -0.00365 -0.00620
F5 0.00203 -0.00066 -0.01062
F6 0.00017 0.00063 -0.00245
F7 -0.05307 0.02259 0.16426
F8 -0.00001 -0.00061 -0.00127
F9 0.00204 0.00036 0.00858
F10 -0.00098 -0.00177 -0.00291
F11 -0.00495 0.00073 -0.00525
F12 0.00999 -0.01397 0.06576
F13 0.00995 -0.00393 -0.00380
F14 -0.00333 0.00164 0.01012
F15 -0.00012 0.00012 -0.00614
F16 -0.00032 -0.00190 0.00077
Ag1 -0.00168 0.00220 0.00437
Ag2 0.00737 0.00582 0.00828
Ag3 0.00327 -0.00314 0.01042
Ag4 -0.00195 -0.00283 0.00663
Ag5 0.00470 0.00936 0.01356
Ag6 0.00795 -0.00662 -0.01667
Ag7 -0.00569 -0.00850 0.01459
Ag8 -0.00820 0.00062 -0.01156

B2 moved by 0.00176 0.00252 -0.01468
B1 -0.00559 0.00298 -0.00900
B2 -0.02752 -0.11133 0.46917
B3 0.00439 -0.00239 -0.00574
B4 0.00402 0.00709 0.03934
O1 -0.00084 0.00083 -0.00132
O2 -0.01191 -0.01585 -0.10588
F1 -0.00196 0.00486 -0.00334
F2 -0.00027 0.00230 -0.00338
F3 0.01485 0.10770 -0.15018
F4 0.00296 -0.00394 0.00014
F5 -0.00048 0.00187 0.01045
F6 0.00052 0.00059 0.00084
F7 0.04773 -0.01378 -0.15220
F8 0.00280 -0.00128 0.00952
F9 -0.00483 0.00153 -0.01672
F10 -0.00275 0.00014 0.00809
F11 -0.00110 -0.00014 0.00753
F12 -0.02388 0.01896 -0.06866
F13 0.00201 -0.00020 0.00601
F14 0.00942 -0.00227 -0.01233
F15 -0.00060 -0.00132 0.00787
F16 -0.00121 0.00070 -0.00049
Ag1 0.00138 0.00009 -0.00693
Ag2 -0.00704 -0.00813 -0.00580
Ag3 -0.00322 0.00312 -0.01038
Ag4 0.00194 0.00285 -0.00666
Ag5 -0.00185 -0.00483 -0.01457
Ag6 -0.00478 0.01092 0.01578
Ag7 0.00250 0.00424 -0.01369
Ag8 0.00532 -0.00532 0.01250

O1 moved by 0.01500 -0.00005 -0.00002
B1 0.10456 0.07749 -0.04982
B2 -0.00291 -0.00041 -0.00247
B3 0.10875 0.07278 0.03979
B4 0.00284 0.00224 -0.00108
O1 -0.31722 -0.27773 0.02108
O2 0.00411 -0.00324 0.00631
F1 -0.00100 0.00017 0.00016
F2 0.00008 0.04041 -0.00802
F3 0.00352 -0.00366 0.00438
F4 0.00770 0.03976 -0.00277
F5 0.00258 0.00075 0.00006
F6 -0.00058 0.00098 -0.00254
F7 0.00310 0.00069 -0.00205
F8 -0.01350 -0.00903 0.01226
F9 -0.00212 0.00027 -0.00377
F10 -0.01601 0.00052 0.00582
F11 0.04950 0.02442 -0.04884
F12 -0.00293 0.00235 -0.00143
F13 0.07480 0.03076 0.03680
F14 0.00231 -0.00077 -0.00167
F15 0.00137 -0.00121 0.00117
F16 -0.00093 -0.00030 0.00048
Ag1 -0.00050 -0.00059 -0.00124
Ag2 0.00014 -0.00106 0.00121
Ag3 -0.00006 0.00043 -0.00156
Ag4 0.00038 0.00091 0.00271
Ag5 -0.00217 0.00364 0.00024
Ag6 -0.00031 0.00029 -0.00155
Ag7 -0.00622 -0.00063 -0.00189
Ag8 0.00072 -0.00023 -0.00179

O1 moved by -0.01500 0.00005 0.00002
B1 -0.10148 -0.06838 0.04902
B2 0.00745 -0.00036 0.00133
B3 -0.11539 -0.07885 -0.04181
B4 -0.00500 -0.00646 -0.00123
O1 0.31472 0.28068 -0.01676
O2 0.00009 0.00251 -0.00237
F1 0.00094 0.00742 0.00585
F2 0.00052 -0.03370 0.00098
F3 -0.00372 -0.00327 0.00267
F4 -0.00790 -0.04684 -0.00327
F5 -0.00106 0.00052 -0.00028
F6 0.00127 0.00023 0.00090
F7 0.00059 0.00096 -0.00314
F8 0.01639 0.00664 -0.00336
F9 -0.00068 0.00161 -0.00450
F10 0.01242 -0.00166 -0.00008
F11 -0.05438 -0.02305 0.04961
F12 -0.00912 0.00180 -0.00075
F13 -0.06486 -0.03613 -0.03592
F14 0.00375 0.00015 -0.00062
F15 -0.00208 -0.00003 0.00050
F16 -0.00058 -0.00095 -0.00028
Ag1 0.00019 0.00289 -0.00128
Ag2 0.00017 -0.00125 0.00131
Ag3 0.00004 -0.00043 0.00156
Ag4 -0.00036 -0.00090 -0.00269
Ag5 0.00513 0.00108 -0.00117
Ag6 0.00348 0.00401 0.00068
Ag7 0.00303 -0.00376 0.00278
Ag8 -0.00357 -0.00448 0.00229

O1 moved by -0.00665 0.01344 0.00003
B1 0.02084 0.12919 -0.04593
B2 0.00340 0.00337 0.00035
B3 0.01449 0.12043 0.03118
B4 -0.00168 -0.00954 -0.00113
O1 -0.11323 -0.38414 0.02395
O2 -0.00131 0.00291 -0.00278
F1 -0.00240 0.01037 0.00628
F2 0.02937 0.06607 -0.01152
F3 -0.00009 -0.00514 0.00387
F4 0.03413 0.05187 -0.00320
F5 -0.00022 0.00143 -0.00039
F6 0.00115 -0.00025 -0.00241
F7 0.00208 0.00007 -0.00286
F8 0.00393 0.02732 -0.04630
F9 -0.00168 0.00281 -0.00431
F10 0.00858 0.02648 0.04659
F11 -0.00512 -0.01720 0.00564
F12 -0.00645 0.00122 -0.00156
F13 0.00591 -0.01982 -0.00023
F14 0.00218 0.00121 -0.00125
F15 -0.00097 0.00040 0.00141
F16 -0.00069 -0.00064 0.00108
Ag1 -0.00281 -0.00095 -0.00148
Ag2 0.00087 -0.00174 0.00142
Ag3 0.00011 0.00125 0.00016
Ag4 0.00007 0.00088 0.00006
Ag5 0.00683 -0.00228 -0.00003
Ag6 -0.00085 -0.00009 -0.00157
Ag7 0.00405 -0.00699 0.00031
Ag8 -0.00053 0.00151 0.00460

O1 moved by 0.00665 -0.01344 -0.00003
B1 -0.01435 -0.12184 0.04492
B2 0.00110 -0.00423 -0.00143
B3 -0.02376 -0.12320 -0.03250
B4 -0.00051 0.00528 -0.00122
O1 0.10944 0.38548 -0.02101
O2 0.00560 -0.00359 0.00674
F1 0.00226 -0.00268 -0.00018
F2 -0.03007 -0.06064 0.00475
F3 -0.00019 -0.00180 0.00311
F4 -0.03308 -0.05825 -0.00282
F5 0.00171 -0.00020 0.00019
F6 -0.00045 0.00145 0.00074
F7 0.00163 0.00157 -0.00234
F8 -0.00091 -0.02899 0.05355
F9 -0.00111 -0.00093 -0.00394
F10 -0.01268 -0.02830 -0.04224
F11 -0.00151 0.01766 -0.00291
F12 -0.00558 0.00296 -0.00064
F13 0.00679 0.01591 0.00270
F14 0.00389 -0.00181 -0.00102
F15 0.00027 -0.00159 0.00029
F16 -0.00083 -0.00061 -0.00088
Ag1 0.00250 0.00327 -0.00105
Ag2 -0.00056 -0.00058 0.00111
Ag3 -0.00010 -0.00125 -0.00017
Ag4 -0.00008 -0.00089 -0.00009
Ag5 -0.00397 0.00688 -0.00089
Ag6 0.00402 0.00442 0.00067
Ag7 -0.00717 0.00273 0.00059
Ag8 -0.00231 -0.00624 -0.00405

O1 moved by -0.00176 -0.00252 0.01468
B1 -0.06250 -0.09781 0.16706
B2 0.00270 -0.00186 -0.00114
B3 0.00671 0.00959 0.10814
B4 -0.00390 -0.00276 -0.00571
O1 0.09604 0.15597 -0.39961
O2 0.00659 -0.00348 0.00042
F1 -0.00424 0.01096 0.00178
F2 -0.01325 -0.03903 -0.01525
F3 0.00122 -0.00282 0.00135
F4 -0.00378 -0.01276 -0.02226
F5 -0.00020 0.00058 0.00268
F6 0.00268 0.00152 -0.00021
F7 0.00452 0.00065 0.00127
F8 0.00698 -0.05460 0.05530
F9 -0.00106 0.00160 -0.00030
F10 0.00617 0.04505 0.03432
F11 -0.05330 -0.01737 0.02629
F12 -0.01098 0.00047 0.00079
F13 0.02022 0.00684 -0.00941
F14 0.00406 -0.00409 0.00282
F15 -0.00032 -0.00124 0.00324
F16 -0.00096 0.00003 0.00563
Ag1 0.00030 0.00208 -0.00538
Ag2 -0.00015 -0.00089 -0.00326
Ag3 -0.00063 -0.00099 -0.00471
Ag4 0.00005 -0.00053 -0.00667
Ag5 0.00155 0.00239 0.00606
Ag6 0.00199 0.00264 -0.00159
Ag7 -0.00200 -0.00010 0.00804
Ag8 -0.00453 -0.00010 0.05029

O1 moved by 0.00176 0.00252 -0.01468
B1 0.07247 0.11469 -0.17076
B2 0.00183 0.00110 0.00010
B3 -0.01127 -0.00832 -0.10511
B4 0.00170 -0.00151 0.00343
O1 -0.10932 -0.17026 0.39732
O2 -0.00237 0.00279 0.00337
F1 0.00409 -0.00331 0.00415
F2 0.01354 0.04567 0.00797
F3 -0.00145 -0.00414 0.00562
F4 0.00385 0.00537 0.01651
F5 0.00171 0.00066 -0.00288
F6 -0.00189 -0.00026 -0.00164
F7 -0.00076 0.00097 -0.00644
F8 -0.00456 0.05467 -0.04870
F9 -0.00175 0.00030 -0.00797
F10 -0.00997 -0.04767 -0.02945
F11 0.04864 0.01839 -0.02441
F12 -0.00115 0.00364 -0.00297
F13 -0.00762 -0.01085 0.01199
F14 0.00203 0.00339 -0.00508
F15 -0.00039 0.00004 -0.00151
F16 -0.00056 -0.00128 -0.00541
Ag1 -0.00063 0.00020 0.00286
Ag2 0.00046 -0.00143 0.00578
Ag3 0.00063 0.00101 0.00469
Ag4 -0.00004 0.00054 0.00668
Ag5 0.00136 0.00223 -0.00698
Ag6 0.00115 0.00163 0.00072
Ag7 -0.00119 -0.00421 -0.00720
Ag8 0.00144 -0.00407 -0.04470

F1 moved by 0.01500 -0.00005 -0.00002
B1 0.00087 0.00267 0.00378
B2 -0.00476 -0.00918 -0.00098
B3 0.00055 0.00546 -0.00123
B4 0.06578 0.02818 0.02322
O1 -0.00305 -0.00279 -0.00688
O2 0.00967 0.04082 0.00610
F1 -0.10613 -0.04767 -0.04533
F2 0.00311 -0.00252 -0.00091
F3 0.00956 0.00929 0.00162
F4 0.00418 -0.00447 -0.00614
F5 0.00059 0.00086 -0.00058
F6 0.00005 -0.00085 0.00170
F7 0.00235 0.00240 -0.00155
F8 0.00022 -0.00054 0.00406
F9 0.01060 0.01873 0.03638
F10 -0.00222 -0.00203 0.00289
F11 -0.00198 0.00035 0.00088
F12 -0.00533 0.00274 -0.00122
F13 0.00587 -0.00177 0.00168
F14 0.00713 -0.03415 -0.03140
F15 -0.00093 -0.00053 0.00160
F16 0.00038 -0.00086 -0.00016
Ag1 -0.00054 0.00120 -0.00199
Ag2 0.00087 -0.00137 0.00146
Ag3 -0.00059 -0.00041 -0.00097
Ag4 0.00025 0.00043 0.00079
Ag5 0.00209 0.00228 0.00122
Ag6 -0.00301 0.00246 0.00072
Ag7 -0.00051 -0.00214 0.00590
Ag8 0.00494 -0.00661 0.00533

F1 moved by -0.01500 0.00005 0.00002
B1 0.00133 0.00161 -0.00146
B2 0.00934 0.00861 -0.00011
B3 -0.00510 -0.00468 0.00234
B4 -0.06859 -0.03234 -0.02543
O1 -0.00110 0.00341 0.00298
O2 -0.00593 -0.04144 -0.00224
F1 0.10697 0.05521 0.05068
F2 -0.00293 0.00961 -0.00617
F3 -0.01014 -0.01667 0.00536
F4 -0.00396 -0.00312 0.00004
F5 0.00093 0.00039 0.00038
F6 0.00066 0.00205 -0.00339
F7 0.00137 -0.00080 -0.00365
F8 0.00258 -0.00135 0.00420
F9 -0.01364 -0.01659 -0.04407
F10 -0.00149 0.00039 0.00229
F11 -0.00410 0.00026 0.00138
F12 -0.00677 0.00138 -0.00097
F13 0.00618 -0.00239 0.00049
F14 -0.00072 0.03364 0.02925
F15 0.00022 -0.00068 0.00008
F16 -0.00188 -0.00039 0.00036
Ag1 0.00023 0.00111 -0.00052
Ag2 -0.00056 -0.00095 0.00107
Ag3 0.00059 0.00041 0.00098
Ag4 -0.00025 -0.00042 -0.00076
Ag5 0.00081 0.00237 -0.00217
Ag6 0.00620 0.00183 -0.00163
Ag7 -0.00256 -0.00220 -0.00508
Ag8 -0.00772 0.00168 -0.00426

F1 moved by -0.00665 0.01344 0.00003
B1 0.00429 0.00427 -0.00259
B2 -0.00589 -0.01374 -0.00572
B3 -0.00515 -0.00688 0.00040
B4 -0.00308 0.14082 0.05856
O1 -0.00482 0.00652 0.00709
O2 0.03803 0.05600 0.00928
F1 -0.00214 -0.24233 -0.11046
F2 -0.00233 0.00761 -0.00724
F3 0.00555 0.00420 0.00160
F4 -0.00236 -0.00521 -0.00128
F5 0.00090 0.00058 0.00054
F6 0.00030 0.00300 -0.00521
F7 0.00203 0.00331 -0.00084
F8 0.00116 -0.00168 0.00540
F9 0.00587 -0.01238 -0.00313
F10 -0.00181 0.00077 0.00380
F11 -0.00431 0.00064 0.00219
F12 -0.00087 0.00492 0.00002
F13 0.00654 -0.00025 0.00112
F14 -0.02367 0.04837 0.05350
F15 -0.00002 -0.00129 0.00192
F16 -0.00164 -0.00111 0.00098
Ag1 -0.00002 0.00151 -0.00165
Ag2 -0.00035 -0.00009 0.00086
Ag3 -0.00007 -0.00044 -0.00084
Ag4 0.00009 -0.00119 -0.00323
Ag5 0.00170 0.00347 0.00188
Ag6 0.00340 0.00430 0.00088
Ag7 -0.00434 -0.00282 -0.00533
Ag8 -0.00698 -0.00090 -0.00252

F1 moved by 0.00665 -0.01344 -0.00003
B1 -0.00217 -0.00012 0.00496
B2 0.01060 0.01301 0.00469
B3 0.00068 0.00780 0.00071
B4 0.00477 -0.13638 -0.05326
O1 0.00076 -0.00605 -0.01126
O2 -0.03308 -0.05601 -0.00527
F1 -0.00223 0.24045 0.10742
F2 0.00249 -0.00066 0.00016
F3 -0.00584 -0.01108 0.00538
F4 0.00247 -0.00233 -0.00472
F5 0.00061 0.00067 -0.00076
F6 0.00039 -0.00180 0.00364
F7 0.00168 -0.00170 -0.00439
F8 0.00162 -0.00018 0.00287
F9 -0.00910 0.01392 -0.00587
F10 -0.00190 -0.00246 0.00136
F11 -0.00173 -0.00001 0.00008
F12 -0.01125 -0.00080 -0.00219
F13 0.00549 -0.00391 0.00106
F14 0.02911 -0.04785 -0.05401
F15 -0.00069 0.00008 -0.00020
F16 0.00011 -0.00014 -0.00078
Ag1 -0.00029 0.00079 -0.00088
Ag2 0.00067 -0.00224 0.00166
Ag3 0.00009 0.00046 0.00085
Ag4 -0.00011 0.00121 0.00320
Ag5 0.00122 0.00121 -0.00283
Ag6 -0.00026 0.00001 -0.00173
Ag7 0.00126 -0.00160 0.00631
Ag8 0.00463 -0.00431 0.00380

F1 moved by -0.00176 -0.00252 0.01468
B1 0.00210 0.00011 -0.00074
B2 0.00509 -0.00012 0.00620
B3 -0.00082 0.00210 -0.00184
B4 0.00675 0.03857 0.10176
O1 -0.00412 0.00189 -0.00378
O2 -0.00614 -0.01960 -0.01962
F1 -0.02713 -0.08487 -0.16798
F2 0.00359 -0.00177 -0.00414
F3 0.00023 -0.00275 -0.00139
F4 -0.00329 -0.00300 -0.00219
F5 0.00075 0.00094 0.00119
F6 0.00012 0.00029 0.00223
F7 0.00237 -0.00012 -0.00594
F8 -0.00084 -0.00009 0.00628
F9 0.03664 0.02928 0.04347
F10 -0.00142 -0.00170 0.00474
F11 -0.00303 0.00076 0.00274
F12 -0.00831 0.00220 -0.00296
F13 0.00535 -0.00057 0.00220
F14 -0.01644 0.04247 0.02129
F15 -0.00072 -0.00119 0.00536
F16 -0.00103 -0.00094 0.00173
Ag1 -0.00057 0.00134 -0.00413
Ag2 0.00131 -0.00007 -0.00108
Ag3 -0.00025 -0.00105 -0.00294
Ag4 -0.00042 -0.00043 -0.00427
Ag5 0.00185 0.00303 -0.00011
Ag6 0.00121 0.00315 0.00396
Ag7 0.00320 -0.00097 0.01446
Ag8 0.00396 -0.00691 0.00548

F1 moved by 0.00176 0.00252 -0.01468
B1 0.00007 0.00418 0.00299
B2 -0.00043 -0.00052 -0.00713
B3 -0.00375 -0.00134 0.00289
B4 -0.00780 -0.03863 -0.10241
O1 0.00000 -0.00129 0.00000
O2 0.00996 0.01813 0.02353
F1 0.02563 0.08770 0.17242
F2 -0.00341 0.00881 -0.00280
F3 -0.00049 -0.00427 0.00847
F4 0.00347 -0.00459 -0.00378
F5 0.00075 0.00031 -0.00137
F6 0.00060 0.00092 -0.00398
F7 0.00134 0.00174 0.00069
F8 0.00371 -0.00183 0.00198
F9 -0.03831 -0.02653 -0.05078
F10 -0.00231 0.00009 0.00045
F11 -0.00306 -0.00014 -0.00046
F12 -0.00379 0.00194 0.00074
F13 0.00673 -0.00363 -0.00001
F14 0.02231 -0.04239 -0.02370
F15 0.00002 -0.00001 -0.00370
F16 -0.00047 -0.00031 -0.00157
Ag1 0.00027 0.00098 0.00164
Ag2 -0.00100 -0.00225 0.00366
Ag3 0.00024 0.00105 0.00297
Ag4 0.00043 0.00043 0.00431
Ag5 0.00106 0.00165 -0.00096
Ag6 0.00194 0.00116 -0.00483
Ag7 -0.00687 -0.00356 -0.01463
Ag8 -0.00680 0.00218 -0.00466

F2 moved by 0.01500 -0.00005 -0.00002
B1 -0.00413 -0.00354 0.00180
B2 -0.00237 -0.00173 -0.00092
B3 0.05785 0.00459 -0.00627
B4 -0.00273 -0.00277 -0.00392
O1 -0.00256 0.03303 -0.00979
O2 0.00576 0.00154 0.00407
F1 0.00304 0.00255 0.00678
F2 -0.08901 -0.00235 0.00488
F3 0.00015 -0.00330 0.00395
F4 0.00975 0.00722 0.00045
F5 0.00098 -0.00048 -0.00101
F6 0.00029 0.00073 -0.00106
F7 0.00258 0.00105 -0.00267
F8 0.00190 -0.00017 0.00322
F9 -0.00055 0.00087 -0.00336
F10 -0.00832 0.00953 -0.02156
F11 -0.00289 0.00063 0.00117
F12 -0.00254 -0.00008 -0.00358
F13 0.02779 -0.04370 0.03490
F14 0.00319 -0.00071 0.00201
F15 0.00060 -0.00037 0.00076
F16 -0.00096 -0.00050 -0.00057
Ag1 0.00020 0.00098 -0.00143
Ag2 0.00022 -0.00102 0.00155
Ag3 0.00024 0.00018 -0.00027
Ag4 -0.00016 -0.00018 0.00014
Ag5 -0.00165 0.00196 -0.00162
Ag6 0.00361 0.00333 -0.00306
Ag7 0.00066 -0.00498 -0.00404
Ag8 -0.00087 -0.00226 -0.00055

F2 moved by -0.01500 0.00005 0.00002
B1 0.00639 0.00798 0.00044
B2 0.00691 0.00089 -0.00017
B3 -0.06230 -0.00504 0.00834
B4 0.00055 -0.00147 0.00159
O1 -0.00208 -0.03261 0.00602
O2 -0.00150 -0.00216 -0.00016
F1 -0.00304 0.00495 -0.00072
F2 0.09027 0.01058 -0.01275
F3 -0.00041 -0.00365 0.00304
F4 -0.00995 -0.01517 -0.00651
F5 0.00053 0.00173 0.00081
F6 0.00043 0.00048 -0.00063
F7 0.00112 0.00060 -0.00251
F8 0.00091 -0.00175 0.00506
F9 -0.00224 0.00101 -0.00490
F10 0.00417 -0.01124 0.02701
F11 -0.00322 -0.00002 0.00113
F12 -0.00954 0.00430 0.00146
F13 -0.01585 0.04030 -0.03333
F14 0.00290 0.00009 -0.00423
F15 -0.00131 -0.00083 0.00095
F16 -0.00056 -0.00075 0.00079
Ag1 -0.00052 0.00132 -0.00110
Ag2 0.00009 -0.00129 0.00096
Ag3 -0.00024 -0.00017 0.00025
Ag4 0.00017 0.00018 -0.00016
Ag5 0.00463 0.00268 0.00069
Ag6 -0.00037 0.00095 0.00224
Ag7 -0.00389 0.00054 0.00484
Ag8 -0.00204 -0.00240 0.00152

F2 moved by -0.00665 0.01344 0.00003
B1 -0.00819 -0.01136 0.01018
B2 0.00495 -0.00077 0.00061
B3 -0.02868 0.14892 -0.07130
B4 0.00260 0.00102 0.00238
O1 0.03181 0.06606 -0.01964
O2 0.00031 -0.00290 0.00127
F1 -0.00670 0.00574 -0.00379
F2 0.03268 -0.25363 0.13882
F3 -0.00010 -0.00079 0.00259
F4 0.00733 0.00468 -0.00013
F5 0.00018 0.00279 0.00261
F6 0.00052 0.00075 -0.00137
F7 0.00177 0.00087 -0.00303
F8 0.00094 0.00240 0.00145
F9 -0.00243 0.00097 -0.00564
F10 0.00891 -0.01156 -0.00946
F11 0.00180 0.00238 -0.00067
F12 -0.00903 0.00214 0.00103
F13 -0.03678 0.04382 -0.04548
F14 0.00110 -0.00191 -0.00467
F15 -0.00137 -0.00111 0.00022
F16 -0.00019 -0.00097 -0.00143
Ag1 -0.00040 0.00198 -0.00041
Ag2 0.00042 -0.00126 0.00181
Ag3 0.00019 -0.00050 0.00200
Ag4 -0.00014 -0.00006 0.00118
Ag5 0.00357 0.00460 -0.00104
Ag6 0.00032 0.00135 0.00017
Ag7 -0.00372 -0.00073 0.00530
Ag8 -0.00166 -0.00291 -0.00358

F2 moved by 0.00665 -0.01344 -0.00003
B1 0.01052 0.01566 -0.00795
B2 -0.00046 0.00005 -0.00172
B3 0.02536 -0.13643 0.06142
B4 -0.00479 -0.00540 -0.00476
O1 -0.03522 -0.06445 0.01538
O2 0.00389 0.00226 0.00259
F1 0.00685 0.00178 0.01001
F2 -0.03381 0.24814 -0.13336
F3 -0.00018 -0.00624 0.00447
F4 -0.00725 -0.01217 -0.00582
F5 0.00134 -0.00158 -0.00289
F6 0.00020 0.00046 -0.00035
F7 0.00194 0.00076 -0.00216
F8 0.00186 -0.00432 0.00684
F9 -0.00035 0.00093 -0.00262
F10 -0.01283 0.00945 0.01554
F11 -0.00793 -0.00177 0.00293
F12 -0.00302 0.00200 -0.00317
F13 0.04768 -0.04690 0.04612
F14 0.00495 0.00134 0.00239
F15 0.00066 -0.00010 0.00146
F16 -0.00133 -0.00026 0.00164
Ag1 0.00008 0.00031 -0.00212
Ag2 -0.00011 -0.00106 0.00072
Ag3 -0.00022 0.00052 -0.00199
Ag4 0.00015 0.00007 -0.00118
Ag5 -0.00066 0.00005 0.00011
Ag6 0.00290 0.00293 -0.00105
Ag7 0.00099 -0.00438 -0.00503
Ag8 -0.00124 -0.00168 0.00453

F2 moved by -0.00176 -0.00252 0.01468
B1 0.00632 0.01115 0.00162
B2 0.00684 -0.00158 -0.00058
B3 -0.01104 -0.10721 0.14287
B4 -0.00752 -0.00097 -0.00214
O1 -0.01296 -0.02993 -0.01087
O2 0.00253 0.00062 -0.00032
F1 0.00321 0.00086 0.00265
F2 0.02060 0.19754 -0.24792
F3 0.00026 -0.00484 0.00173
F4 -0.00516 -0.01059 -0.00994
F5 0.00073 0.00099 0.00267
F6 0.00013 0.00050 0.00235
F7 0.00102 0.00103 -0.00086
F8 0.00056 -0.00228 0.00360
F9 -0.00065 0.00057 -0.00246
F10 -0.02640 -0.03151 0.08054
F11 -0.00335 -0.00097 0.00054
F12 -0.01088 0.00647 0.00215
F13 0.03561 -0.03366 0.01511
F14 0.01025 -0.00050 0.00770
F15 -0.00018 -0.00041 0.00289
F16 -0.00135 -0.00052 0.00540
Ag1 -0.00169 -0.00028 -0.00399
Ag2 0.00036 -0.00111 -0.00154
Ag3 -0.00015 0.00031 -0.00395
Ag4 0.00013 0.00062 -0.00360
Ag5 0.00167 0.00068 0.00389
Ag6 0.00000 0.00140 0.00197
Ag7 -0.00734 0.00746 0.00856
Ag8 -0.00155 -0.00384 0.00194

F2 moved by 0.00176 0.00252 -0.01468
B1 -0.00402 -0.00680 0.00053
B2 -0.00221 0.00081 -0.00043
B3 0.00620 0.12348 -0.15183
B4 0.00523 -0.00325 -0.00003
O1 0.00849 0.02996 0.00745
O2 0.00163 -0.00128 0.00407
F1 -0.00325 0.00666 0.00324
F2 -0.02063 -0.20678 0.25290
F3 -0.00050 -0.00214 0.00521
F4 0.00524 0.00300 0.00385
F5 0.00078 0.00027 -0.00280
F6 0.00058 0.00072 -0.00403
F7 0.00268 0.00060 -0.00434
F8 0.00224 0.00036 0.00475
F9 -0.00214 0.00131 -0.00583
F10 0.02377 0.03127 -0.07870
F11 -0.00275 0.00162 0.00179
F12 -0.00134 -0.00218 -0.00427
F13 -0.02389 0.02982 -0.01268
F14 -0.00388 -0.00014 -0.00966
F15 -0.00052 -0.00082 -0.00113
F16 -0.00018 -0.00075 -0.00516
Ag1 0.00140 0.00261 0.00142
Ag2 -0.00006 -0.00119 0.00403
Ag3 0.00018 -0.00033 0.00392
Ag4 -0.00016 -0.00064 0.00356
Ag5 0.00125 0.00400 -0.00482
Ag6 0.00296 0.00266 -0.00243
Ag7 0.00426 -0.01202 -0.00764
Ag8 -0.00135 -0.00084 -0.00093

F5 moved by 0.01500 -0.00005 -0.00002
B1 -0.00697 0.00502 0.00081
B2 0.00315 -0.00080 0.00081
B3 -0.00432 0.00190 0.00100
B4 -0.00048 -0.00287 -0.00091
O1 -0.00029 0.00013 -0.00270
O2 0.00192 -0.00034 0.00168
F1 -0.00021 0.00387 0.00298
F2 0.00036 0.00290 -0.00360
F3 -0.00033 -0.00293 0.00295
F4 0.00117 -0.00420 -0.00319
F5 -0.06364 0.02649 0.01766
F6 0.01310 -0.00060 0.00315
F7 -0.00068 0.00129 -0.00294
F8 0.01070 -0.00092 0.00841
F9 -0.00158 0.00043 -0.00472
F10 -0.00318 -0.00351 0.00093
F11 0.00582 0.00333 -0.00695
F12 -0.00605 0.00213 -0.00216
F13 0.00696 -0.00377 0.00242
F14 0.00256 0.00007 -0.00070
F15 -0.00411 0.00430 0.00211
F16 -0.01085 0.00140 0.00525
Ag1 0.02211 -0.01443 -0.00423
Ag2 0.01033 0.00989 -0.00916
Ag3 0.02255 -0.03112 -0.01443
Ag4 0.00120 0.00120 -0.00007
Ag5 0.00143 0.00164 -0.00045
Ag6 0.00157 0.00229 -0.00060
Ag7 -0.00054 -0.00060 0.00653
Ag8 -0.00170 -0.00221 0.00013

F5 moved by -0.01500 0.00005 0.00002
B1 0.00918 -0.00074 0.00138
B2 0.00141 -0.00001 -0.00187
B3 -0.00017 -0.00109 0.00006
B4 -0.00172 -0.00138 -0.00135
O1 -0.00392 0.00049 -0.00112
O2 0.00227 -0.00032 0.00214
F1 0.00013 0.00372 0.00300
F2 -0.00010 0.00400 -0.00341
F3 0.00007 -0.00401 0.00403
F4 -0.00109 -0.00337 -0.00275
F5 0.06591 -0.02532 -0.01665
F6 -0.01247 0.00180 -0.00496
F7 0.00441 0.00035 -0.00222
F8 -0.00778 -0.00100 0.00006
F9 -0.00122 0.00147 -0.00356
F10 -0.00049 0.00185 0.00431
F11 -0.01202 -0.00283 0.00951
F12 -0.00603 0.00203 -0.00005
F13 0.00507 -0.00034 -0.00022
F14 0.00353 -0.00072 -0.00160
F15 0.00353 -0.00557 -0.00037
F16 0.00935 -0.00263 -0.00511
Ag1 -0.02409 0.01813 0.00167
Ag2 -0.00966 -0.01165 0.01112
Ag3 -0.02184 0.02969 0.01375
Ag4 -0.00138 -0.00138 -0.00004
Ag5 0.00149 0.00302 -0.00049
Ag6 0.00159 0.00202 -0.00024
Ag7 -0.00274 -0.00375 -0.00586
Ag8 -0.00121 -0.00246 0.00083

F5 moved by -0.00665 0.01344 0.00003
B1 0.00391 0.00178 0.00239
B2 0.00161 -0.00019 -0.00232
B3 0.00228 -0.00311 -0.00098
B4 -0.00237 -0.00179 -0.00254
O1 -0.00278 0.00128 -0.00144
O2 0.00246 -0.00019 0.00267
F1 0.00024 0.00381 0.00331
F2 -0.00095 0.00539 -0.00295
F3 0.00007 -0.00401 0.00381
F4 -0.00067 -0.00420 -0.00329
F5 0.05212 -0.05980 -0.01398
F6 -0.00654 -0.00267 -0.00336
F7 0.00323 -0.00178 -0.00083
F8 -0.00403 -0.00264 0.00068
F9 -0.00082 0.00204 -0.00218
F10 -0.00157 0.00552 0.00605
F11 -0.00333 -0.00254 0.00180
F12 -0.00618 0.00200 0.00025
F13 0.00368 0.00034 -0.00160
F14 0.00391 -0.00008 -0.00102
F15 0.00599 0.00245 -0.00139
F16 0.00555 0.00149 -0.00765
Ag1 -0.02453 0.01662 0.00091
Ag2 0.00154 -0.00212 -0.00015
Ag3 -0.03306 0.04385 0.02055
Ag4 -0.00026 -0.00049 -0.00013
Ag5 0.00057 0.00180 0.00017
Ag6 0.00212 0.00185 0.00076
Ag7 -0.00086 -0.00238 0.00193
Ag8 -0.00133 -0.00226 0.00052

F5 moved by 0.00665 -0.01344 -0.00003
B1 -0.00178 0.00252 -0.00010
B2 0.00296 -0.00064 0.00127
B3 -0.00681 0.00390 0.00192
B4 0.00021 -0.00247 0.00028
O1 -0.00138 -0.00061 -0.00240
O2 0.00172 -0.00046 0.00114
F1 -0.00032 0.00377 0.00266
F2 0.00122 0.00150 -0.00405
F3 -0.00033 -0.00293 0.00317
F4 0.00076 -0.00339 -0.00267
F5 -0.05145 0.06317 0.01609
F6 0.00718 0.00390 0.00159
F7 0.00047 0.00346 -0.00433
F8 0.00681 0.00078 0.00769
F9 -0.00202 -0.00017 -0.00615
F10 -0.00206 -0.00706 -0.00068
F11 -0.00261 0.00317 0.00044
F12 -0.00590 0.00217 -0.00248
F13 0.00836 -0.00446 0.00389
F14 0.00218 -0.00055 -0.00127
F15 -0.00672 -0.00379 0.00308
F16 -0.00704 -0.00244 0.00773
Ag1 0.02211 -0.01305 -0.00350
Ag2 -0.00123 -0.00034 0.00271
Ag3 0.03599 -0.04742 -0.02255
Ag4 0.00021 0.00052 0.00012
Ag5 0.00235 0.00286 -0.00111
Ag6 0.00104 0.00247 -0.00160
Ag7 -0.00234 -0.00201 -0.00135
Ag8 -0.00158 -0.00240 0.00043

F5 moved by -0.00176 -0.00252 0.01468
B1 0.00470 0.00019 -0.00214
B2 0.00340 -0.00183 -0.01111
B3 -0.00517 -0.00043 0.00088
B4 -0.00069 -0.00178 -0.00717
O1 -0.00215 -0.00006 0.00091
O2 0.00244 0.00088 0.00762
F1 -0.00055 0.00423 0.00420
F2 -0.00060 0.00581 -0.00049
F3 -0.00080 -0.00550 0.00841
F4 -0.00031 -0.00279 -0.00112
F5 0.02001 -0.00131 -0.07838
F6 -0.00465 0.00158 0.00067
F7 0.00232 0.00330 0.01070
F8 0.00625 -0.00183 0.00116
F9 -0.00050 0.00078 -0.00147
F10 -0.00260 0.00203 0.00001
F11 -0.01580 -0.00391 0.00499
F12 -0.00595 0.00231 0.00166
F13 0.00878 -0.00717 0.00089
F14 0.00226 -0.00023 0.00099
F15 -0.00142 -0.00060 -0.00558
F16 0.00509 -0.00729 -0.00050
Ag1 0.00263 -0.00131 0.00158
Ag2 -0.01101 -0.01156 0.01243
Ag3 -0.01349 0.01900 0.01149
Ag4 0.00193 0.00071 0.00412
Ag5 0.00026 0.00208 -0.00005
Ag6 0.00155 0.00220 -0.00489
Ag7 0.00565 0.00475 0.04384
Ag8 -0.00158 -0.00222 -0.00367

F5 moved by 0.00176 0.00252 -0.01468
B1 -0.00247 0.00403 0.00446
B2 0.00107 0.00109 0.01006
B3 0.00060 0.00120 0.00025
B4 -0.00148 -0.00240 0.00482
O1 -0.00202 0.00070 -0.00475
O2 0.00174 -0.00157 -0.00375
F1 0.00042 0.00333 0.00170
F2 0.00084 0.00120 -0.00646
F3 0.00054 -0.00145 -0.00140
F4 0.00038 -0.00478 -0.00485
F5 -0.01982 0.00188 0.07531
F6 0.00544 -0.00039 -0.00232
F7 0.00136 -0.00174 -0.01627
F8 -0.00337 -0.00007 0.00700
F9 -0.00231 0.00109 -0.00677
F10 -0.00116 -0.00363 0.00508
F11 0.00936 0.00440 -0.00260
F12 -0.00609 0.00184 -0.00384
F13 0.00333 0.00289 0.00129
F14 0.00382 -0.00041 -0.00325
F15 0.00070 -0.00055 0.00722
F16 -0.00668 0.00606 0.00075
Ag1 -0.00272 0.00347 -0.00410
Ag2 0.01211 0.00993 -0.01043
Ag3 0.01353 -0.01915 -0.01132
Ag4 -0.00192 -0.00070 -0.00410
Ag5 0.00262 0.00257 -0.00085
Ag6 0.00162 0.00210 0.00400
Ag7 -0.00816 -0.00852 -0.03946
Ag8 -0.00130 -0.00245 0.00457

F6 moved by 0.01500 -0.00005 -0.00002
B1 0.00411 0.00202 0.00094
B2 -0.00269 0.00046 -0.00112
B3 -0.00196 -0.00045 0.00066
B4 -0.00360 0.00009 -0.00123
O1 -0.00302 0.00076 0.00036
O2 0.00381 -0.00018 0.00218
F1 -0.00033 0.00356 0.00267
F2 0.00006 0.00362 -0.00371
F3 0.00082 -0.00413 0.00366
F4 -0.00054 -0.00370 -0.00341
F5 0.01348 -0.00069 -0.00391
F6 -0.05732 0.02706 -0.00787
F7 0.00913 0.00191 -0.00217
F8 -0.00064 -0.00048 0.00244
F9 -0.00341 -0.00001 -0.00238
F10 -0.00203 -0.00086 0.00281
F11 -0.00336 0.00050 0.00420
F12 -0.00223 0.00363 0.00359
F13 0.00566 -0.00193 0.00077
F14 0.00457 -0.00490 -0.00461
F15 -0.00933 0.00014 -0.00447
F16 -0.00450 0.00453 -0.00055
Ag1 0.00872 0.01097 0.00876
Ag2 0.02567 -0.01902 0.00288
Ag3 0.00037 0.00035 0.00031
Ag4 0.01588 -0.02424 0.01286
Ag5 0.00124 0.00252 0.00022
Ag6 0.00130 0.00172 -0.00054
Ag7 -0.00216 -0.00204 0.00091
Ag8 0.00231 -0.00121 -0.01425

F6 moved by -0.01500 0.00005 0.00002
B1 -0.00191 0.00223 0.00133
B2 0.00722 -0.00120 0.00014
B3 -0.00258 0.00125 0.00038
B4 0.00142 -0.00433 -0.00105
O1 -0.00118 -0.00012 -0.00423
O2 0.00036 -0.00051 0.00165
F1 0.00028 0.00398 0.00331
F2 0.00020 0.00333 -0.00328
F3 -0.00108 -0.00281 0.00332
F4 0.00061 -0.00388 -0.00255
F5 -0.01207 0.00192 0.00380
F6 0.05948 -0.02658 0.00498
F7 -0.00542 -0.00033 -0.00317
F8 0.00346 -0.00141 0.00584
F9 0.00065 0.00185 -0.00592
F10 -0.00169 -0.00078 0.00239
F11 -0.00274 0.00013 -0.00190
F12 -0.00983 0.00047 -0.00591
F13 0.00641 -0.00224 0.00144
F14 0.00148 0.00431 0.00229
F15 0.00865 -0.00132 0.00624
F16 0.00314 -0.00585 0.00073
Ag1 -0.00879 -0.00821 -0.01078
Ag2 -0.02737 0.01833 -0.00016
Ag3 -0.00048 -0.00045 -0.00024
Ag4 -0.01543 0.02321 -0.01233
Ag5 0.00167 0.00214 -0.00116
Ag6 0.00188 0.00258 -0.00031
Ag7 -0.00102 -0.00228 -0.00008
Ag8 -0.00532 -0.00345 0.01522

F6 moved by -0.00665 0.01344 0.00003
B1 -0.00126 0.00374 0.00261
B2 0.00303 -0.00002 -0.00027
B3 -0.00317 0.00080 0.00102
B4 0.00650 -0.00688 0.00003
O1 -0.00136 -0.00057 -0.00223
O2 0.00081 0.00035 0.00127
F1 -0.00117 0.00559 0.00298
F2 0.00027 0.00361 -0.00345
F3 -0.00035 -0.00358 0.00357
F4 0.00036 -0.00448 -0.00342
F5 -0.00602 -0.00258 0.00176
F6 0.05017 -0.05935 0.00554
F7 -0.00264 -0.00115 -0.00254
F8 0.00248 -0.00301 0.00432
F9 -0.00125 0.00838 -0.00890
F10 -0.00152 -0.00031 0.00135
F11 -0.00304 -0.00060 -0.00338
F12 -0.00528 0.00078 -0.00126
F13 0.00676 -0.00196 0.00133
F14 -0.00146 0.00637 0.00635
F15 0.00431 0.00220 0.00873
F16 0.00536 0.00230 0.00179
Ag1 0.00141 0.00102 0.00073
Ag2 -0.02754 0.01533 0.00061
Ag3 -0.00051 -0.00057 0.00032
Ag4 -0.02477 0.03444 -0.01966
Ag5 0.00224 0.00187 -0.00183
Ag6 0.00082 0.00137 -0.00109
Ag7 -0.00115 -0.00202 0.00043
Ag8 -0.00201 -0.00109 0.00327

F6 moved by 0.00665 -0.01344 -0.00003
B1 0.00350 0.00047 -0.00035
B2 0.00144 -0.00074 -0.00078
B3 -0.00135 -0.00001 0.00002
B4 -0.00875 0.00264 -0.00219
O1 -0.00284 0.00120 -0.00168
O2 0.00340 -0.00098 0.00254
F1 0.00113 0.00191 0.00297
F2 -0.00002 0.00334 -0.00354
F3 0.00009 -0.00336 0.00343
F4 -0.00028 -0.00310 -0.00253
F5 0.00748 0.00389 -0.00190
F6 -0.04933 0.06198 -0.00943
F7 0.00630 0.00278 -0.00275
F8 0.00032 0.00114 0.00392
F9 -0.00145 -0.00634 0.00046
F10 -0.00222 -0.00134 0.00387
F11 -0.00305 0.00125 0.00577
F12 -0.00668 0.00339 -0.00090
F13 0.00531 -0.00220 0.00087
F14 0.00760 -0.00708 -0.00891
F15 -0.00500 -0.00315 -0.00694
F16 -0.00691 -0.00370 -0.00159
Ag1 -0.00171 0.00115 -0.00329
Ag2 0.02553 -0.01639 0.00215
Ag3 0.00048 0.00060 -0.00031
Ag4 0.02697 -0.03726 0.02148
Ag5 0.00066 0.00280 0.00088
Ag6 0.00238 0.00294 0.00024
Ag7 -0.00203 -0.00229 0.00042
Ag8 -0.00097 -0.00357 -0.00195

F6 moved by -0.00176 -0.00252 0.01468
B1 0.00087 0.00262 -0.00938
B2 -0.00057 0.00090 -0.00229
B3 -0.00242 0.00086 -0.00652
B4 -0.00122 -0.00017 -0.00093
O1 -0.00371 -0.00215 -0.00217
O2 0.00233 0.00028 0.00453
F1 0.00268 -0.00008 0.00581
F2 -0.00009 0.00276 -0.00043
F3 -0.00037 -0.00405 0.00532
F4 0.00085 -0.00216 0.00205
F5 0.00344 0.00076 0.00215
F6 -0.00459 0.01195 -0.07850
F7 -0.00362 0.00200 -0.00632
F8 0.00105 -0.00197 0.01389
F9 -0.00017 -0.00536 -0.00611
F10 -0.00258 -0.00084 0.00564
F11 -0.00388 0.00091 0.00672
F12 0.00232 0.00510 0.00109
F13 0.00651 -0.00229 0.00298
F14 0.00155 0.00458 -0.00551
F15 -0.00465 0.00471 0.00081
F16 0.00004 -0.00405 -0.00664
Ag1 0.00754 0.00866 0.00655
Ag2 -0.00561 0.00405 0.00419
Ag3 -0.00180 -0.00034 0.00341
Ag4 0.01608 -0.02303 0.01381
Ag5 0.00159 0.00251 -0.00478
Ag6 0.00273 0.00243 0.00092
Ag7 -0.00179 -0.00253 -0.00435
Ag8 -0.01248 -0.00607 0.05405

F6 moved by 0.00176 0.00252 -0.01468
B1 0.00127 0.00170 0.01167
B2 0.00510 -0.00170 0.00120
B3 -0.00212 -0.00009 0.00766
B4 -0.00094 -0.00412 -0.00143
O1 -0.00041 0.00282 -0.00149
O2 0.00187 -0.00094 -0.00070
F1 -0.00284 0.00776 0.00012
F2 0.00036 0.00419 -0.00660
F3 0.00012 -0.00290 0.00166
F4 -0.00077 -0.00543 -0.00806
F5 -0.00191 0.00051 -0.00240
F6 0.00341 -0.01051 0.08100
F7 0.00748 -0.00038 0.00122
F8 0.00171 0.00005 -0.00534
F9 -0.00268 0.00736 -0.00209
F10 -0.00115 -0.00080 -0.00047
F11 -0.00219 -0.00028 -0.00445
F12 -0.01451 -0.00101 -0.00330
F13 0.00556 -0.00187 -0.00080
F14 0.00453 -0.00531 0.00332
F15 0.00393 -0.00594 0.00081
F16 -0.00158 0.00283 0.00690
Ag1 -0.00758 -0.00608 -0.00898
Ag2 0.00610 -0.00646 -0.00173
Ag3 0.00175 0.00031 -0.00340
Ag4 -0.01559 0.02243 -0.01379
Ag5 0.00131 0.00214 0.00390
Ag6 0.00040 0.00185 -0.00181
Ag7 -0.00137 -0.00179 0.00526
Ag8 0.01076 0.00165 -0.05790

F7 moved by 0.01500 -0.00005 -0.00002
B1 0.00225 0.00296 0.00048
B2 0.08604 -0.01669 -0.04710
B3 -0.00439 -0.00157 0.00086
B4 0.00077 -0.00401 -0.00338
O1 -0.00084 0.00119 0.00103
O2 -0.01206 0.00461 0.00941
F1 0.00046 0.00423 0.00363
F2 0.00087 0.00373 -0.00423
F3 -0.00658 0.00558 -0.02105
F4 -0.00033 -0.00392 -0.00260
F5 -0.00178 0.00091 0.00010
F6 0.00754 -0.00077 -0.00580
F7 -0.13951 0.03532 0.09785
F8 0.00162 -0.00120 0.00437
F9 -0.00177 0.00066 -0.00424
F10 -0.00155 -0.00042 0.00271
F11 -0.00371 0.00027 0.00077
F12 0.06084 -0.03226 -0.04235
F13 0.00676 -0.00211 0.00085
F14 0.00425 0.00398 0.00052
F15 -0.00053 -0.00030 0.00016
F16 -0.00209 -0.00104 -0.00088
Ag1 0.00014 0.00186 -0.00031
Ag2 0.00421 0.00284 0.00377
Ag3 0.00144 -0.00156 0.00008
Ag4 -0.00065 -0.00087 0.00122
Ag5 0.00155 0.00269 -0.00028
Ag6 0.00128 0.00381 -0.00102
Ag7 -0.00214 -0.00274 0.00116
Ag8 -0.00207 -0.00520 0.00424

F7 moved by -0.01500 0.00005 0.00002
B1 -0.00010 0.00126 0.00181
B2 -0.08038 0.01442 0.04158
B3 -0.00012 0.00239 0.00023
B4 -0.00316 -0.00041 0.00130
O1 -0.00336 -0.00056 -0.00497
O2 0.01634 -0.00468 -0.00487
F1 -0.00052 0.00339 0.00230
F2 -0.00059 0.00319 -0.00279
F3 0.00592 -0.01271 0.02850
F4 0.00040 -0.00364 -0.00337
F5 0.00331 0.00034 -0.00031
F6 -0.00698 0.00198 0.00427
F7 0.14084 -0.03138 -0.09822
F8 0.00117 -0.00068 0.00392
F9 -0.00103 0.00130 -0.00408
F10 -0.00217 -0.00123 0.00249
F11 -0.00235 0.00036 0.00153
F12 -0.07088 0.03513 0.03863
F13 0.00527 -0.00204 0.00134
F14 0.00183 -0.00479 -0.00289
F15 -0.00019 -0.00092 0.00156
F16 0.00058 -0.00021 0.00107
Ag1 -0.00045 0.00043 -0.00226
Ag2 -0.00372 -0.00493 -0.00108
Ag3 -0.00140 0.00150 -0.00002
Ag4 0.00066 0.00090 -0.00126
Ag5 0.00136 0.00196 -0.00074
Ag6 0.00188 0.00054 0.00021
Ag7 -0.00103 -0.00156 -0.00034
Ag8 -0.00117 0.00063 -0.00356

F7 moved by -0.00665 0.01344 0.00003
B1 0.00085 0.00177 0.00109
B2 -0.04354 0.07508 0.04387
B3 -0.00117 0.00176 -0.00038
B4 -0.00842 -0.01180 0.00535
O1 -0.00277 -0.00088 -0.00356
O2 0.00941 0.02554 0.04577
F1 0.00119 0.00683 0.00255
F2 0.00001 0.00350 -0.00293
F3 0.01179 -0.01361 -0.01363
F4 -0.00088 -0.00265 -0.00393
F5 0.00231 -0.00192 0.00176
F6 -0.00191 -0.00026 0.00236
F7 0.09216 -0.10782 -0.10682
F8 0.00120 -0.00068 0.00448
F9 -0.00168 0.00587 -0.00507
F10 -0.00163 -0.00100 0.00325
F11 -0.00299 -0.00008 0.00160
F12 -0.06383 0.01731 0.03082
F13 0.00535 -0.00253 0.00147
F14 0.00657 0.00036 -0.00283
F15 -0.00032 -0.00025 0.00123
F16 -0.00253 0.00472 0.00378
Ag1 0.00035 0.00067 -0.00282
Ag2 -0.00025 -0.00226 0.00090
Ag3 -0.00083 0.00132 0.00010
Ag4 0.00048 0.00117 -0.00112
Ag5 0.00153 0.00238 -0.00484
Ag6 0.00252 0.00014 -0.00093
Ag7 -0.00208 -0.00260 -0.00020
Ag8 -0.00088 -0.00013 -0.00132

F7 moved by 0.00665 -0.01344 -0.00003
B1 0.00131 0.00249 0.00120
B2 0.05018 -0.07688 -0.05033
B3 -0.00334 -0.00097 0.00145
B4 0.00617 0.00738 -0.00753
O1 -0.00141 0.00152 -0.00031
O2 -0.00546 -0.02608 -0.04260
F1 -0.00127 0.00077 0.00340
F2 0.00025 0.00343 -0.00407
F3 -0.01216 0.00629 0.02135
F4 0.00095 -0.00493 -0.00207
F5 -0.00079 0.00316 -0.00197
F6 0.00254 0.00147 -0.00401
F7 -0.09133 0.11071 0.10783
F8 0.00160 -0.00121 0.00380
F9 -0.00117 -0.00408 -0.00328
F10 -0.00209 -0.00064 0.00195
F11 -0.00307 0.00071 0.00070
F12 0.05313 -0.01310 -0.03391
F13 0.00669 -0.00162 0.00073
F14 -0.00044 -0.00098 0.00052
F15 -0.00040 -0.00096 0.00048
F16 0.00104 -0.00585 -0.00344
Ag1 -0.00064 0.00164 0.00026
Ag2 0.00051 -0.00008 0.00160
Ag3 0.00091 -0.00139 -0.00003
Ag4 -0.00051 -0.00115 0.00111
Ag5 0.00137 0.00227 0.00389
Ag6 0.00061 0.00433 0.00003
Ag7 -0.00108 -0.00169 0.00103
Ag8 -0.00214 -0.00455 0.00218

F7 moved by -0.00176 -0.00252 0.01468
B1 0.00001 0.00239 -0.00542
B2 -0.04638 0.02073 0.15005
B3 -0.00160 -0.00052 -0.00502
B4 -0.00838 -0.00989 0.01741
O1 -0.00167 0.00035 0.00173
O2 0.00664 0.04349 0.03293
F1 0.00067 0.00559 0.00017
F2 -0.00008 0.00289 -0.00180
F3 -0.02431 -0.02849 0.08248
F4 0.00059 -0.00249 -0.00043
F5 0.00068 0.00282 0.01349
F6 -0.00023 0.00144 -0.00415
F7 0.10318 -0.05128 -0.28294
F8 0.00229 -0.00125 0.00757
F9 -0.00213 0.00071 -0.01069
F10 -0.00185 -0.00010 0.00629
F11 -0.00317 0.00003 0.00475
F12 -0.04033 0.01964 0.00156
F13 0.00533 -0.00175 0.00350
F14 0.00518 -0.00150 -0.00702
F15 -0.00012 -0.00203 0.00379
F16 -0.00179 0.00131 -0.00267
Ag1 0.00127 0.00015 -0.00364
Ag2 -0.00185 -0.00205 0.00120
Ag3 -0.00074 0.00023 -0.00123
Ag4 0.00122 0.00120 -0.00166
Ag5 0.00127 0.00183 -0.00750
Ag6 0.00112 0.00032 0.00707
Ag7 -0.00060 -0.00053 -0.00665
Ag8 0.00577 -0.00324 0.00681

F7 moved by 0.00176 0.00252 -0.01468
B1 0.00222 0.00188 0.00763
B2 0.05995 -0.02884 -0.16802
B3 -0.00297 0.00130 0.00602
B4 0.00620 0.00554 -0.01972
O1 -0.00250 0.00030 -0.00550
O2 -0.00248 -0.04484 -0.02925
F1 -0.00075 0.00198 0.00582
F2 0.00033 0.00406 -0.00516
F3 0.02528 0.02261 -0.07883
F4 -0.00051 -0.00507 -0.00550
F5 0.00089 -0.00147 -0.01322
F6 0.00088 -0.00017 0.00232
F7 -0.10951 0.05987 0.29727
F8 0.00053 -0.00065 0.00074
F9 -0.00066 0.00117 0.00239
F10 -0.00187 -0.00152 -0.00106
F11 -0.00295 0.00059 -0.00245
F12 0.02815 -0.01552 -0.00329
F13 0.00675 -0.00243 -0.00129
F14 0.00090 0.00090 0.00471
F15 -0.00059 0.00079 -0.00208
F16 0.00030 -0.00258 0.00279
Ag1 -0.00154 0.00214 0.00111
Ag2 0.00214 -0.00027 0.00137
Ag3 0.00074 -0.00024 0.00125
Ag4 -0.00119 -0.00118 0.00168
Ag5 0.00163 0.00283 0.00652
Ag6 0.00206 0.00408 -0.00795
Ag7 -0.00261 -0.00382 0.00749
Ag8 -0.00881 -0.00142 -0.00581

F8 moved by 0.01500 -0.00005 -0.00002
B1 0.10657 -0.02399 0.06340
B2 0.00246 0.00031 -0.00182
B3 0.00173 0.00140 0.00464
B4 -0.00048 -0.00069 -0.00089
O1 -0.01712 -0.00409 0.00109
O2 0.00137 -0.00101 0.00206
F1 -0.00121 0.00296 0.00041
F2 0.00063 0.00323 -0.00433
F3 0.00070 -0.00421 0.00424
F4 0.01200 0.01055 0.03924
F5 0.00986 -0.00085 0.00554
F6 -0.00170 0.00080 -0.00140
F7 0.00208 0.00070 -0.00171
F8 -0.18987 0.05313 -0.12544
F9 -0.00180 0.00097 -0.00398
F10 -0.00223 -0.00127 0.00175
F11 0.07529 -0.03883 0.02507
F12 -0.00623 0.00213 -0.00068
F13 0.00517 0.00122 -0.00099
F14 0.00325 -0.00069 -0.00109
F15 -0.00238 -0.00154 0.00176
F16 -0.00093 -0.00005 0.00110
Ag1 0.00183 0.00235 -0.00180
Ag2 0.00063 -0.00031 -0.00025
Ag3 -0.00091 -0.00100 -0.00137
Ag4 0.00056 0.00008 0.00236
Ag5 0.00194 0.00428 -0.00054
Ag6 0.00033 0.00156 -0.00314
Ag7 -0.00050 -0.00499 -0.00269
Ag8 -0.00105 -0.00215 -0.00055

F8 moved by -0.01500 0.00005 0.00002
B1 -0.09971 0.02498 -0.05303
B2 0.00207 -0.00108 0.00075
B3 -0.00651 -0.00082 -0.00372
B4 -0.00172 -0.00361 -0.00141
O1 0.01276 0.00540 -0.00574
O2 0.00281 0.00036 0.00178
F1 0.00116 0.00463 0.00564
F2 -0.00035 0.00378 -0.00265
F3 -0.00098 -0.00273 0.00277
F4 -0.01222 -0.01806 -0.04483
F5 -0.00862 0.00211 -0.00601
F6 0.00241 0.00041 -0.00029
F7 0.00162 0.00093 -0.00351
F8 0.18655 -0.05089 0.12495
F9 -0.00099 0.00092 -0.00430
F10 -0.00148 -0.00029 0.00349
F11 -0.07875 0.03785 -0.02176
F12 -0.00582 0.00202 -0.00152
F13 0.00696 -0.00551 0.00326
F14 0.00282 0.00008 -0.00120
F15 0.00168 0.00029 -0.00004
F16 -0.00059 -0.00119 -0.00091
Ag1 -0.00194 0.00006 -0.00081
Ag2 -0.00034 -0.00202 0.00282
Ag3 0.00090 0.00103 0.00140
Ag4 -0.00050 -0.00011 -0.00238
Ag5 0.00096 0.00042 -0.00043
Ag6 0.00285 0.00275 0.00231
Ag7 -0.00316 0.00077 0.00382
Ag8 -0.00186 -0.00250 0.00156

F8 moved by -0.00665 0.01344 0.00003
B1 -0.05991 0.08177 -0.05037
B2 0.00175 -0.00149 0.00015
B3 -0.01033 -0.01086 -0.00445
B4 -0.00066 -0.00296 -0.00128
O1 -0.00248 0.02716 -0.04948
O2 0.00183 0.00156 0.00267
F1 0.00085 0.00359 0.00490
F2 0.00062 0.00732 -0.00360
F3 -0.00057 -0.00315 0.00283
F4 0.01033 -0.01560 0.00452
F5 -0.00335 -0.00043 -0.00380
F6 0.00168 -0.00135 -0.00178
F7 0.00153 0.00103 -0.00327
F8 0.12817 -0.12094 0.11622
F9 -0.00119 0.00100 -0.00459
F10 -0.00198 0.00419 0.00359
F11 -0.07104 0.02024 -0.01745
F12 -0.00540 0.00232 -0.00148
F13 0.00982 -0.00177 0.00231
F14 0.00261 0.00032 -0.00158
F15 -0.00022 0.00686 -0.00436
F16 -0.00115 0.00001 -0.00039
Ag1 -0.00175 0.00079 -0.00074
Ag2 0.00064 -0.00138 0.00314
Ag3 0.00082 0.00192 0.00194
Ag4 0.00006 -0.00047 -0.00181
Ag5 0.00185 -0.00023 0.00104
Ag6 0.00167 0.00226 0.00022
Ag7 -0.00229 -0.00030 0.00199
Ag8 -0.00189 -0.00143 0.00489

F8 moved by 0.00665 -0.01344 -0.00003
B1 0.06657 -0.07913 0.05945
B2 0.00276 0.00069 -0.00122
B3 0.00573 0.01147 0.00545
B4 -0.00152 -0.00129 -0.00103
O1 -0.00180 -0.02640 0.04644
O2 0.00237 -0.00219 0.00119
F1 -0.00092 0.00399 0.00110
F2 -0.00038 -0.00034 -0.00338
F3 0.00030 -0.00378 0.00417
F4 -0.01066 0.00775 -0.01128
F5 0.00478 0.00165 0.00352
F6 -0.00095 0.00256 0.00009
F7 0.00219 0.00061 -0.00193
F8 -0.13096 0.12089 -0.11544
F9 -0.00160 0.00089 -0.00369
F10 -0.00177 -0.00591 0.00166
F11 0.06685 -0.01975 0.02038
F12 -0.00666 0.00183 -0.00072
F13 0.00230 -0.00238 -0.00010
F14 0.00347 -0.00095 -0.00070
F15 -0.00041 -0.00786 0.00587
F16 -0.00038 -0.00124 0.00059
Ag1 0.00142 0.00153 -0.00176
Ag2 -0.00032 -0.00093 -0.00057
Ag3 -0.00088 -0.00191 -0.00196
Ag4 0.00001 0.00041 0.00179
Ag5 0.00101 0.00504 -0.00188
Ag6 0.00152 0.00205 -0.00103
Ag7 -0.00102 -0.00406 -0.00108
Ag8 -0.00102 -0.00325 -0.00395

F8 moved by -0.00176 -0.00252 0.01468
B1 0.05658 -0.04670 0.15210
B2 0.00146 -0.00076 -0.00594
B3 0.00796 0.01415 0.01653
B4 -0.00054 -0.00197 -0.00731
O1 0.00876 -0.05552 0.05131
O2 0.00266 -0.00058 0.00559
F1 -0.00004 0.00533 0.00550
F2 -0.00099 -0.00061 -0.00459
F3 0.00053 -0.00466 0.00501
F4 0.03569 0.01677 0.04295
F5 0.00372 -0.00069 -0.00325
F6 -0.00110 0.00032 0.00857
F7 0.00210 0.00127 0.00085
F8 -0.11331 0.08063 -0.24761
F9 -0.00120 0.00052 -0.00074
F10 -0.00185 -0.00267 -0.00414
F11 0.01020 -0.00200 -0.01237
F12 -0.00586 0.00227 0.00084
F13 0.00186 -0.00357 -0.00240
F14 0.00244 -0.00043 0.00166
F15 0.00173 -0.00600 -0.00086
F16 -0.00121 0.00101 0.00289
Ag1 0.00144 0.00213 -0.00094
Ag2 -0.00105 -0.00045 -0.00125
Ag3 -0.00113 -0.00090 -0.00166
Ag4 0.00047 -0.00042 -0.00040
Ag5 0.00102 0.00559 0.00534
Ag6 0.00027 0.00144 -0.00641
Ag7 -0.01032 -0.00082 0.00902
Ag8 -0.00030 -0.00270 -0.00832

F8 moved by 0.00176 0.00252 -0.01468
B1 -0.04426 0.04585 -0.13886
B2 0.00309 -0.00003 0.00495
B3 -0.01238 -0.01342 -0.01532
B4 -0.00166 -0.00228 0.00509
O1 -0.01242 0.05450 -0.05372
O2 0.00154 -0.00009 -0.00182
F1 -0.00005 0.00223 0.00042
F2 0.00123 0.00751 -0.00242
F3 -0.00079 -0.00227 0.00194
F4 -0.03453 -0.02377 -0.04810
F5 -0.00225 0.00194 0.00317
F6 0.00189 0.00091 -0.01063
F7 0.00162 0.00035 -0.00608
F8 0.10538 -0.07690 0.24328
F9 -0.00160 0.00139 -0.00757
F10 -0.00186 0.00106 0.00933
F11 -0.01710 0.00303 0.01430
F12 -0.00623 0.00188 -0.00306
F13 0.01017 -0.00056 0.00458
F14 0.00366 -0.00021 -0.00397
F15 -0.00248 0.00492 0.00264
F16 -0.00031 -0.00229 -0.00270
Ag1 -0.00174 0.00019 -0.00163
Ag2 0.00138 -0.00188 0.00379
Ag3 0.00115 0.00091 0.00164
Ag4 -0.00049 0.00043 0.00036
Ag5 0.00190 -0.00089 -0.00632
Ag6 0.00290 0.00287 0.00557
Ag7 0.00689 -0.00341 -0.00816
Ag8 -0.00261 -0.00198 0.00929

F11 moved by 0.01500 -0.00005 -0.00002
B1 0.16158 -0.02941 -0.04847
B2 0.00183 0.00308 -0.00196
B3 -0.01394 -0.01580 -0.01015
B4 -0.00073 -0.00152 -0.00032
O1 0.04945 0.02402 -0.04306
O2 0.00137 -0.00166 0.00264
F1 0.00103 0.00288 0.00298
F2 0.00032 0.00899 -0.00282
F3 -0.00001 -0.00557 0.01042
F4 0.00424 -0.03152 -0.02730
F5 0.00975 0.00475 -0.01138
F6 0.00007 0.00045 -0.00177
F7 0.00117 0.00052 -0.00284
F8 0.07715 -0.03907 0.02031
F9 -0.00118 0.00057 -0.00480
F10 -0.00064 0.00368 0.00570
F11 -0.30501 0.07331 0.09759
F12 -0.00460 0.00154 -0.00125
F13 0.01467 -0.00292 0.00439
F14 0.00284 0.00005 -0.00181
F15 0.00117 -0.00492 -0.00126
F16 -0.00124 0.00011 -0.00063
Ag1 0.00161 -0.00019 -0.00047
Ag2 -0.00071 -0.00118 0.00205
Ag3 -0.00218 0.00034 -0.00008
Ag4 0.00144 0.00158 0.00657
Ag5 -0.00016 0.00713 -0.00207
Ag6 0.00297 0.00190 0.00150
Ag7 -0.00114 0.00112 0.00255
Ag8 -0.00113 -0.00227 0.00573

F11 moved by -0.01500 0.00005 0.00002
B1 -0.17862 0.04112 0.06143
B2 0.00271 -0.00382 0.00087
B3 0.00927 0.01659 0.01127
B4 -0.00147 -0.00276 -0.00200
O1 -0.05445 -0.02369 0.04040
O2 0.00281 0.00098 0.00118
F1 -0.00109 0.00472 0.00301
F2 -0.00005 -0.00203 -0.00416
F3 -0.00030 -0.00142 -0.00331
F4 -0.00366 0.02386 0.02122
F5 -0.00808 -0.00335 0.01077
F6 0.00070 0.00072 0.00010
F7 0.00254 0.00111 -0.00235
F8 -0.07687 0.03874 -0.01269
F9 -0.00161 0.00132 -0.00347
F10 -0.00306 -0.00534 -0.00054
F11 0.32018 -0.08167 -0.10632
F12 -0.00747 0.00261 -0.00094
F13 -0.00246 -0.00134 -0.00218
F14 0.00325 -0.00068 -0.00046
F15 -0.00192 0.00372 0.00293
F16 -0.00027 -0.00135 0.00084
Ag1 -0.00188 0.00249 -0.00205
Ag2 0.00099 -0.00116 0.00049
Ag3 0.00216 -0.00030 0.00011
Ag4 -0.00134 -0.00157 -0.00656
Ag5 0.00310 -0.00242 0.00112
Ag6 0.00022 0.00241 -0.00236
Ag7 -0.00153 -0.00513 -0.00153
Ag8 -0.00179 -0.00240 -0.00483

F11 moved by -0.00665 0.01344 0.00003
B1 -0.11207 0.08528 0.04513
B2 0.00324 -0.00065 0.00079
B3 0.00016 0.00376 0.00603
B4 -0.00172 -0.00441 -0.00159
O1 -0.00357 -0.01706 0.00135
O2 0.00200 0.00156 -0.00158
F1 -0.00047 0.00453 0.00347
F2 0.00036 0.00326 -0.00456
F3 -0.00056 -0.00433 -0.00006
F4 -0.03235 0.04209 0.04956
F5 -0.00050 -0.00265 0.00112
F6 0.00067 -0.00020 -0.00001
F7 0.00212 0.00054 -0.00281
F8 -0.06795 0.01936 -0.00927
F9 -0.00184 0.00157 -0.00390
F10 0.00150 -0.00020 0.00105
F11 0.21107 -0.14241 -0.08218
F12 -0.00690 0.00250 -0.00115
F13 0.00191 -0.00204 -0.00002
F14 0.00345 -0.00022 -0.00088
F15 -0.00510 0.00592 0.00648
F16 -0.00019 -0.00054 0.00062
Ag1 -0.00095 0.00234 -0.00198
Ag2 -0.00004 -0.00201 0.00087
Ag3 0.00122 0.00058 0.00035
Ag4 -0.00021 -0.00140 -0.00201
Ag5 0.00382 0.00505 -0.00179
Ag6 -0.00010 0.00189 -0.00354
Ag7 0.00429 -0.00045 0.00152
Ag8 -0.00130 -0.00169 -0.00099

F11 moved by 0.00665 -0.01344 -0.00003
B1 0.10299 -0.07855 -0.03698
B2 0.00126 -0.00021 -0.00188
B3 -0.00484 -0.00319 -0.00516
B4 -0.00042 0.00021 -0.00072
O1 0.00028 0.01792 -0.00573
O2 0.00218 -0.00223 0.00555
F1 0.00038 0.00302 0.00250
F2 -0.00008 0.00371 -0.00243
F3 0.00029 -0.00256 0.00703
F4 0.03158 -0.04862 -0.05378
F5 0.00194 0.00391 -0.00126
F6 0.00006 0.00137 -0.00169
F7 0.00160 0.00111 -0.00238
F8 0.06889 -0.02113 0.01716
F9 -0.00096 0.00031 -0.00438
F10 -0.00529 -0.00142 0.00418
F11 -0.20415 0.14009 0.07769
F12 -0.00514 0.00167 -0.00104
F13 0.01035 -0.00211 0.00229
F14 0.00262 -0.00041 -0.00140
F15 0.00448 -0.00727 -0.00504
F16 -0.00133 -0.00071 -0.00043
Ag1 0.00061 0.00008 -0.00061
Ag2 0.00036 -0.00029 0.00168
Ag3 -0.00123 -0.00059 -0.00033
Ag4 0.00025 0.00141 0.00214
Ag5 -0.00085 -0.00103 0.00106
Ag6 0.00325 0.00243 0.00267
Ag7 -0.00746 -0.00395 -0.00071
Ag8 -0.00159 -0.00296 0.00199

F11 moved by -0.00176 -0.00252 0.01468
B1 -0.06185 0.01176 0.09059
B2 0.00204 0.00098 -0.00654
B3 0.00379 0.01479 0.01540
B4 0.00017 -0.00140 -0.00676
O1 -0.06104 -0.02054 0.02219
O2 0.00174 -0.00081 0.00625
F1 -0.00041 0.00486 0.00463
F2 0.00007 0.00044 -0.00439
F3 0.00304 -0.00525 0.01154
F4 -0.02440 0.03762 0.01863
F5 -0.00868 -0.00276 0.00411
F6 0.00330 -0.00270 0.00446
F7 0.00158 0.00123 0.00108
F8 0.02203 -0.00643 -0.00874
F9 -0.00131 0.00045 -0.00133
F10 -0.00107 -0.00282 -0.00355
F11 0.12286 -0.02729 -0.15055
F12 -0.00555 0.00173 0.00075
F13 0.00089 -0.00329 -0.00333
F14 0.00235 -0.00045 0.00121
F15 -0.00308 0.00561 -0.00343
F16 -0.00033 -0.00044 0.00237
Ag1 0.00029 0.00039 -0.00075
Ag2 -0.00019 -0.00115 -0.00046
Ag3 0.00072 -0.00072 -0.00068
Ag4 0.00141 0.00261 0.00924
Ag5 0.00196 -0.00479 0.00449
Ag6 0.00064 0.00138 -0.00510
Ag7 0.00018 -0.00088 0.00507
Ag8 -0.00112 -0.00213 -0.00642

F11 moved by 0.00176 0.00252 -0.01468
B1 0.05882 -0.00548 -0.08712
B2 0.00252 -0.00174 0.00553
B3 -0.00840 -0.01400 -0.01432
B4 -0.00236 -0.00285 0.00453
O1 0.05555 0.02091 -0.02578
O2 0.00244 0.00014 -0.00245
F1 0.00033 0.00271 0.00130
F2 0.00020 0.00648 -0.00260
F3 -0.00317 -0.00169 -0.00432
F4 0.02415 -0.04449 -0.02472
F5 0.01057 0.00415 -0.00443
F6 -0.00267 0.00401 -0.00627
F7 0.00214 0.00040 -0.00632
F8 -0.01858 0.00422 0.01731
F9 -0.00150 0.00145 -0.00699
F10 -0.00262 0.00121 0.00879
F11 -0.12298 0.02604 0.15209
F12 -0.00651 0.00241 -0.00296
F13 0.01114 -0.00086 0.00551
F14 0.00374 -0.00018 -0.00349
F15 0.00245 -0.00699 0.00524
F16 -0.00119 -0.00081 -0.00219
Ag1 -0.00060 0.00200 -0.00181
Ag2 0.00051 -0.00117 0.00299
Ag3 -0.00073 0.00073 0.00067
Ag4 -0.00152 -0.00292 -0.01006
Ag5 0.00100 0.00939 -0.00553
Ag6 0.00254 0.00293 0.00429
Ag7 -0.00345 -0.00348 -0.00431
Ag8 -0.00179 -0.00254 0.00741

F12 moved by 0.01500 -0.00005 -0.00002
B1 -0.00166 0.00034 0.00141
B2 0.19755 -0.03236 0.03208
B3 -0.00261 -0.00033 0.00445
B4 -0.01143 -0.01996 0.01554
O1 0.00102 0.00139 -0.00645
O2 0.07111 0.03340 0.02980
F1 0.00070 0.00993 0.00182
F2 0.00363 0.00183 -0.00829
F3 0.02179 -0.03974 0.03016
F4 -0.00011 -0.00328 -0.00362
F5 0.00076 0.00045 -0.00007
F6 0.00417 0.00329 0.00877
F7 0.06682 -0.03130 -0.03483
F8 0.00119 -0.00034 0.00440
F9 -0.00226 0.00471 -0.00782
F10 -0.00112 -0.00120 0.00188
F11 -0.00160 0.00005 0.00176
F12 -0.36715 0.06653 -0.05965
F13 0.00470 -0.00163 0.00052
F14 0.01166 -0.00082 -0.00541
F15 -0.00073 0.00002 0.00140
F16 0.00017 -0.00277 0.00264
Ag1 -0.00072 0.00117 -0.00201
Ag2 0.00248 -0.00132 0.00095
Ag3 0.00223 -0.00008 -0.00214
Ag4 -0.00184 0.00032 -0.00046
Ag5 0.00209 0.00168 -0.00594
Ag6 -0.00048 0.00839 0.00030
Ag7 -0.00111 -0.00124 -0.00100
Ag8 0.00073 0.00284 -0.00021

F12 moved by -0.01500 0.00005 0.00002
B1 0.00381 0.00386 0.00089
B2 -0.22091 0.03959 -0.04041
B3 -0.00186 0.00113 -0.00334
B4 0.00910 0.01577 -0.01791
O1 -0.00517 -0.00072 0.00248
O2 -0.06854 -0.03477 -0.02704
F1 -0.00079 -0.00237 0.00414
F2 -0.00336 0.00506 0.00121
F3 -0.02187 0.03322 -0.02350
F4 0.00021 -0.00429 -0.00233
F5 0.00078 0.00078 -0.00014
F6 -0.00344 -0.00201 -0.01022
F7 -0.06492 0.03407 0.03077
F8 0.00160 -0.00154 0.00387
F9 -0.00048 -0.00282 -0.00043
F10 -0.00261 -0.00044 0.00329
F11 -0.00447 0.00059 0.00052
F12 0.38542 -0.07160 0.06492
F13 0.00734 -0.00253 0.00167
F14 -0.00545 0.00010 0.00315
F15 0.00001 -0.00123 0.00031
F16 -0.00172 0.00154 -0.00245
Ag1 0.00040 0.00112 -0.00052
Ag2 -0.00215 -0.00099 0.00159
Ag3 -0.00222 0.00007 0.00220
Ag4 0.00183 -0.00030 0.00043
Ag5 0.00079 0.00298 0.00502
Ag6 0.00370 -0.00408 -0.00115
Ag7 -0.00206 -0.00305 0.00187
Ag8 -0.00299 -0.00715 0.00110

F12 moved by -0.00665 0.01344 0.00003
B1 0.00286 0.00081 0.00087
B2 -0.12576 0.08220 -0.02524
B3 -0.00230 0.00403 -0.00235
B4 0.00033 0.00022 -0.00759
O1 -0.00323 -0.00090 -0.00147
O2 0.00160 -0.01832 0.00060
F1 0.00026 0.00425 0.00422
F2 -0.00334 0.00330 0.00210
F3 -0.04800 0.03995 -0.03803
F4 0.00037 -0.00207 -0.00097
F5 0.00081 0.00063 0.00010
F6 0.00006 -0.00117 -0.00224
F7 -0.05821 0.01555 0.02480
F8 0.00154 -0.00094 0.00425
F9 0.00196 0.00108 -0.00323
F10 -0.00222 -0.00111 0.00314
F11 -0.00416 0.00061 0.00053
F12 0.22919 -0.12885 0.03966
F13 0.00701 -0.00309 0.00128
F14 -0.00136 -0.00042 -0.00053
F15 -0.00005 -0.00069 0.00048
F16 -0.00270 0.00196 -0.00543
Ag1 -0.00026 0.00040 -0.00091
Ag2 -0.00095 -0.00233 0.00074
Ag3 -0.00142 0.00077 0.00182
Ag4 0.00114 0.00062 0.00027
Ag5 0.00122 0.00308 0.00052
Ag6 0.00292 0.00532 0.00023
Ag7 -0.00231 -0.00405 0.00215
Ag8 0.00499 -0.00084 0.00021

F12 moved by 0.00665 -0.01344 -0.00003
B1 -0.00063 0.00351 0.00143
B2 0.11760 -0.08138 0.02105
B3 -0.00222 -0.00332 0.00343
B4 -0.00264 -0.00469 0.00557
O1 -0.00096 0.00153 -0.00234
O2 0.00359 0.01797 0.00354
F1 -0.00032 0.00338 0.00173
F2 0.00369 0.00368 -0.00925
F3 0.04633 -0.04587 0.04356
F4 -0.00034 -0.00555 -0.00508
F5 0.00071 0.00061 -0.00030
F6 0.00060 0.00239 0.00046
F7 0.06058 -0.01398 -0.02932
F8 0.00125 -0.00095 0.00402
F9 -0.00485 0.00082 -0.00508
F10 -0.00150 -0.00051 0.00205
F11 -0.00193 0.00001 0.00174
F12 -0.22700 0.13133 -0.03821
F13 0.00503 -0.00106 0.00093
F14 0.00765 -0.00020 -0.00182
F15 -0.00066 -0.00053 0.00123
F16 0.00121 -0.00324 0.00582
Ag1 -0.00004 0.00192 -0.00162
Ag2 0.00123 0.00007 0.00181
Ag3 0.00145 -0.00079 -0.00185
Ag4 -0.00115 -0.00063 -0.00028
Ag5 0.00169 0.00157 -0.00151
Ag6 0.00041 -0.00191 -0.00119
Ag7 -0.00089 -0.00026 -0.00128
Ag8 -0.00792 -0.00393 0.00075

F12 moved by -0.00176 -0.00252 0.01468
B1 0.00072 0.00325 -0.00250
B2 0.01496 -0.01773 0.06635
B3 -0.00006 0.00020 -0.00430
B4 -0.00050 -0.00629 0.00906
O1 -0.00281 -0.00033 0.00062
O2 0.02414 0.01240 -0.00700
F1 -0.00036 0.00364 0.00131
F2 -0.00233 0.00487 -0.00054
F3 0.03736 -0.03752 0.01795
F4 0.00059 -0.00390 -0.00201
F5 -0.00029 0.00165 0.00267
F6 0.00436 0.00255 0.00063
F7 -0.03985 0.02047 -0.00088
F8 0.00183 -0.00128 0.00604
F9 -0.00398 0.00045 -0.00730
F10 -0.00217 -0.00040 0.00506
F11 -0.00326 0.00018 0.00296
F12 -0.03458 0.02500 -0.08481
F13 0.00556 -0.00207 0.00367
F14 0.00542 0.00014 -0.00441
F15 -0.00067 -0.00063 0.00269
F16 0.00074 -0.00309 0.00019
Ag1 0.00014 0.00117 -0.00278
Ag2 -0.00050 -0.00182 0.00050
Ag3 -0.00010 0.00056 -0.00174
Ag4 -0.00023 0.00045 -0.00101
Ag5 0.00099 0.00178 -0.00337
Ag6 0.00078 0.00277 0.00274
Ag7 -0.00104 -0.00137 -0.00278
Ag8 -0.00483 -0.00512 0.00297

F12 moved by 0.00176 0.00252 -0.01468
B1 0.00146 0.00100 0.00475
B2 -0.00982 0.01660 -0.06674
B3 -0.00452 0.00058 0.00535
B4 -0.00178 0.00186 -0.01115
O1 -0.00133 0.00098 -0.00445
O2 -0.01948 -0.01286 0.01122
F1 0.00029 0.00398 0.00465
F2 0.00267 0.00201 -0.00651
F3 -0.03825 0.03113 -0.01088
F4 -0.00051 -0.00367 -0.00395
F5 0.00178 -0.00037 -0.00284
F6 -0.00353 -0.00127 -0.00230
F7 0.04332 -0.01859 -0.00464
F8 0.00098 -0.00061 0.00226
F9 0.00112 0.00142 -0.00105
F10 -0.00154 -0.00123 0.00015
F11 -0.00281 0.00045 -0.00066
F12 0.02229 -0.02144 0.08161
F13 0.00652 -0.00209 -0.00152
F14 0.00072 -0.00076 0.00207
F15 -0.00005 -0.00058 -0.00097
F16 -0.00219 0.00174 -0.00001
Ag1 -0.00044 0.00115 0.00025
Ag2 0.00082 -0.00047 0.00204
Ag3 0.00009 -0.00057 0.00181
Ag4 0.00022 -0.00045 0.00101
Ag5 0.00193 0.00287 0.00238
Ag6 0.00237 0.00172 -0.00357
Ag7 -0.00213 -0.00294 0.00361
Ag8 0.00183 0.00040 -0.00194

Ag1 moved by 0.01500 -0.00005 -0.00002
B1 -0.00170 0.00711 -0.00507
B2 0.00272 -0.00166 -0.00227
B3 -0.00557 0.00517 0.00830
B4 0.00014 -0.00281 0.00042
O1 -0.00244 -0.00281 -0.00203
O2 0.00208 0.00046 0.00174
F1 -0.00043 0.00375 0.00250
F2 0.00049 0.00337 -0.00505
F3 -0.00007 -0.00314 0.00378
F4 0.00074 -0.00402 -0.00176
F5 0.02477 -0.01486 0.00297
F6 0.00895 0.00636 0.00860
F7 0.00216 0.00152 -0.00100
F8 0.00318 -0.00185 0.00589
F9 -0.00093 0.00172 -0.00519
F10 0.00221 0.00086 0.00141
F11 -0.00130 0.00029 0.00181
F12 -0.00660 0.00168 -0.00094
F13 0.00835 -0.00214 0.00069
F14 0.00219 -0.00096 -0.00171
F15 0.02508 -0.01621 -0.00462
F16 0.00944 0.00621 -0.00971
Ag1 -0.09231 0.01299 -0.00056
Ag2 0.01731 0.00031 0.00183
Ag3 -0.00145 0.00084 -0.00047
Ag4 -0.00094 -0.00021 0.00032
Ag5 0.00475 0.00140 -0.00559
Ag6 0.00092 0.00220 -0.00338
Ag7 0.00058 -0.00337 0.00592
Ag8 -0.00231 -0.00223 0.00317

Ag1 moved by -0.01500 0.00005 0.00002
B1 0.00399 -0.00286 0.00739
B2 0.00182 0.00086 0.00120
B3 0.00099 -0.00439 -0.00721
B4 -0.00232 -0.00143 -0.00270
O1 -0.00174 0.00346 -0.00182
O2 0.00211 -0.00112 0.00209
F1 0.00034 0.00383 0.00346
F2 -0.00022 0.00357 -0.00195
F3 -0.00019 -0.00380 0.00321
F4 -0.00069 -0.00357 -0.00421
F5 -0.02145 0.01442 -0.00300
F6 -0.00853 -0.00573 -0.01096
F7 0.00157 0.00012 -0.00419
F8 -0.00059 -0.00017 0.00249
F9 -0.00189 0.00018 -0.00310
F10 -0.00570 -0.00223 0.00400
F11 -0.00479 0.00032 0.00049
F12 -0.00548 0.00248 -0.00126
F13 0.00372 -0.00200 0.00151
F14 0.00390 0.00032 -0.00058
F15 -0.02796 0.01685 0.00673
F16 -0.01052 -0.00682 0.00923
Ag1 0.09222 -0.01103 -0.00160
Ag2 -0.01700 -0.00263 0.00054
Ag3 0.00146 -0.00092 0.00047
Ag4 0.00092 0.00030 -0.00032
Ag5 -0.00187 0.00329 0.00474
Ag6 0.00224 0.00211 0.00253
Ag7 -0.00375 -0.00096 -0.00497
Ag8 -0.00059 -0.00244 -0.00222

Ag1 moved by -0.00665 0.01344 0.00003
B1 0.00513 0.00205 -0.00288
B2 0.00141 0.00112 0.00129
B3 0.00012 0.00140 0.00410
B4 -0.00287 -0.00133 -0.00306
O1 -0.00350 -0.00117 -0.00170
O2 0.00219 -0.00122 0.00215
F1 0.00017 0.00419 0.00342
F2 -0.00018 0.00427 -0.00402
F3 -0.00004 -0.00365 0.00341
F4 -0.00046 -0.00271 -0.00239
F5 -0.02296 0.01414 -0.00392
F6 0.00500 0.00217 0.00326
F7 0.00237 0.00033 -0.00417
F8 0.00158 -0.00044 0.00443
F9 -0.00087 0.00077 -0.00292
F10 -0.00010 -0.00087 0.00292
F11 -0.00498 0.00079 0.00012
F12 -0.00577 0.00151 -0.00129
F13 0.00482 -0.00330 0.00044
F14 0.00342 -0.00089 -0.00103
F15 -0.02999 0.01487 0.00769
F16 0.00453 0.00030 -0.00370
Ag1 0.05147 -0.05180 -0.00265
Ag2 -0.00615 -0.00593 0.00073
Ag3 -0.00046 0.01346 -0.00003
Ag4 0.00019 0.01267 0.00053
Ag5 -0.00108 0.00241 0.00452
Ag6 0.00189 0.00175 -0.00156
Ag7 -0.00351 -0.00224 -0.00529
Ag8 -0.00136 -0.00266 0.00158

Ag1 moved by 0.00665 -0.01344 -0.00003
B1 -0.00302 0.00226 0.00517
B2 0.00315 -0.00192 -0.00236
B3 -0.00457 -0.00066 -0.00309
B4 0.00067 -0.00292 0.00077
O1 -0.00068 0.00182 -0.00214
O2 0.00200 0.00056 0.00168
F1 -0.00026 0.00339 0.00254
F2 0.00044 0.00267 -0.00297
F3 -0.00022 -0.00329 0.00358
F4 0.00054 -0.00488 -0.00358
F5 0.02664 -0.01409 0.00396
F6 -0.00448 -0.00084 -0.00506
F7 0.00136 0.00129 -0.00102
F8 0.00120 -0.00145 0.00387
F9 -0.00196 0.00115 -0.00538
F10 -0.00356 -0.00077 0.00235
F11 -0.00104 -0.00030 0.00228
F12 -0.00631 0.00265 -0.00091
F13 0.00718 -0.00081 0.00179
F14 0.00268 0.00026 -0.00125
F15 0.02690 -0.01492 -0.00558
F16 -0.00587 -0.00171 0.00386
Ag1 -0.05157 0.05423 -0.00048
Ag2 0.00647 0.00361 0.00169
Ag3 0.00063 -0.01309 -0.00009
Ag4 -0.00037 -0.01299 -0.00069
Ag5 0.00394 0.00223 -0.00536
Ag6 0.00127 0.00256 0.00073
Ag7 0.00038 -0.00205 0.00628
Ag8 -0.00155 -0.00201 -0.00060

Ag1 moved by -0.00176 -0.00252 0.01468
B1 -0.00239 -0.00216 0.00966
B2 0.00264 -0.00002 0.00524
B3 0.00001 0.00227 0.00608
B4 -0.00001 -0.00304 0.00575
O1 -0.00173 0.00103 -0.00610
O2 0.00203 -0.00018 -0.00260
F1 -0.00072 0.00295 -0.00011
F2 -0.00005 0.00420 -0.00565
F3 0.00013 -0.00275 0.00083
F4 0.00018 -0.00429 -0.00573
F5 -0.00209 0.00187 0.00273
F6 0.00719 0.00590 0.00648
F7 0.00265 -0.00044 -0.00511
F8 0.00049 -0.00058 0.00411
F9 -0.00311 0.00212 -0.00667
F10 -0.00061 -0.00030 0.00315
F11 -0.00225 -0.00017 0.00180
F12 -0.00670 0.00229 -0.00270
F13 0.00548 -0.00256 0.00039
F14 0.00390 -0.00014 -0.00270
F15 0.00118 -0.00022 0.00386
F16 -0.01329 -0.00829 0.01159
Ag1 0.00890 0.00767 -0.02848
Ag2 -0.00145 -0.00077 -0.00179
Ag3 0.00326 -0.00757 -0.00522
Ag4 -0.00313 0.00226 -0.00611
Ag5 0.00050 0.00305 0.00238
Ag6 0.00127 0.00201 0.00633
Ag7 -0.00090 -0.00230 0.00273
Ag8 -0.00138 -0.00184 0.00584

Ag1 moved by 0.00176 0.00252 -0.01468
B1 0.00448 0.00628 -0.00728
B2 0.00190 -0.00077 -0.00629
B3 -0.00451 -0.00147 -0.00507
B4 -0.00220 -0.00120 -0.00804
O1 -0.00243 -0.00035 0.00226
O2 0.00216 -0.00049 0.00642
F1 0.00064 0.00462 0.00607
F2 0.00030 0.00274 -0.00132
F3 -0.00039 -0.00418 0.00616
F4 -0.00009 -0.00329 -0.00021
F5 0.00360 -0.00064 -0.00288
F6 -0.00671 -0.00496 -0.00824
F7 0.00107 0.00207 -0.00013
F8 0.00227 -0.00136 0.00421
F9 0.00030 -0.00021 -0.00167
F10 -0.00313 -0.00129 0.00207
F11 -0.00384 0.00076 0.00054
F12 -0.00536 0.00186 0.00049
F13 0.00660 -0.00158 0.00184
F14 0.00218 -0.00050 0.00039
F15 -0.00189 -0.00101 -0.00215
F16 0.01256 0.00771 -0.01189
Ag1 -0.00968 -0.00573 0.02628
Ag2 0.00181 -0.00157 0.00440
Ag3 -0.00335 0.00770 0.00531
Ag4 0.00320 -0.00224 0.00614
Ag5 0.00240 0.00163 -0.00338
Ag6 0.00192 0.00230 -0.00723
Ag7 -0.00227 -0.00201 -0.00194
Ag8 -0.00152 -0.00283 -0.00490

Ag3 moved by 0.01500 -0.00005 -0.00002
B1 0.00511 0.00096 0.00338
B2 -0.00122 0.00012 0.00245
B3 -0.00580 0.00091 0.00351
B4 0.00291 -0.00328 0.00104
O1 -0.00213 0.00042 -0.00256
O2 0.00204 -0.00025 0.00130
F1 -0.00063 0.00342 0.00262
F2 0.00037 0.00382 -0.00357
F3 0.00011 -0.00313 0.00342
F4 -0.00055 -0.00417 -0.00337
F5 0.02260 -0.02614 -0.01566
F6 0.00083 0.00036 -0.00272
F7 0.00326 0.00057 -0.00327
F8 0.00049 -0.00043 0.00295
F9 -0.00229 0.00143 -0.00532
F10 -0.00042 -0.00112 0.00200
F11 -0.00522 0.00060 0.00167
F12 -0.00381 0.00158 -0.00102
F13 0.00827 -0.00259 0.00119
F14 0.00087 -0.00002 -0.00060
F15 0.00001 -0.00104 -0.00093
F16 0.02179 -0.02922 -0.01633
Ag1 -0.00156 -0.00021 0.00173
Ag2 -0.00135 -0.00256 0.00426
Ag3 -0.05474 0.05992 0.02994
Ag4 0.01102 0.00076 0.00380
Ag5 0.00219 0.00283 -0.00174
Ag6 0.00087 0.00130 -0.00410
Ag7 -0.00230 -0.00302 -0.00327
Ag8 -0.00070 -0.00183 -0.00083

Ag3 moved by -0.00665 0.01344 0.00003
B1 0.00115 0.00131 0.00397
B2 0.00369 -0.00196 -0.00495
B3 -0.00089 -0.00113 -0.00387
B4 -0.00099 -0.00296 0.00170
O1 -0.00167 0.00172 -0.00227
O2 0.00250 0.00107 0.00157
F1 -0.00016 0.00332 0.00203
F2 0.00018 0.00288 -0.00323
F3 -0.00009 -0.00405 0.00376
F4 -0.00007 -0.00425 -0.00393
F5 -0.03776 0.04683 0.02787
F6 0.00059 0.00035 -0.00038
F7 -0.00021 0.00167 -0.00222
F8 0.00092 0.00031 0.00402
F9 -0.00193 0.00219 -0.00433
F10 -0.00378 -0.00007 0.00312
F11 -0.00177 0.00092 0.00040
F12 -0.00709 0.00305 -0.00051
F13 0.00499 -0.00111 0.00170
F14 0.00428 0.00027 -0.00188
F15 -0.00025 -0.00086 0.00135
F16 -0.03617 0.04201 0.02583
Ag1 0.00120 0.01521 -0.00704
Ag2 0.00175 0.01336 -0.00470
Ag3 0.07762 -0.11864 -0.04861
Ag4 -0.00569 -0.00441 -0.00197
Ag5 0.00153 0.00261 -0.00067
Ag6 0.00134 0.00336 0.00601
Ag7 -0.00182 -0.00095 0.00698
Ag8 -0.00139 -0.00205 0.00027

Ag3 moved by -0.00176 -0.00252 0.01468
B1 0.00381 0.00222 0.00750
B2 0.00814 -0.00236 0.01032
B3 0.00377 -0.00164 0.01152
B4 0.00158 -0.00207 0.00526
O1 -0.00371 -0.00054 -0.00671
O2 0.00051 -0.00116 -0.00287
F1 -0.00087 0.00256 -0.00008
F2 -0.00019 0.00559 -0.00715
F3 -0.00043 -0.00139 -0.00015
F4 -0.00079 -0.00502 -0.00603
F5 -0.01063 0.01481 0.01065
F6 0.00052 0.00122 0.00291
F7 0.00199 0.00081 -0.00380
F8 0.00036 0.00020 0.00288
F9 -0.00250 0.00206 -0.00547
F10 -0.00171 -0.00081 0.00146
F11 -0.00294 0.00046 0.00056
F12 -0.00837 0.00297 -0.00315
F13 0.00363 -0.00122 -0.00083
F14 0.00316 -0.00016 -0.00176
F15 -0.00020 -0.00004 0.00468
F16 -0.01178 0.01295 0.01091
Ag1 -0.00056 -0.00147 -0.00615
Ag2 -0.00035 -0.00372 -0.00354
Ag3 0.02548 -0.02822 -0.03193
Ag4 -0.00474 0.00049 -0.00573
Ag5 0.00098 0.00201 0.00255
Ag6 0.00048 0.00418 0.00492
Ag7 -0.00271 -0.00009 0.00571
Ag8 -0.00191 -0.00264 0.00351

Ag4 moved by 0.01500 -0.00005 -0.00002
B1 -0.00206 0.00201 -0.00069
B2 0.00494 -0.00147 -0.00241
B3 0.00041 -0.00066 -0.00129
B4 -0.00436 -0.00222 -0.00296
O1 -0.00174 0.00057 -0.00178
O2 0.00247 -0.00006 0.00206
F1 0.00021 0.00402 0.00262
F2 -0.00003 0.00323 -0.00342
F3 -0.00029 -0.00372 0.00360
F4 0.00028 -0.00354 -0.00334
F5 0.00213 0.00113 0.00213
F6 0.01583 -0.01997 0.01329
F7 0.00120 0.00106 -0.00140
F8 0.00190 -0.00063 0.00476
F9 -0.00084 0.00122 -0.00355
F10 -0.00251 -0.00061 0.00378
F11 -0.00169 0.00075 0.00282
F12 -0.00787 0.00244 -0.00148
F13 0.00420 -0.00171 0.00070
F14 0.00446 0.00011 0.00060
F15 0.01551 -0.02249 0.01565
F16 0.00045 -0.00038 0.00223
Ag1 -0.00114 0.00094 -0.00464
Ag2 -0.00073 -0.00133 -0.00212
Ag3 0.01101 -0.00087 -0.00367
Ag4 -0.04036 0.04262 -0.03190
Ag5 0.00023 0.00152 0.00271
Ag6 0.00212 0.00274 0.00157
Ag7 -0.00105 -0.00157 0.00246
Ag8 -0.00267 -0.00315 0.00367

Ag4 moved by -0.00665 0.01344 0.00003
B1 0.00026 0.00248 0.00526
B2 0.00145 -0.00155 -0.00252
B3 -0.00305 -0.00077 -0.00147
B4 -0.00204 -0.00171 0.00298
O1 -0.00145 0.00149 -0.00217
O2 0.00276 0.00084 0.00167
F1 0.00023 0.00266 0.00261
F2 0.00004 0.00343 -0.00301
F3 -0.00022 -0.00351 0.00398
F4 0.00030 -0.00490 -0.00335
F5 0.00141 0.00053 -0.00026
F6 -0.02889 0.03673 -0.02721
F7 0.00137 0.00149 -0.00202
F8 0.00121 -0.00143 0.00345
F9 -0.00150 0.00038 -0.00488
F10 -0.00237 -0.00016 0.00321
F11 -0.00224 -0.00062 0.00299
F12 -0.00493 0.00268 -0.00035
F13 0.00711 -0.00149 0.00184
F14 0.00385 -0.00119 0.00066
F15 -0.02733 0.03276 -0.02354
F16 -0.00025 -0.00073 -0.00008
Ag1 0.00020 0.01414 0.00454
Ag2 0.00028 0.01146 0.00689
Ag3 -0.00421 -0.00369 0.00145
Ag4 0.05581 -0.09210 0.04014
Ag5 0.00219 0.00339 -0.00627
Ag6 0.00195 0.00248 0.00003
Ag7 -0.00124 -0.00183 0.00087
Ag8 -0.00069 -0.00127 -0.00545

Ag4 moved by -0.00176 -0.00252 0.01468
B1 -0.01140 0.00748 0.01455
B2 0.00076 -0.00072 0.00660
B3 -0.00383 0.00004 0.00765
B4 -0.01339 0.00308 0.01211
O1 0.00038 0.00146 -0.00803
O2 0.00451 0.00080 -0.00418
F1 0.00060 0.00084 -0.00161
F2 0.00033 0.00490 -0.00693
F3 0.00006 -0.00205 0.00005
F4 0.00069 -0.00677 -0.00759
F5 0.00036 0.00042 0.00360
F6 0.01440 -0.01758 0.01341
F7 0.00331 0.00004 -0.00463
F8 0.00367 -0.00175 0.00394
F9 0.00081 0.00019 -0.00441
F10 -0.00045 -0.00163 0.00067
F11 0.00303 0.00148 0.01152
F12 -0.00631 0.00198 -0.00222
F13 0.00577 -0.00217 0.00000
F14 0.00899 0.00050 0.00826
F15 0.01448 -0.01977 0.01525
F16 -0.00112 -0.00084 0.00375
Ag1 0.00026 -0.00041 -0.00764
Ag2 0.00063 -0.00268 -0.00505
Ag3 0.00230 0.00057 -0.00487
Ag4 -0.03362 0.03728 -0.06379
Ag5 0.00257 -0.00102 0.00683
Ag6 0.00287 0.00312 0.00207
Ag7 -0.00029 -0.00118 0.00289
Ag8 -0.00038 -0.00561 0.00778

Ag5 moved by 0.01500 -0.00005 -0.00002
B1 0.00200 -0.01460 -0.00267
B2 -0.00047 -0.00110 0.00231
B3 0.02739 -0.00729 -0.00405
B4 -0.00274 -0.00296 -0.00540
O1 -0.00578 0.00452 -0.00156
O2 0.00428 0.00171 -0.00060
F1 0.00059 0.00433 0.00355
F2 -0.00306 0.00429 -0.00354
F3 0.00046 -0.00338 0.00347
F4 0.00644 -0.00732 0.00280
F5 0.00071 -0.00037 -0.00146
F6 0.00015 0.00137 -0.00060
F7 0.00195 0.00099 -0.00271
F8 0.00188 -0.00025 0.00390
F9 -0.00099 0.00062 -0.00293
F10 -0.00251 -0.00031 0.00994
F11 -0.00470 0.00209 0.00179
F12 -0.00534 0.00214 -0.00149
F13 0.00832 0.00630 -0.00072
F14 0.00334 0.00000 -0.00069
F15 0.00344 0.00076 -0.01056
F16 -0.00101 -0.00061 -0.00006
Ag1 0.00312 -0.00002 -0.00206
Ag2 -0.00069 -0.00147 0.00118
Ag3 0.00073 0.00045 -0.00033
Ag4 -0.00119 0.00021 0.00102
Ag5 -0.04024 0.00315 0.01085
Ag6 0.00255 0.00215 0.00072
Ag7 0.00266 0.00728 0.00067
Ag8 -0.00127 -0.00269 -0.00079

Ag5 moved by -0.01500 0.00005 0.00002
B1 0.00026 0.01894 0.00478
B2 0.00482 0.00009 -0.00346
B3 -0.03203 0.00830 0.00532
B4 0.00073 -0.00109 0.00302
O1 0.00149 -0.00396 -0.00232
O2 0.00000 -0.00237 0.00441
F1 -0.00070 0.00318 0.00239
F2 0.00321 0.00270 -0.00350
F3 -0.00070 -0.00349 0.00350
F4 -0.00623 -0.00061 -0.00858
F5 0.00079 0.00164 0.00130
F6 0.00058 -0.00018 -0.00111
F7 0.00177 0.00071 -0.00244
F8 0.00091 -0.00169 0.00446
F9 -0.00180 0.00121 -0.00532
F10 -0.00164 -0.00124 -0.00500
F11 -0.00142 -0.00147 0.00056
F12 -0.00665 0.00203 -0.00070
F13 0.00457 -0.00997 0.00283
F14 0.00269 -0.00064 -0.00159
F15 -0.00420 -0.00189 0.01189
F16 -0.00052 -0.00064 0.00027
Ag1 -0.00351 0.00232 -0.00049
Ag2 0.00105 -0.00082 0.00137
Ag3 -0.00075 -0.00045 0.00029
Ag4 0.00125 -0.00026 -0.00101
Ag5 0.04312 0.00145 -0.01132
Ag6 0.00061 0.00215 -0.00154
Ag7 -0.00604 -0.01199 0.00018
Ag8 -0.00162 -0.00197 0.00178

Ag5 moved by -0.00665 0.01344 0.00003
B1 -0.01462 0.03432 0.00644
B2 0.00370 -0.00199 0.00442
B3 -0.01381 -0.00030 0.00478
B4 -0.00123 -0.00667 -0.00385
O1 0.00071 -0.00546 -0.00259
O2 0.00310 0.00358 0.00601
F1 -0.00037 0.00460 0.00354
F2 0.00120 0.00523 -0.00468
F3 -0.00033 -0.00402 0.00202
F4 -0.00620 -0.00278 -0.00997
F5 0.00014 0.00024 0.00010
F6 0.00063 -0.00014 -0.00084
F7 0.00215 0.00101 -0.00290
F8 0.00297 -0.00316 0.00712
F9 -0.00142 0.00204 -0.00481
F10 -0.00435 -0.00011 -0.00172
F11 0.00190 0.00510 -0.00430
F12 -0.00687 0.00253 -0.00141
F13 0.00971 -0.00195 0.00057
F14 0.00293 0.00020 -0.00104
F15 -0.00107 0.00058 0.00275
F16 -0.00054 -0.00050 0.00031
Ag1 -0.00250 0.00138 -0.00044
Ag2 0.00066 -0.00127 0.00174
Ag3 0.00010 0.00029 -0.00002
Ag4 -0.00016 0.00055 -0.00347
Ag5 0.02057 -0.03645 0.00256
Ag6 0.00020 0.00237 -0.00248
Ag7 0.00465 0.00202 0.00068
Ag8 -0.00185 -0.00126 0.00146

Ag5 moved by 0.00665 -0.01344 -0.00003
B1 0.01666 -0.03030 -0.00417
B2 0.00069 0.00086 -0.00553
B3 0.00895 0.00098 -0.00380
B4 -0.00081 0.00270 0.00144
O1 -0.00478 0.00633 -0.00131
O2 0.00116 -0.00425 -0.00206
F1 0.00027 0.00288 0.00241
F2 -0.00094 0.00171 -0.00233
F3 0.00007 -0.00280 0.00493
F4 0.00684 -0.00549 0.00431
F5 0.00135 0.00102 -0.00025
F6 0.00010 0.00132 -0.00085
F7 0.00157 0.00071 -0.00225
F8 -0.00004 0.00103 0.00113
F9 -0.00137 -0.00021 -0.00345
F10 0.00046 -0.00153 0.00686
F11 -0.00811 -0.00365 0.00641
F12 -0.00512 0.00165 -0.00077
F13 0.00241 -0.00226 0.00167
F14 0.00308 -0.00085 -0.00123
F15 0.00035 -0.00171 -0.00115
F16 -0.00098 -0.00074 -0.00011
Ag1 0.00215 0.00100 -0.00212
Ag2 -0.00031 -0.00100 0.00081
Ag3 -0.00013 -0.00032 0.00000
Ag4 0.00021 -0.00063 0.00340
Ag5 -0.01772 0.04136 -0.00348
Ag6 0.00299 0.00197 0.00171
Ag7 -0.00792 -0.00638 0.00020
Ag8 -0.00105 -0.00342 -0.00045

Ag5 moved by -0.00176 -0.00252 0.01468
B1 0.00489 -0.00357 -0.01359
B2 0.01355 0.01874 0.01662
B3 -0.00632 0.00103 -0.01162
B4 -0.01198 -0.01735 0.02370
O1 -0.00120 0.00141 0.00490
O2 -0.00053 0.00245 0.05192
F1 0.00156 0.00690 0.00405
F2 -0.00059 0.00176 0.00077
F3 -0.00125 -0.00834 0.00428
F4 0.00477 -0.00460 0.00266
F5 0.00091 0.00160 0.00064
F6 0.00101 -0.00054 -0.00536
F7 0.00198 -0.00390 -0.01030
F8 0.00096 0.00083 0.00970
F9 -0.00251 0.00513 -0.01244
F10 0.00241 -0.00108 0.00867
F11 -0.00525 -0.00308 0.00644
F12 -0.01140 0.00043 -0.00474
F13 0.00440 -0.00433 0.00385
F14 0.00817 0.00047 -0.00740
F15 -0.01467 -0.00534 0.05371
F16 -0.00108 -0.00077 -0.00409
Ag1 -0.00537 0.00422 0.00152
Ag2 0.00287 0.00140 0.00728
Ag3 -0.00142 -0.00098 0.00281
Ag4 0.00336 -0.00498 0.00726
Ag5 0.01632 0.01793 -0.14199
Ag6 0.00285 0.00171 0.00319
Ag7 -0.00376 -0.00509 -0.00535
Ag8 -0.00267 -0.00205 0.00293

Ag5 moved by 0.00176 0.00252 -0.01468
B1 -0.00263 0.00786 0.01590
B2 -0.00890 -0.01930 -0.01752
B3 0.00176 -0.00020 0.01261
B4 0.00968 0.01301 -0.02558
O1 -0.00302 -0.00072 -0.00867
O2 0.00455 -0.00261 -0.04338
F1 -0.00165 0.00066 0.00208
F2 0.00082 0.00515 -0.00771
F3 0.00097 0.00134 0.00280
F4 -0.00453 -0.00318 -0.00862
F5 0.00061 -0.00037 -0.00090
F6 -0.00031 0.00178 0.00366
F7 0.00173 0.00552 0.00510
F8 0.00182 -0.00280 -0.00147
F9 -0.00030 -0.00323 0.00415
F10 -0.00631 -0.00056 -0.00347
F11 -0.00089 0.00396 -0.00417
F12 -0.00072 0.00370 0.00254
F13 0.00781 0.00022 -0.00161
F14 -0.00205 -0.00109 0.00510
F15 0.01539 0.00440 -0.05707
F16 -0.00041 -0.00048 0.00428
Ag1 0.00517 -0.00196 -0.00402
Ag2 -0.00261 -0.00376 -0.00481
Ag3 0.00144 0.00100 -0.00278
Ag4 -0.00342 0.00509 -0.00731
Ag5 -0.01467 -0.01416 0.14083
Ag6 0.00033 0.00259 -0.00410
Ag7 0.00058 0.00076 0.00618
Ag8 -0.00024 -0.00261 -0.00205

Ag6 moved by 0.01500 -0.00005 -0.00002
B1 0.00265 0.00963 0.00609
B2 0.00545 -0.01600 0.00374
B3 -0.00138 0.00700 -0.00240
B4 0.02806 -0.00638 0.00241
O1 -0.00399 -0.00333 -0.00235
O2 -0.00256 0.00360 0.00165
F1 -0.00464 0.00356 0.00204
F2 0.00213 0.00308 -0.00492
F3 0.00213 -0.00509 -0.00251
F4 0.00105 -0.00645 0.00167
F5 0.00075 0.00121 -0.00003
F6 0.00006 -0.00040 0.00012
F7 0.00154 0.00172 -0.00298
F8 0.00013 -0.00148 0.00255
F9 -0.00038 0.00096 -0.01261
F10 -0.00241 -0.00165 0.00342
F11 -0.00166 -0.00087 0.00013
F12 -0.00816 0.00243 -0.00211
F13 0.00650 -0.00264 0.00162
F14 0.00360 0.00654 0.00196
F15 -0.00093 -0.00040 0.00061
F16 0.00029 0.00075 0.00743
Ag1 -0.00079 0.00119 -0.00168
Ag2 0.00228 -0.00226 0.00203
Ag3 -0.00069 -0.00064 -0.00135
Ag4 0.00053 0.00066 0.00151
Ag5 0.00242 0.00125 0.00073
Ag6 -0.03422 0.00022 -0.00523
Ag7 -0.00053 -0.00284 -0.00191
Ag8 0.00279 0.00661 0.00035

Ag6 moved by -0.01500 0.00005 0.00002
B1 -0.00043 -0.00530 -0.00377
B2 -0.00080 0.01538 -0.00473
B3 -0.00315 -0.00624 0.00347
B4 -0.03032 0.00231 -0.00484
O1 -0.00019 0.00397 -0.00150
O2 0.00666 -0.00440 0.00224
F1 0.00457 0.00406 0.00398
F2 -0.00184 0.00398 -0.00223
F3 -0.00242 -0.00209 0.00940
F4 -0.00098 -0.00121 -0.00791
F5 0.00077 0.00002 -0.00017
F6 0.00065 0.00163 -0.00184
F7 0.00215 -0.00013 -0.00226
F8 0.00265 -0.00041 0.00571
F9 -0.00304 0.00105 0.00471
F10 -0.00130 0.00002 0.00178
F11 -0.00441 0.00149 0.00214
F12 -0.00394 0.00174 -0.00009
F13 0.00556 -0.00151 0.00058
F14 0.00318 -0.00674 -0.00407
F15 0.00021 -0.00081 0.00109
F16 -0.00191 -0.00196 -0.00724
Ag1 0.00052 0.00114 -0.00085
Ag2 -0.00203 -0.00006 0.00050
Ag3 0.00074 0.00062 0.00134
Ag4 -0.00054 -0.00065 -0.00147
Ag5 0.00049 0.00342 -0.00170
Ag6 0.03774 0.00388 0.00443
Ag7 -0.00267 -0.00148 0.00272
Ag8 -0.00591 -0.01168 0.00057

Ag6 moved by -0.00665 0.01344 0.00003
B1 0.00277 0.00092 0.00193
B2 -0.01696 0.03254 -0.00807
B3 -0.00165 0.00500 -0.00253
B4 -0.01143 -0.00428 -0.00596
O1 -0.00293 -0.00115 -0.00200
O2 0.00560 -0.00618 0.00340
F1 0.00230 0.00618 0.00475
F2 0.00032 0.00344 -0.00343
F3 -0.00336 -0.00266 0.01459
F4 -0.00039 -0.00329 -0.00405
F5 0.00089 0.00010 -0.00013
F6 0.00008 0.00008 -0.00125
F7 0.00351 -0.00109 -0.00421
F8 0.00140 -0.00088 0.00407
F9 -0.00467 0.00155 0.00072
F10 -0.00214 -0.00116 0.00354
F11 -0.00386 0.00044 0.00078
F12 0.00040 0.00888 0.00161
F13 0.00661 -0.00331 0.00142
F14 0.00580 -0.00014 -0.00044
F15 0.00001 -0.00051 0.00066
F16 0.00017 -0.00074 0.00317
Ag1 0.00018 0.00077 -0.00127
Ag2 -0.00189 -0.00127 0.00056
Ag3 -0.00043 0.00108 0.00254
Ag4 0.00028 0.00029 0.00039
Ag5 0.00103 0.00299 -0.00140
Ag6 0.01581 -0.03601 -0.01238
Ag7 -0.00267 -0.00365 0.00265
Ag8 0.00522 0.00206 0.00031

Ag6 moved by 0.00665 -0.01344 -0.00003
B1 -0.00057 0.00355 0.00044
B2 0.02128 -0.03364 0.00702
B3 -0.00282 -0.00430 0.00362
B4 0.00896 -0.00003 0.00383
O1 -0.00126 0.00177 -0.00183
O2 -0.00126 0.00570 0.00046
F1 -0.00237 0.00139 0.00120
F2 -0.00003 0.00356 -0.00364
F3 0.00359 -0.00518 -0.00814
F4 0.00044 -0.00441 -0.00201
F5 0.00064 0.00112 -0.00008
F6 0.00061 0.00114 -0.00048
F7 0.00033 0.00247 -0.00099
F8 0.00136 -0.00103 0.00417
F9 0.00166 0.00031 -0.00894
F10 -0.00157 -0.00047 0.00166
F11 -0.00219 0.00016 0.00150
F12 -0.01267 -0.00357 -0.00379
F13 0.00542 -0.00082 0.00078
F14 0.00037 -0.00052 -0.00191
F15 -0.00072 -0.00071 0.00105
F16 -0.00171 -0.00055 -0.00307
Ag1 -0.00047 0.00157 -0.00127
Ag2 0.00217 -0.00097 0.00197
Ag3 0.00047 -0.00114 -0.00251
Ag4 -0.00031 -0.00031 -0.00040
Ag5 0.00188 0.00164 0.00041
Ag6 -0.01253 0.04064 0.01217
Ag7 -0.00050 -0.00061 -0.00184
Ag8 -0.00822 -0.00677 0.00061

Ag6 moved by -0.00176 -0.00252 0.01468
B1 0.00491 0.01452 0.01587
B2 0.00581 0.00138 -0.01530
B3 -0.00298 -0.00921 0.01447
B4 -0.00464 -0.00049 -0.01686
O1 -0.00265 -0.00043 -0.00344
O2 0.00007 -0.00132 0.00878
F1 0.00162 0.00537 0.00769
F2 -0.00271 0.00318 -0.00176
F3 -0.00422 -0.00006 0.01072
F4 0.00497 -0.00720 0.01018
F5 0.00055 0.00183 -0.00436
F6 0.00035 0.00012 0.00028
F7 0.00103 0.00005 0.00511
F8 -0.00102 -0.00148 -0.00195
F9 -0.00440 0.00095 0.00495
F10 -0.00097 -0.00089 -0.00478
F11 -0.00129 -0.00191 -0.00348
F12 -0.00615 0.00198 0.00204
F13 0.00443 -0.00056 -0.00222
F14 0.00453 0.00052 0.00342
F15 0.00017 -0.00042 -0.00376
F16 0.00534 0.00414 0.04314
Ag1 -0.00300 -0.00149 0.00481
Ag2 0.00547 -0.00462 0.00356
Ag3 -0.00337 0.00526 0.00561
Ag4 0.00182 0.00129 0.00257
Ag5 0.00244 0.00068 0.00295
Ag6 0.00109 -0.00617 -0.08890
Ag7 -0.00383 -0.00043 0.00579
Ag8 -0.00335 -0.00461 -0.00516

Ag6 moved by 0.00176 0.00252 -0.01468
B1 -0.00279 -0.01043 -0.01370
B2 -0.00114 -0.00211 0.01422
B3 -0.00152 0.01017 -0.01347
B4 0.00241 -0.00372 0.01466
O1 -0.00152 0.00109 -0.00046
O2 0.00407 0.00063 -0.00503
F1 -0.00168 0.00219 -0.00178
F2 0.00334 0.00422 -0.00583
F3 0.00403 -0.00714 -0.00375
F4 -0.00555 -0.00060 -0.01738
F5 0.00095 -0.00055 0.00418
F6 0.00036 0.00109 -0.00190
F7 0.00270 0.00143 -0.01023
F8 0.00383 -0.00040 0.01024
F9 0.00128 0.00099 -0.01315
F10 -0.00276 -0.00076 0.00997
F11 -0.00480 0.00258 0.00578
F12 -0.00597 0.00222 -0.00422
F13 0.00765 -0.00363 0.00442
F14 0.00161 -0.00114 -0.00572
F15 -0.00087 -0.00080 0.00548
F16 -0.00616 -0.00484 -0.03914
Ag1 0.00265 0.00376 -0.00730
Ag2 -0.00506 0.00226 -0.00106
Ag3 0.00334 -0.00519 -0.00558
Ag4 -0.00181 -0.00127 -0.00262
Ag5 0.00045 0.00401 -0.00385
Ag6 0.00181 0.00993 0.08603
Ag7 0.00069 -0.00393 -0.00491
Ag8 0.00046 -0.00005 0.00609
```

### The stretched cell

Its vectors, as rows in Å, are:

```
 6.7141   0.0008  -0.0084
-2.9555   5.9999   0.0057
-1.1105  -1.6013   9.2121
```

It returned this stress in GPa, positive in tension:

```
 0.6646  -0.0033  -0.0004
-0.0033   0.6635  -0.0006
-0.0004  -0.0006   0.6706
```

So its pressure is -0.6645 GPa from the relaxed cell's -0.0017, at a volume +1.20% from it. The largest force left on an atom is 6.5 meV/Å. Its displaced cells returned these forces in eV/Å, with the shifts in Å:

```
at rest
B1 0.00107 0.00222 0.00108
B2 0.00224 -0.00038 -0.00048
B3 -0.00224 0.00038 0.00048
B4 -0.00107 -0.00222 -0.00108
O1 -0.00208 0.00050 -0.00191
O2 0.00208 -0.00050 0.00191
F1 -0.00006 0.00363 0.00315
F2 0.00028 0.00340 -0.00360
F3 -0.00028 -0.00340 0.00360
F4 0.00006 -0.00363 -0.00315
F5 0.00072 0.00053 -0.00015
F6 0.00028 0.00054 -0.00070
F7 0.00203 0.00073 -0.00259
F8 0.00162 -0.00113 0.00393
F9 -0.00162 0.00113 -0.00393
F10 -0.00203 -0.00073 0.00259
F11 -0.00305 0.00031 0.00127
F12 -0.00598 0.00231 -0.00121
F13 0.00598 -0.00231 0.00121
F14 0.00305 -0.00031 -0.00127
F15 -0.00028 -0.00054 0.00070
F16 -0.00072 -0.00053 0.00015
Ag1 -0.00023 0.00104 -0.00108
Ag2 0.00023 -0.00104 0.00108
Ag3 0.00000 0.00000 0.00000
Ag4 0.00000 0.00000 0.00000
Ag5 0.00113 0.00188 -0.00037
Ag6 0.00129 0.00163 -0.00053
Ag7 -0.00129 -0.00163 0.00053
Ag8 -0.00113 -0.00188 0.00037

B1 moved by 0.01500 0.00000 -0.00002
B1 -0.48010 -0.04951 0.03454
B2 0.00274 -0.00669 0.00516
B3 0.02620 0.04395 0.00682
B4 -0.00442 -0.00613 -0.00301
O1 0.09900 0.06723 -0.04167
O2 0.00610 0.00087 -0.00014
F1 -0.00011 0.00721 0.00490
F2 -0.00529 -0.00940 -0.00130
F3 -0.00208 -0.00009 -0.00228
F4 0.06796 0.02467 0.01793
F5 -0.00712 -0.00028 0.00233
F6 0.00320 -0.00073 -0.00050
F7 0.00322 0.00106 -0.00347
F8 0.10306 -0.02039 0.05922
F9 -0.00090 0.00195 -0.00314
F10 0.00000 -0.00778 -0.00592
F11 0.17146 -0.03614 -0.05174
F12 -0.00852 0.00290 -0.00185
F13 -0.00416 -0.00581 -0.00009
F14 0.00339 -0.00080 0.00003
F15 -0.00266 0.00661 0.00133
F16 -0.00011 -0.00159 0.00028
Ag1 -0.00277 0.00397 -0.00400
Ag2 0.00145 -0.00239 0.00224
Ag3 0.00372 0.00189 0.00348
Ag4 -0.00294 -0.00261 -0.01334
Ag5 0.00204 -0.01504 0.00051
Ag6 0.00296 0.00422 0.00400
Ag7 0.02711 0.00170 0.00089
Ag8 -0.00249 -0.00283 -0.01121

B1 moved by -0.01500 0.00000 0.00002
B1 0.46881 0.06272 -0.01587
B2 0.00175 0.00583 -0.00601
B3 -0.03059 -0.04374 -0.00569
B4 0.00230 0.00173 0.00090
O1 -0.10381 -0.06962 0.03986
O2 -0.00195 -0.00184 0.00393
F1 -0.00005 0.00002 0.00135
F2 0.00584 0.01596 -0.00592
F3 0.00151 -0.00666 0.00937
F4 -0.06837 -0.03266 -0.02491
F5 0.00855 0.00137 -0.00256
F6 -0.00265 0.00182 -0.00092
F7 0.00085 0.00039 -0.00174
F8 -0.10444 0.02115 -0.05874
F9 -0.00238 0.00032 -0.00473
F10 -0.00406 0.00632 0.01112
F11 -0.15833 0.02981 0.04371
F12 -0.00347 0.00175 -0.00060
F13 0.01611 0.00127 0.00253
F14 0.00271 0.00017 -0.00256
F15 0.00208 -0.00769 0.00008
F16 -0.00133 0.00052 0.00002
Ag1 0.00225 -0.00191 0.00186
Ag2 -0.00097 0.00031 -0.00006
Ag3 -0.00370 -0.00188 -0.00347
Ag4 0.00292 0.00263 0.01337
Ag5 0.00028 0.01869 -0.00126
Ag6 -0.00046 -0.00096 -0.00513
Ag7 -0.02972 -0.00487 0.00012
Ag8 0.00027 -0.00092 0.01193

B1 moved by -0.00663 0.01346 0.00001
B1 0.15772 -0.46670 0.00992
B2 0.00153 0.00376 -0.00331
B3 0.02378 0.04337 0.00650
B4 -0.00314 0.00261 0.00101
O1 0.01547 0.12748 -0.04189
O2 0.00424 -0.00656 0.00182
F1 0.00070 0.00428 0.00071
F2 -0.00258 -0.00753 0.00011
F3 -0.00022 -0.00187 0.00749
F4 -0.00150 0.13527 0.05498
F5 0.00672 0.00176 -0.00235
F6 -0.00121 0.00265 -0.00011
F7 0.00234 0.00067 -0.00194
F8 -0.06924 0.08060 -0.05894
F9 -0.00057 0.00062 -0.00408
F10 -0.00435 -0.00825 -0.00288
F11 -0.09964 0.07943 0.03489
F12 -0.00636 -0.00003 -0.00053
F13 -0.00567 -0.00563 -0.00535
F14 0.00355 -0.00227 -0.00151
F15 0.00253 -0.00736 0.00187
F16 -0.00163 -0.00011 0.00004
Ag1 0.00485 0.00149 -0.00218
Ag2 -0.00091 0.00004 -0.00031
Ag3 -0.00263 -0.00216 -0.00177
Ag4 0.00119 0.00153 0.01047
Ag5 -0.01335 0.03362 -0.00333
Ag6 0.00731 0.00256 0.00977
Ag7 -0.01792 -0.00673 0.00059
Ag8 -0.00105 -0.00654 -0.00970

B1 moved by 0.00663 -0.01346 -0.00001
B1 -0.16070 0.46682 -0.00579
B2 0.00303 -0.00446 0.00244
B3 -0.02880 -0.04277 -0.00525
B4 0.00096 -0.00711 -0.00308
O1 -0.02281 -0.12940 0.04103
O2 -0.00010 0.00556 0.00185
F1 -0.00081 0.00299 0.00556
F2 0.00316 0.01413 -0.00736
F3 -0.00035 -0.00496 -0.00032
F4 0.00498 -0.13463 -0.05439
F5 -0.00529 -0.00067 0.00205
F6 0.00176 -0.00156 -0.00132
F7 0.00172 0.00076 -0.00327
F8 0.06789 -0.08062 0.06016
F9 -0.00271 0.00167 -0.00380
F10 0.00037 0.00680 0.00805
F11 0.10355 -0.08135 -0.03768
F12 -0.00564 0.00466 -0.00191
F13 0.01765 0.00099 0.00778
F14 0.00257 0.00164 -0.00104
F15 -0.00313 0.00627 -0.00035
F16 0.00020 -0.00096 0.00027
Ag1 -0.00534 0.00052 0.00004
Ag2 0.00137 -0.00214 0.00248
Ag3 0.00265 0.00219 0.00180
Ag4 -0.00119 -0.00148 -0.01045
Ag5 0.01568 -0.02979 0.00257
Ag6 -0.00477 0.00068 -0.01089
Ag7 0.01530 0.00343 0.00042
Ag8 -0.00121 0.00280 0.01039

B1 moved by -0.00177 -0.00255 0.01468
B1 0.09604 0.12595 -0.50212
B2 0.00302 -0.00045 0.00862
B3 -0.03099 -0.03931 -0.04871
B4 -0.00189 -0.00104 0.00993
O1 -0.07472 -0.11461 0.16388
O2 0.00085 0.00036 -0.00178
F1 0.00260 0.00000 0.00153
F2 0.00300 0.01779 -0.00208
F3 -0.00259 -0.00186 0.00320
F4 0.01192 0.03876 0.10228
F5 0.00104 0.00163 -0.00362
F6 -0.00022 0.00187 -0.01095
F7 0.00114 0.00033 -0.00889
F8 0.04448 -0.04228 0.14136
F9 -0.00166 0.00098 -0.00990
F10 -0.00438 0.00811 0.02428
F11 -0.06760 0.00825 0.09026
F12 -0.00517 0.00243 -0.00481
F13 0.02641 -0.00051 0.01515
F14 0.00374 0.00003 -0.00691
F15 -0.00017 0.00030 0.00039
F16 -0.00051 -0.00175 -0.00588
Ag1 -0.00601 -0.00616 0.00584
Ag2 0.00169 -0.00224 0.00782
Ag3 0.00152 0.00394 0.00663
Ag4 -0.00110 0.00359 0.01412
Ag5 0.00006 0.00312 -0.01441
Ag6 0.00488 0.00404 0.01228
Ag7 -0.00019 -0.00527 -0.01493
Ag8 -0.00521 -0.00599 0.02739

B1 moved by 0.00177 0.00255 -0.01468
B1 -0.08268 -0.11579 0.50791
B2 0.00147 -0.00034 -0.00963
B3 0.02633 0.03975 0.04977
B4 -0.00022 -0.00336 -0.01214
O1 0.06308 0.10339 -0.16124
O2 0.00326 -0.00132 0.00569
F1 -0.00268 0.00721 0.00482
F2 -0.00242 -0.01115 -0.00513
F3 0.00200 -0.00495 0.00403
F4 -0.01086 -0.04238 -0.10698
F5 0.00035 -0.00054 0.00322
F6 0.00081 -0.00080 0.00954
F7 0.00288 0.00114 0.00372
F8 -0.05068 0.04512 -0.14400
F9 -0.00158 0.00125 0.00206
F10 0.00032 -0.00945 -0.01901
F11 0.06628 -0.00946 -0.08939
F12 -0.00676 0.00220 0.00239
F13 -0.01428 -0.00404 -0.01269
F14 0.00234 -0.00063 0.00439
F15 -0.00036 -0.00139 0.00092
F16 -0.00094 0.00069 0.00617
Ag1 0.00557 0.00827 -0.00799
Ag2 -0.00124 0.00016 -0.00562
Ag3 -0.00154 -0.00391 -0.00659
Ag4 0.00114 -0.00362 -0.01412
Ag5 0.00221 0.00058 0.01367
Ag6 -0.00231 -0.00075 -0.01342
Ag7 -0.00240 0.00200 0.01597
Ag8 0.00286 0.00215 -0.02633

B2 moved by 0.01500 0.00000 -0.00002
B1 0.00160 0.00167 0.00178
B2 -0.50156 -0.03338 -0.03379
B3 0.00530 0.00358 -0.00440
B4 0.02729 0.04079 -0.01940
O1 -0.00714 -0.00066 -0.00240
O2 0.11330 0.07199 0.03643
F1 -0.00731 -0.00906 0.00270
F2 -0.00413 0.00383 0.00057
F3 0.06093 -0.00096 -0.00075
F4 0.00291 -0.00540 -0.00150
F5 0.00174 0.00013 0.00117
F6 -0.00468 -0.00098 -0.00431
F7 0.08626 -0.01061 -0.04746
F8 0.00181 -0.00165 0.00306
F9 0.00298 -0.00600 0.00584
F10 -0.00412 -0.00063 0.00302
F11 -0.00336 0.00122 0.00114
F12 0.20770 -0.03468 0.03594
F13 0.00565 -0.00251 0.00304
F14 -0.00841 -0.00349 0.00316
F15 0.00005 -0.00139 0.00039
F16 -0.00286 0.00368 -0.00239
Ag1 0.00020 0.00024 -0.00084
Ag2 -0.00296 -0.00016 0.00303
Ag3 -0.00350 -0.00021 0.00613
Ag4 0.00269 0.00048 -0.00124
Ag5 -0.00180 0.00202 0.01085
Ag6 0.00437 -0.01775 0.00020
Ag7 -0.00015 -0.00055 0.00004
Ag8 0.02718 0.00044 -0.00004

B2 moved by -0.01500 0.00000 0.00002
B1 0.00063 0.00286 0.00031
B2 0.48163 0.04834 0.02270
B3 -0.00981 -0.00288 0.00524
B4 -0.02944 -0.04579 0.01718
O1 0.00297 0.00164 -0.00132
O2 -0.11122 -0.07867 -0.03535
F1 0.00715 0.01607 0.00365
F2 0.00468 0.00301 -0.00774
F3 -0.06129 -0.00797 0.00971
F4 -0.00282 -0.00187 -0.00480
F5 -0.00030 0.00094 -0.00144
F6 0.00525 0.00206 0.00282
F7 -0.08314 0.01317 0.04596
F8 0.00144 -0.00063 0.00481
F9 -0.00624 0.00826 -0.01377
F10 0.00006 -0.00080 0.00219
F11 -0.00278 -0.00061 0.00139
F12 -0.19240 0.03116 -0.03083
F13 0.00634 -0.00212 -0.00058
F14 0.01454 0.00293 -0.00574
F15 -0.00063 0.00030 0.00100
F16 0.00143 -0.00472 0.00270
Ag1 -0.00065 0.00183 -0.00133
Ag2 0.00335 -0.00194 -0.00089
Ag3 0.00346 0.00022 -0.00617
Ag4 -0.00266 -0.00047 0.00125
Ag5 0.00408 0.00175 -0.01155
Ag6 -0.00170 0.02085 -0.00126
Ag7 -0.00248 -0.00274 0.00107
Ag8 -0.02949 -0.00418 0.00079

B2 moved by -0.00663 0.01346 0.00001
B1 -0.00476 0.00381 0.00022
B2 0.17873 -0.47658 0.01445
B3 -0.00269 -0.00441 0.00478
B4 0.02541 0.04105 -0.01376
O1 -0.00011 0.00475 -0.00251
O2 0.01808 0.11738 0.02729
F1 -0.00479 -0.00795 -0.00057
F2 0.00129 0.00224 -0.00686
F3 -0.01855 0.14438 -0.07753
F4 0.00329 -0.00774 -0.00248
F5 -0.00011 0.00086 -0.00201
F6 0.00329 0.00196 0.00230
F7 -0.05093 0.07700 0.05383
F8 0.00211 -0.00172 0.00392
F9 -0.00246 -0.00680 0.00223
F10 -0.00288 -0.00032 0.00146
F11 0.00001 0.00123 0.00289
F12 -0.12014 0.08273 -0.02326
F13 0.00534 0.00098 0.00084
F14 -0.00620 -0.00277 0.00752
F15 -0.00109 -0.00011 0.00107
F16 0.00158 -0.00533 0.00006
Ag1 -0.00161 0.00237 -0.00076
Ag2 0.00575 0.00145 0.00283
Ag3 0.00205 -0.00111 -0.00487
Ag4 -0.00215 -0.00185 -0.00009
Ag5 0.00138 -0.00014 0.01155
Ag6 -0.01360 0.03622 0.00359
Ag7 0.00373 0.00538 -0.00572
Ag8 -0.02001 -0.00697 -0.00043

B2 moved by 0.00663 -0.01346 -0.00001
B1 0.00690 0.00059 0.00185
B2 -0.18208 0.46884 -0.01120
B3 -0.00181 0.00517 -0.00387
B4 -0.02813 -0.04561 0.01141
O1 -0.00403 -0.00372 -0.00129
O2 -0.01701 -0.12121 -0.02561
F1 0.00464 0.01499 0.00693
F2 -0.00076 0.00454 -0.00031
F3 0.01942 -0.14015 0.07465
F4 -0.00316 0.00051 -0.00374
F5 0.00154 0.00022 0.00175
F6 -0.00272 -0.00086 -0.00371
F7 0.05302 -0.07420 -0.05411
F8 0.00116 -0.00054 0.00397
F9 -0.00070 0.00905 -0.01009
F10 -0.00118 -0.00113 0.00373
F11 -0.00613 -0.00060 -0.00035
F12 0.12018 -0.08036 0.02402
F13 0.00664 -0.00562 0.00159
F14 0.01232 0.00213 -0.01007
F15 0.00051 -0.00098 0.00033
F16 -0.00303 0.00427 0.00015
Ag1 0.00115 -0.00031 -0.00140
Ag2 -0.00532 -0.00359 -0.00070
Ag3 -0.00208 0.00116 0.00485
Ag4 0.00218 0.00187 0.00007
Ag5 0.00085 0.00393 -0.01225
Ag6 0.01622 -0.03287 -0.00459
Ag7 -0.00633 -0.00866 0.00681
Ag8 0.01772 0.00312 0.00118

B2 moved by -0.00177 -0.00255 0.01468
B1 0.00753 0.00161 0.01083
B2 0.04418 0.08590 -0.47714
B3 -0.00833 0.00300 0.00668
B4 -0.00580 -0.00968 -0.04210
O1 -0.00340 -0.00003 -0.00242
O2 0.01651 0.01543 0.11192
F1 0.00164 0.00220 0.00912
F2 0.00066 0.00456 -0.00378
F3 -0.01880 -0.09821 0.14684
F4 -0.00284 -0.00358 -0.00617
F5 0.00195 -0.00073 -0.01043
F6 0.00020 0.00045 -0.00239
F7 -0.05364 0.02282 0.16195
F8 0.00026 -0.00080 -0.00121
F9 0.00202 0.00008 0.00878
F10 -0.00120 -0.00164 -0.00266
F11 -0.00486 0.00069 -0.00490
F12 0.01227 -0.01490 0.06721
F13 0.00966 -0.00401 -0.00364
F14 -0.00358 0.00153 0.01019
F15 -0.00010 0.00008 -0.00620
F16 -0.00049 -0.00167 0.00065
Ag1 -0.00179 0.00218 0.00444
Ag2 0.00692 0.00544 0.00777
Ag3 0.00306 -0.00300 0.01022
Ag4 -0.00182 -0.00283 0.00644
Ag5 0.00432 0.00898 0.01383
Ag6 0.00782 -0.00716 -0.01672
Ag7 -0.00500 -0.00774 0.01428
Ag8 -0.00737 0.00102 -0.01138

B2 moved by 0.00177 0.00255 -0.01468
B1 -0.00544 0.00287 -0.00859
B2 -0.02974 -0.11094 0.46964
B3 0.00397 -0.00230 -0.00562
B4 0.00368 0.00533 0.03948
O1 -0.00076 0.00104 -0.00152
O2 -0.01201 -0.01523 -0.10676
F1 -0.00180 0.00487 -0.00282
F2 -0.00010 0.00227 -0.00349
F3 0.01846 0.10670 -0.15001
F4 0.00292 -0.00369 -0.00022
F5 -0.00048 0.00176 0.01015
F6 0.00033 0.00064 0.00108
F7 0.04868 -0.01415 -0.15059
F8 0.00298 -0.00145 0.00905
F9 -0.00525 0.00217 -0.01651
F10 -0.00286 0.00019 0.00782
F11 -0.00120 -0.00011 0.00743
F12 -0.02571 0.02029 -0.07035
F13 0.00221 -0.00059 0.00608
F14 0.00969 -0.00215 -0.01265
F15 -0.00048 -0.00115 0.00764
F16 -0.00096 0.00066 -0.00026
Ag1 0.00132 -0.00012 -0.00664
Ag2 -0.00645 -0.00751 -0.00564
Ag3 -0.00302 0.00297 -0.01017
Ag4 0.00180 0.00285 -0.00647
Ag5 -0.00210 -0.00535 -0.01466
Ag6 -0.00524 0.01040 0.01562
Ag7 0.00240 0.00453 -0.01317
Ag8 0.00512 -0.00482 0.01213

O1 moved by 0.01500 0.00000 -0.00002
B1 0.10290 0.07600 -0.04632
B2 -0.00282 -0.00067 -0.00253
B3 0.10891 0.07172 0.03987
B4 0.00297 0.00220 -0.00107
O1 -0.31492 -0.27428 0.01522
O2 0.00411 -0.00348 0.00646
F1 -0.00107 0.00005 0.00053
F2 0.00175 0.04159 -0.00806
F3 0.00303 -0.00354 0.00435
F4 0.00801 0.04010 -0.00215
F5 0.00250 0.00059 0.00000
F6 -0.00078 0.00086 -0.00209
F7 0.00313 0.00068 -0.00205
F8 -0.01313 -0.00955 0.01199
F9 -0.00232 0.00042 -0.00353
F10 -0.01626 0.00027 0.00559
F11 0.04811 0.02500 -0.04811
F12 -0.00296 0.00260 -0.00140
F13 0.07359 0.02869 0.03825
F14 0.00225 -0.00070 -0.00177
F15 0.00142 -0.00110 0.00091
F16 -0.00092 -0.00022 0.00051
Ag1 -0.00060 -0.00062 -0.00110
Ag2 0.00026 -0.00095 0.00102
Ag3 -0.00004 0.00045 -0.00166
Ag4 0.00033 0.00091 0.00269
Ag5 -0.00274 0.00323 0.00052
Ag6 -0.00063 -0.00025 -0.00169
Ag7 -0.00581 -0.00028 -0.00175
Ag8 0.00171 0.00026 -0.00265

O1 moved by -0.01500 0.00000 0.00002
B1 -0.09990 -0.06679 0.04557
B2 0.00730 -0.00006 0.00149
B3 -0.11563 -0.07793 -0.04214
B4 -0.00508 -0.00660 -0.00112
O1 0.31264 0.27775 -0.01093
O2 0.00006 0.00241 -0.00254
F1 0.00098 0.00721 0.00581
F2 -0.00087 -0.03512 0.00082
F3 -0.00355 -0.00325 0.00291
F4 -0.00818 -0.04684 -0.00422
F5 -0.00105 0.00049 -0.00032
F6 0.00131 0.00022 0.00075
F7 0.00091 0.00078 -0.00311
F8 0.01647 0.00678 -0.00354
F9 -0.00092 0.00182 -0.00432
F10 0.01233 -0.00123 0.00012
F11 -0.05307 -0.02365 0.04918
F12 -0.00898 0.00201 -0.00101
F13 -0.06370 -0.03443 -0.03718
F14 0.00383 0.00009 -0.00076
F15 -0.00200 -0.00001 0.00046
F16 -0.00051 -0.00085 -0.00020
Ag1 0.00012 0.00269 -0.00106
Ag2 0.00020 -0.00113 0.00113
Ag3 0.00001 -0.00046 0.00166
Ag4 -0.00031 -0.00090 -0.00268
Ag5 0.00506 0.00059 -0.00125
Ag6 0.00321 0.00349 0.00062
Ag7 0.00321 -0.00304 0.00284
Ag8 -0.00391 -0.00407 0.00299

O1 moved by -0.00663 0.01346 0.00001
B1 0.01980 0.13111 -0.04518
B2 0.00343 0.00344 0.00044
B3 0.01349 0.11823 0.03000
B4 -0.00163 -0.00962 -0.00115
O1 -0.11094 -0.38383 0.02447
O2 -0.00141 0.00277 -0.00280
F1 -0.00227 0.00999 0.00624
F2 0.03012 0.06401 -0.01093
F3 -0.00022 -0.00504 0.00400
F4 0.03387 0.05125 -0.00205
F5 -0.00018 0.00132 -0.00040
F6 0.00102 -0.00032 -0.00220
F7 0.00227 -0.00004 -0.00285
F8 0.00332 0.02940 -0.04688
F9 -0.00192 0.00305 -0.00411
F10 0.00814 0.02677 0.04669
F11 -0.00380 -0.01673 0.00472
F12 -0.00643 0.00149 -0.00169
F13 0.00504 -0.02017 -0.00057
F14 0.00220 0.00118 -0.00132
F15 -0.00087 0.00044 0.00123
F16 -0.00065 -0.00056 0.00111
Ag1 -0.00274 -0.00091 -0.00134
Ag2 0.00096 -0.00163 0.00124
Ag3 0.00007 0.00119 0.00015
Ag4 0.00010 0.00087 0.00010
Ag5 0.00648 -0.00285 -0.00014
Ag6 -0.00111 -0.00062 -0.00177
Ag7 0.00428 -0.00658 0.00048
Ag8 -0.00041 0.00239 0.00452

O1 moved by 0.00663 -0.01346 -0.00001
B1 -0.01315 -0.12318 0.04388
B2 0.00102 -0.00427 -0.00141
B3 -0.02253 -0.12082 -0.03137
B4 -0.00051 0.00518 -0.00107
O1 0.10679 0.38479 -0.02136
O2 0.00567 -0.00379 0.00674
F1 0.00211 -0.00264 0.00018
F2 -0.03050 -0.05864 0.00392
F3 -0.00036 -0.00175 0.00319
F4 -0.03280 -0.05732 -0.00427
F5 0.00160 -0.00027 0.00010
F6 -0.00047 0.00139 0.00084
F7 0.00177 0.00150 -0.00232
F8 0.00013 -0.03136 0.05364
F9 -0.00132 -0.00081 -0.00373
F10 -0.01255 -0.02841 -0.04235
F11 -0.00282 0.01715 -0.00175
F12 -0.00550 0.00315 -0.00074
F13 0.00756 0.01578 0.00331
F14 0.00387 -0.00177 -0.00119
F15 0.00030 -0.00150 0.00018
F16 -0.00078 -0.00051 -0.00082
Ag1 0.00227 0.00300 -0.00083
Ag2 -0.00050 -0.00045 0.00092
Ag3 -0.00007 -0.00119 -0.00016
Ag4 -0.00010 -0.00088 -0.00013
Ag5 -0.00426 0.00655 -0.00058
Ag6 0.00369 0.00388 0.00067
Ag7 -0.00681 0.00338 0.00063
Ag8 -0.00178 -0.00621 -0.00413

O1 moved by -0.00177 -0.00255 0.01468
B1 -0.05860 -0.09516 0.16253
B2 0.00251 -0.00196 -0.00091
B3 0.00687 0.00888 0.10893
B4 -0.00378 -0.00271 -0.00522
O1 0.09005 0.15338 -0.38970
O2 0.00676 -0.00357 0.00037
F1 -0.00384 0.01035 0.00166
F2 -0.01376 -0.03819 -0.01572
F3 0.00065 -0.00264 0.00154
F4 -0.00323 -0.01121 -0.02240
F5 -0.00019 0.00051 0.00260
F6 0.00232 0.00138 -0.00018
F7 0.00467 0.00059 0.00104
F8 0.00795 -0.05514 0.05236
F9 -0.00125 0.00194 -0.00028
F10 0.00580 0.04487 0.03369
F11 -0.05289 -0.01822 0.02652
F12 -0.01051 0.00077 0.00065
F13 0.02184 0.00710 -0.00806
F14 0.00411 -0.00403 0.00253
F15 -0.00031 -0.00108 0.00315
F16 -0.00094 0.00006 0.00537
Ag1 0.00010 0.00180 -0.00507
Ag2 -0.00002 -0.00085 -0.00333
Ag3 -0.00051 -0.00090 -0.00456
Ag4 0.00000 -0.00045 -0.00657
Ag5 0.00124 0.00194 0.00611
Ag6 0.00159 0.00204 -0.00170
Ag7 -0.00174 0.00051 0.00785
Ag8 -0.00489 -0.00001 0.04683

O1 moved by 0.00177 0.00255 -0.01468
B1 0.06807 0.11187 -0.16582
B2 0.00198 0.00123 -0.00002
B3 -0.01147 -0.00776 -0.10607
B4 0.00163 -0.00175 0.00307
O1 -0.10261 -0.16675 0.38696
O2 -0.00257 0.00255 0.00340
F1 0.00367 -0.00303 0.00461
F2 0.01435 0.04467 0.00824
F3 -0.00121 -0.00417 0.00565
F4 0.00334 0.00413 0.01632
F5 0.00163 0.00055 -0.00290
F6 -0.00171 -0.00025 -0.00136
F7 -0.00058 0.00085 -0.00619
F8 -0.00510 0.05481 -0.04603
F9 -0.00200 0.00033 -0.00756
F10 -0.00992 -0.04728 -0.02882
F11 0.04821 0.01926 -0.02441
F12 -0.00150 0.00381 -0.00307
F13 -0.00939 -0.01159 0.01089
F14 0.00200 0.00334 -0.00505
F15 -0.00026 0.00001 -0.00172
F16 -0.00050 -0.00112 -0.00505
Ag1 -0.00059 0.00025 0.00292
Ag2 0.00048 -0.00123 0.00549
Ag3 0.00051 0.00091 0.00455
Ag4 0.00001 0.00046 0.00659
Ag5 0.00103 0.00178 -0.00684
Ag6 0.00096 0.00117 0.00064
Ag7 -0.00085 -0.00376 -0.00681
Ag8 0.00236 -0.00329 -0.04160

F1 moved by 0.01500 0.00000 -0.00002
B1 0.00105 0.00306 0.00394
B2 -0.00496 -0.00908 -0.00114
B3 0.00061 0.00537 -0.00123
B4 0.06679 0.02771 0.02390
O1 -0.00310 -0.00246 -0.00642
O2 0.00996 0.04067 0.00672
F1 -0.10516 -0.04924 -0.04602
F2 0.00317 -0.00246 -0.00117
F3 0.00811 0.00831 0.00143
F4 0.00490 -0.00453 -0.00666
F5 0.00058 0.00076 -0.00051
F6 0.00011 -0.00082 0.00154
F7 0.00252 0.00240 -0.00141
F8 0.00031 -0.00076 0.00381
F9 0.01141 0.01821 0.03772
F10 -0.00243 -0.00195 0.00292
F11 -0.00200 0.00033 0.00092
F12 -0.00515 0.00294 -0.00130
F13 0.00580 -0.00197 0.00183
F14 0.00621 -0.03251 -0.03158
F15 -0.00081 -0.00043 0.00140
F16 0.00035 -0.00074 -0.00013
Ag1 -0.00064 0.00111 -0.00183
Ag2 0.00090 -0.00124 0.00122
Ag3 -0.00056 -0.00040 -0.00100
Ag4 0.00023 0.00040 0.00077
Ag5 0.00171 0.00177 0.00141
Ag6 -0.00356 0.00188 0.00061
Ag7 -0.00005 -0.00159 0.00574
Ag8 0.00366 -0.00471 0.00451

F1 moved by -0.01500 0.00000 0.00002
B1 0.00111 0.00140 -0.00175
B2 0.00950 0.00854 0.00016
B3 -0.00511 -0.00464 0.00223
B4 -0.06954 -0.03192 -0.02589
O1 -0.00104 0.00344 0.00253
O2 -0.00624 -0.04161 -0.00287
F1 0.10589 0.05625 0.05163
F2 -0.00268 0.00939 -0.00611
F3 -0.00893 -0.01547 0.00579
F4 -0.00461 -0.00274 0.00021
F5 0.00086 0.00030 0.00021
F6 0.00044 0.00189 -0.00293
F7 0.00152 -0.00098 -0.00377
F8 0.00294 -0.00149 0.00403
F9 -0.01488 -0.01570 -0.04495
F10 -0.00161 0.00050 0.00224
F11 -0.00409 0.00027 0.00159
F12 -0.00685 0.00165 -0.00113
F13 0.00614 -0.00265 0.00059
F14 0.00023 0.03197 0.02915
F15 0.00023 -0.00065 -0.00001
F16 -0.00177 -0.00031 0.00044
Ag1 0.00017 0.00098 -0.00032
Ag2 -0.00045 -0.00084 0.00095
Ag3 0.00055 0.00040 0.00101
Ag4 -0.00022 -0.00039 -0.00074
Ag5 0.00055 0.00198 -0.00217
Ag6 0.00616 0.00134 -0.00172
Ag7 -0.00244 -0.00168 -0.00474
Ag8 -0.00585 0.00075 -0.00367

F1 moved by -0.00663 0.01346 0.00001
B1 0.00427 0.00403 -0.00266
B2 -0.00575 -0.01348 -0.00572
B3 -0.00506 -0.00667 0.00027
B4 -0.00346 0.13621 0.05763
O1 -0.00477 0.00646 0.00648
O2 0.03789 0.05514 0.01033
F1 -0.00301 -0.23147 -0.10995
F2 -0.00201 0.00726 -0.00712
F3 0.00511 0.00425 0.00160
F4 -0.00283 -0.00497 -0.00130
F5 0.00087 0.00050 0.00055
F6 0.00008 0.00276 -0.00466
F7 0.00213 0.00325 -0.00079
F8 0.00134 -0.00184 0.00518
F9 0.00458 -0.01298 -0.00469
F10 -0.00199 0.00079 0.00378
F11 -0.00432 0.00068 0.00234
F12 -0.00109 0.00478 0.00003
F13 0.00646 -0.00051 0.00127
F14 -0.02236 0.04561 0.05371
F15 0.00007 -0.00120 0.00171
F16 -0.00158 -0.00096 0.00108
Ag1 -0.00012 0.00138 -0.00146
Ag2 -0.00028 -0.00006 0.00066
Ag3 -0.00001 -0.00040 -0.00082
Ag4 0.00008 -0.00115 -0.00317
Ag5 0.00128 0.00303 0.00202
Ag6 0.00318 0.00373 0.00077
Ag7 -0.00422 -0.00226 -0.00521
Ag8 -0.00450 -0.00192 -0.00185

F1 moved by 0.00663 -0.01346 -0.00001
B1 -0.00220 0.00030 0.00491
B2 0.01041 0.01278 0.00479
B3 0.00064 0.00756 0.00074
B4 0.00508 -0.13268 -0.05246
O1 0.00073 -0.00562 -0.01062
O2 -0.03297 -0.05549 -0.00632
F1 -0.00121 0.23002 0.10757
F2 0.00249 -0.00047 -0.00015
F3 -0.00572 -0.01100 0.00559
F4 0.00298 -0.00223 -0.00503
F5 0.00056 0.00057 -0.00087
F6 0.00046 -0.00169 0.00338
F7 0.00192 -0.00182 -0.00442
F8 0.00189 -0.00039 0.00266
F9 -0.00826 0.01492 -0.00388
F10 -0.00206 -0.00230 0.00137
F11 -0.00173 -0.00006 0.00018
F12 -0.01090 -0.00019 -0.00244
F13 0.00546 -0.00411 0.00115
F14 0.02788 -0.04521 -0.05451
F15 -0.00065 0.00012 -0.00030
F16 0.00013 -0.00010 -0.00078
Ag1 -0.00036 0.00069 -0.00070
Ag2 0.00074 -0.00203 0.00149
Ag3 0.00002 0.00041 0.00083
Ag4 -0.00010 0.00116 0.00315
Ag5 0.00099 0.00075 -0.00278
Ag6 -0.00062 -0.00048 -0.00183
Ag7 0.00173 -0.00109 0.00639
Ag8 0.00266 -0.00230 0.00289

F1 moved by -0.00177 -0.00255 0.01468
B1 0.00218 -0.00008 -0.00054
B2 0.00484 -0.00036 0.00588
B3 -0.00069 0.00219 -0.00166
B4 0.00775 0.03838 0.10375
O1 -0.00391 0.00197 -0.00404
O2 -0.00547 -0.01798 -0.01955
F1 -0.02741 -0.08649 -0.17058
F2 0.00352 -0.00160 -0.00431
F3 -0.00013 -0.00275 -0.00098
F4 -0.00366 -0.00281 -0.00243
F5 0.00078 0.00086 0.00135
F6 -0.00002 0.00033 0.00236
F7 0.00262 -0.00016 -0.00571
F8 -0.00070 -0.00025 0.00587
F9 0.03710 0.02789 0.04372
F10 -0.00168 -0.00170 0.00459
F11 -0.00304 0.00083 0.00279
F12 -0.00811 0.00262 -0.00303
F13 0.00525 -0.00083 0.00231
F14 -0.01691 0.04309 0.02365
F15 -0.00059 -0.00109 0.00507
F16 -0.00096 -0.00087 0.00184
Ag1 -0.00068 0.00122 -0.00390
Ag2 0.00134 -0.00002 -0.00138
Ag3 -0.00016 -0.00105 -0.00288
Ag4 -0.00043 -0.00043 -0.00428
Ag5 0.00146 0.00268 -0.00006
Ag6 0.00094 0.00266 0.00371
Ag7 0.00334 -0.00039 0.01291
Ag8 0.00340 -0.00589 0.00550

F1 moved by 0.00177 0.00255 -0.01468
B1 -0.00006 0.00455 0.00267
B2 -0.00022 -0.00026 -0.00670
B3 -0.00383 -0.00146 0.00260
B4 -0.00861 -0.03835 -0.10397
O1 -0.00020 -0.00099 0.00027
O2 0.00924 0.01615 0.02341
F1 0.02575 0.08875 0.17488
F2 -0.00302 0.00848 -0.00284
F3 -0.00045 -0.00412 0.00826
F4 0.00387 -0.00445 -0.00386
F5 0.00063 0.00020 -0.00164
F6 0.00058 0.00076 -0.00380
F7 0.00142 0.00159 0.00048
F8 0.00402 -0.00203 0.00197
F9 -0.03920 -0.02482 -0.05061
F10 -0.00238 0.00027 0.00058
F11 -0.00305 -0.00023 -0.00026
F12 -0.00389 0.00200 0.00058
F13 0.00672 -0.00384 0.00012
F14 0.02276 -0.04293 -0.02623
F15 0.00002 0.00002 -0.00371
F16 -0.00046 -0.00020 -0.00158
Ag1 0.00021 0.00086 0.00177
Ag2 -0.00089 -0.00206 0.00359
Ag3 0.00014 0.00104 0.00291
Ag4 0.00044 0.00043 0.00433
Ag5 0.00082 0.00108 -0.00082
Ag6 0.00162 0.00059 -0.00479
Ag7 -0.00640 -0.00308 -0.01277
Ag8 -0.00559 0.00205 -0.00485

F2 moved by 0.01500 0.00000 -0.00002
B1 -0.00446 -0.00363 0.00213
B2 -0.00216 -0.00143 -0.00081
B3 0.05882 0.00880 -0.00936
B4 -0.00286 -0.00303 -0.00381
O1 -0.00100 0.03488 -0.01010
O2 0.00540 0.00121 0.00358
F1 0.00291 0.00252 0.00670
F2 -0.08653 -0.00966 0.01057
F3 0.00003 -0.00326 0.00399
F4 0.00845 0.00644 -0.00021
F5 0.00098 -0.00056 -0.00093
F6 0.00020 0.00067 -0.00090
F7 0.00275 0.00090 -0.00269
F8 0.00201 -0.00020 0.00283
F9 -0.00076 0.00109 -0.00319
F10 -0.00709 0.01022 -0.02403
F11 -0.00274 0.00064 0.00123
F12 -0.00282 0.00040 -0.00354
F13 0.02487 -0.04275 0.03452
F14 0.00319 -0.00068 0.00137
F15 0.00058 -0.00035 0.00068
F16 -0.00094 -0.00042 -0.00058
Ag1 0.00013 0.00089 -0.00122
Ag2 0.00028 -0.00091 0.00138
Ag3 0.00027 0.00015 -0.00029
Ag4 -0.00020 -0.00018 0.00017
Ag5 -0.00232 0.00162 -0.00124
Ag6 0.00273 0.00220 -0.00211
Ag7 0.00074 -0.00381 -0.00341
Ag8 -0.00048 -0.00177 -0.00076

F2 moved by -0.01500 0.00000 0.00002
B1 0.00667 0.00826 0.00000
B2 0.00666 0.00062 -0.00018
B3 -0.06339 -0.00922 0.01128
B4 0.00073 -0.00140 0.00160
O1 -0.00361 -0.03402 0.00633
O2 -0.00119 -0.00218 0.00029
F1 -0.00294 0.00466 -0.00032
F2 0.08813 0.01755 -0.01854
F3 -0.00060 -0.00354 0.00321
F4 -0.00860 -0.01404 -0.00617
F5 0.00044 0.00162 0.00063
F6 0.00036 0.00041 -0.00049
F7 0.00129 0.00057 -0.00247
F8 0.00124 -0.00208 0.00504
F9 -0.00248 0.00115 -0.00465
F10 0.00260 -0.01171 0.02939
F11 -0.00338 -0.00005 0.00131
F12 -0.00915 0.00426 0.00118
F13 -0.01294 0.03879 -0.03265
F14 0.00291 0.00006 -0.00385
F15 -0.00116 -0.00073 0.00072
F16 -0.00049 -0.00064 0.00090
Ag1 -0.00062 0.00118 -0.00095
Ag2 0.00018 -0.00117 0.00077
Ag3 -0.00028 -0.00015 0.00027
Ag4 0.00021 0.00018 -0.00019
Ag5 0.00463 0.00211 0.00052
Ag6 -0.00008 0.00104 0.00105
Ag7 -0.00338 0.00045 0.00442
Ag8 -0.00179 -0.00198 0.00153

F2 moved by -0.00663 0.01346 0.00001
B1 -0.00775 -0.01156 0.00963
B2 0.00453 -0.00086 0.00056
B3 -0.02533 0.14577 -0.06868
B4 0.00266 0.00107 0.00236
O1 0.03210 0.06399 -0.01873
O2 0.00050 -0.00295 0.00157
F1 -0.00656 0.00532 -0.00333
F2 0.02594 -0.24583 0.13512
F3 -0.00031 -0.00085 0.00282
F4 0.00695 0.00476 -0.00031
F5 0.00004 0.00272 0.00239
F6 0.00042 0.00066 -0.00115
F7 0.00201 0.00082 -0.00300
F8 0.00112 0.00224 0.00144
F9 -0.00262 0.00116 -0.00539
F10 0.00849 -0.01240 -0.00778
F11 0.00177 0.00248 -0.00062
F12 -0.00854 0.00216 0.00064
F13 -0.03472 0.04392 -0.04639
F14 0.00123 -0.00181 -0.00440
F15 -0.00118 -0.00101 -0.00001
F16 -0.00017 -0.00090 -0.00138
Ag1 -0.00054 0.00181 -0.00032
Ag2 0.00053 -0.00112 0.00161
Ag3 0.00014 -0.00049 0.00206
Ag4 -0.00010 -0.00007 0.00113
Ag5 0.00327 0.00410 -0.00110
Ag6 -0.00014 0.00063 0.00048
Ag7 -0.00249 -0.00136 0.00430
Ag8 -0.00125 -0.00240 -0.00355

F2 moved by 0.00663 -0.01346 -0.00001
B1 0.01005 0.01605 -0.00753
B2 -0.00010 0.00017 -0.00157
B3 0.02250 -0.13388 0.05918
B4 -0.00481 -0.00564 -0.00461
O1 -0.03550 -0.06212 0.01451
O2 0.00367 0.00197 0.00226
F1 0.00667 0.00189 0.00987
F2 -0.02716 0.24079 -0.13041
F3 -0.00028 -0.00601 0.00444
F4 -0.00686 -0.01194 -0.00598
F5 0.00140 -0.00169 -0.00277
F6 0.00014 0.00042 -0.00026
F7 0.00204 0.00063 -0.00217
F8 0.00214 -0.00453 0.00644
F9 -0.00061 0.00110 -0.00245
F10 -0.01279 0.01049 0.01386
F11 -0.00790 -0.00189 0.00312
F12 -0.00340 0.00243 -0.00303
F13 0.04558 -0.04745 0.04724
F14 0.00484 0.00123 0.00188
F15 0.00060 -0.00007 0.00139
F16 -0.00126 -0.00015 0.00169
Ag1 0.00006 0.00025 -0.00184
Ag2 -0.00007 -0.00097 0.00056
Ag3 -0.00017 0.00050 -0.00205
Ag4 0.00012 0.00008 -0.00113
Ag5 -0.00100 -0.00035 0.00036
Ag6 0.00277 0.00258 -0.00157
Ag7 0.00031 -0.00262 -0.00377
Ag8 -0.00101 -0.00129 0.00432

F2 moved by -0.00177 -0.00255 0.01468
B1 0.00620 0.01127 0.00187
B2 0.00681 -0.00164 -0.00051
B3 -0.01481 -0.10573 0.14254
B4 -0.00717 -0.00122 -0.00199
O1 -0.01326 -0.02894 -0.01119
O2 0.00241 0.00041 -0.00024
F1 0.00304 0.00088 0.00275
F2 0.02635 0.19601 -0.24543
F3 0.00004 -0.00463 0.00192
F4 -0.00512 -0.01051 -0.00979
F5 0.00070 0.00086 0.00248
F6 0.00011 0.00048 0.00247
F7 0.00116 0.00096 -0.00091
F8 0.00075 -0.00245 0.00333
F9 -0.00098 0.00076 -0.00234
F10 -0.02896 -0.03062 0.07989
F11 -0.00333 -0.00100 0.00059
F12 -0.01061 0.00632 0.00199
F13 0.03555 -0.03549 0.01690
F14 0.00942 -0.00046 0.00619
F15 -0.00012 -0.00030 0.00263
F16 -0.00126 -0.00040 0.00535
Ag1 -0.00169 -0.00031 -0.00374
Ag2 0.00046 -0.00105 -0.00165
Ag3 -0.00011 0.00031 -0.00394
Ag4 0.00014 0.00065 -0.00348
Ag5 0.00160 0.00021 0.00380
Ag6 0.00071 0.00193 0.00028
Ag7 -0.00662 0.00727 0.00849
Ag8 -0.00141 -0.00357 0.00172

F2 moved by 0.00177 0.00255 -0.01468
B1 -0.00394 -0.00673 0.00016
B2 -0.00223 0.00089 -0.00039
B3 0.01061 0.12208 -0.15177
B4 0.00493 -0.00318 -0.00006
O1 0.00880 0.02932 0.00777
O2 0.00173 -0.00142 0.00397
F1 -0.00311 0.00632 0.00347
F2 -0.02671 -0.20556 0.25051
F3 -0.00060 -0.00220 0.00522
F4 0.00522 0.00323 0.00337
F5 0.00072 0.00021 -0.00272
F6 0.00045 0.00062 -0.00385
F7 0.00287 0.00049 -0.00427
F8 0.00249 0.00016 0.00459
F9 -0.00226 0.00148 -0.00553
F10 0.02611 0.03051 -0.07800
F11 -0.00277 0.00163 0.00198
F12 -0.00150 -0.00158 -0.00435
F13 -0.02398 0.03125 -0.01429
F14 -0.00308 -0.00017 -0.00847
F15 -0.00044 -0.00080 -0.00118
F16 -0.00019 -0.00068 -0.00501
Ag1 0.00123 0.00241 0.00153
Ag2 -0.00001 -0.00101 0.00378
Ag3 0.00013 -0.00034 0.00391
Ag4 -0.00016 -0.00067 0.00345
Ag5 0.00068 0.00355 -0.00454
Ag6 0.00173 0.00113 -0.00102
Ag7 0.00413 -0.01075 -0.00737
Ag8 -0.00085 -0.00021 -0.00091

F5 moved by 0.01500 0.00000 -0.00002
B1 -0.00675 0.00507 0.00094
B2 0.00327 -0.00080 0.00083
B3 -0.00436 0.00191 0.00072
B4 -0.00047 -0.00294 -0.00090
O1 -0.00032 0.00037 -0.00265
O2 0.00187 -0.00053 0.00164
F1 -0.00019 0.00373 0.00323
F2 0.00056 0.00275 -0.00370
F3 -0.00051 -0.00289 0.00310
F4 0.00112 -0.00405 -0.00334
F5 -0.05933 0.02466 0.01633
F6 0.01287 -0.00062 0.00316
F7 -0.00042 0.00119 -0.00281
F8 0.00975 -0.00122 0.00785
F9 -0.00177 0.00066 -0.00446
F10 -0.00313 -0.00307 0.00114
F11 0.00511 0.00285 -0.00618
F12 -0.00605 0.00239 -0.00242
F13 0.00690 -0.00402 0.00276
F14 0.00261 0.00009 -0.00080
F15 -0.00376 0.00418 0.00192
F16 -0.01065 0.00154 0.00493
Ag1 0.01948 -0.01257 -0.00422
Ag2 0.00988 0.00918 -0.00815
Ag3 0.02251 -0.02963 -0.01362
Ag4 0.00076 0.00075 -0.00027
Ag5 0.00111 0.00123 -0.00032
Ag6 0.00130 0.00176 -0.00066
Ag7 0.00000 -0.00019 0.00588
Ag8 -0.00140 -0.00177 0.00005

F5 moved by -0.01500 0.00000 0.00002
B1 0.00892 -0.00061 0.00114
B2 0.00123 0.00002 -0.00178
B3 -0.00008 -0.00113 0.00023
B4 -0.00169 -0.00150 -0.00125
O1 -0.00387 0.00061 -0.00117
O2 0.00229 -0.00047 0.00216
F1 0.00009 0.00352 0.00308
F2 0.00002 0.00401 -0.00352
F3 -0.00006 -0.00389 0.00409
F4 -0.00100 -0.00319 -0.00294
F5 0.06133 -0.02362 -0.01544
F6 -0.01240 0.00168 -0.00466
F7 0.00449 0.00027 -0.00234
F8 -0.00641 -0.00105 0.00018
F9 -0.00148 0.00160 -0.00340
F10 -0.00087 0.00159 0.00408
F11 -0.01131 -0.00235 0.00896
F12 -0.00593 0.00223 -0.00003
F13 0.00502 -0.00055 -0.00033
F14 0.00349 -0.00073 -0.00174
F15 0.00330 -0.00531 -0.00049
F16 0.00922 -0.00259 -0.00468
Ag1 -0.02147 0.01592 0.00203
Ag2 -0.00904 -0.01070 0.00977
Ag3 -0.02178 0.02821 0.01296
Ag4 -0.00092 -0.00091 0.00017
Ag5 0.00116 0.00253 -0.00044
Ag6 0.00128 0.00149 -0.00039
Ag7 -0.00268 -0.00310 -0.00499
Ag8 -0.00087 -0.00200 0.00072

F5 moved by -0.00663 0.01346 0.00001
B1 0.00377 0.00183 0.00218
B2 0.00144 -0.00008 -0.00221
B3 0.00247 -0.00323 -0.00082
B4 -0.00228 -0.00194 -0.00239
O1 -0.00280 0.00139 -0.00145
O2 0.00245 -0.00037 0.00261
F1 0.00021 0.00364 0.00346
F2 -0.00080 0.00537 -0.00308
F3 -0.00009 -0.00393 0.00390
F4 -0.00060 -0.00396 -0.00348
F5 0.04860 -0.05653 -0.01346
F6 -0.00647 -0.00267 -0.00319
F7 0.00335 -0.00177 -0.00105
F8 -0.00292 -0.00260 0.00085
F9 -0.00113 0.00214 -0.00216
F10 -0.00188 0.00513 0.00580
F11 -0.00343 -0.00230 0.00189
F12 -0.00610 0.00218 0.00030
F13 0.00353 0.00017 -0.00184
F14 0.00385 -0.00008 -0.00113
F15 0.00564 0.00252 -0.00154
F16 0.00553 0.00161 -0.00715
Ag1 -0.02188 0.01502 0.00136
Ag2 0.00127 -0.00200 -0.00002
Ag3 -0.03169 0.04131 0.01903
Ag4 -0.00045 -0.00041 -0.00018
Ag5 0.00032 0.00134 0.00027
Ag6 0.00179 0.00132 0.00065
Ag7 -0.00073 -0.00130 0.00241
Ag8 -0.00100 -0.00180 0.00043

F5 moved by 0.00663 -0.01346 -0.00001
B1 -0.00168 0.00264 -0.00001
B2 0.00308 -0.00072 0.00127
B3 -0.00696 0.00399 0.00166
B4 0.00016 -0.00250 0.00026
O1 -0.00133 -0.00035 -0.00238
O2 0.00170 -0.00062 0.00119
F1 -0.00032 0.00361 0.00284
F2 0.00139 0.00137 -0.00412
F3 -0.00048 -0.00284 0.00329
F4 0.00072 -0.00330 -0.00282
F5 -0.04810 0.05966 0.01535
F6 0.00695 0.00377 0.00173
F7 0.00068 0.00326 -0.00408
F8 0.00613 0.00038 0.00709
F9 -0.00215 0.00010 -0.00574
F10 -0.00209 -0.00651 -0.00047
F11 -0.00252 0.00292 0.00060
F12 -0.00588 0.00245 -0.00278
F13 0.00841 -0.00476 0.00437
F14 0.00224 -0.00054 -0.00140
F15 -0.00623 -0.00372 0.00292
F16 -0.00694 -0.00238 0.00734
Ag1 0.01944 -0.01174 -0.00358
Ag2 -0.00080 -0.00020 0.00221
Ag3 0.03456 -0.04475 -0.02094
Ag4 0.00039 0.00043 0.00017
Ag5 0.00196 0.00242 -0.00101
Ag6 0.00077 0.00194 -0.00168
Ag7 -0.00187 -0.00202 -0.00159
Ag8 -0.00126 -0.00196 0.00032

F5 moved by -0.00177 -0.00255 0.01468
B1 0.00454 0.00048 -0.00244
B2 0.00342 -0.00175 -0.01079
B3 -0.00521 -0.00051 0.00063
B4 -0.00083 -0.00215 -0.00692
O1 -0.00213 0.00016 0.00089
O2 0.00240 0.00069 0.00729
F1 -0.00045 0.00418 0.00460
F2 -0.00033 0.00561 -0.00072
F3 -0.00099 -0.00543 0.00839
F4 -0.00031 -0.00260 -0.00122
F5 0.01857 -0.00167 -0.07282
F6 -0.00446 0.00146 0.00081
F7 0.00234 0.00304 0.01016
F8 0.00622 -0.00185 0.00139
F9 -0.00075 0.00094 -0.00137
F10 -0.00259 0.00217 0.00011
F11 -0.01469 -0.00355 0.00471
F12 -0.00586 0.00249 0.00157
F13 0.00882 -0.00732 0.00099
F14 0.00225 -0.00018 0.00081
F15 -0.00148 -0.00063 -0.00523
F16 0.00478 -0.00690 -0.00047
Ag1 0.00256 -0.00149 0.00204
Ag2 -0.00976 -0.01018 0.01089
Ag3 -0.01296 0.01775 0.01138
Ag4 0.00182 0.00061 0.00406
Ag5 0.00013 0.00172 -0.00007
Ag6 0.00126 0.00166 -0.00487
Ag7 0.00491 0.00501 0.03986
Ag8 -0.00125 -0.00175 -0.00368

F5 moved by 0.00177 0.00255 -0.01468
B1 -0.00236 0.00391 0.00462
B2 0.00100 0.00104 0.00984
B3 0.00069 0.00126 0.00040
B4 -0.00130 -0.00222 0.00469
O1 -0.00202 0.00084 -0.00471
O2 0.00175 -0.00172 -0.00346
F1 0.00029 0.00304 0.00164
F2 0.00088 0.00123 -0.00643
F3 0.00042 -0.00137 -0.00117
F4 0.00041 -0.00465 -0.00508
F5 -0.01834 0.00207 0.06984
F6 0.00509 -0.00041 -0.00216
F7 0.00168 -0.00165 -0.01569
F8 -0.00290 -0.00040 0.00637
F9 -0.00250 0.00130 -0.00646
F10 -0.00149 -0.00359 0.00498
F11 0.00828 0.00404 -0.00209
F12 -0.00607 0.00212 -0.00398
F13 0.00318 0.00258 0.00142
F14 0.00383 -0.00044 -0.00332
F15 0.00090 -0.00040 0.00657
F16 -0.00627 0.00586 0.00082
Ag1 -0.00284 0.00344 -0.00419
Ag2 0.01094 0.00873 -0.00918
Ag3 0.01299 -0.01789 -0.01121
Ag4 -0.00181 -0.00061 -0.00404
Ag5 0.00210 0.00203 -0.00065
Ag6 0.00133 0.00158 0.00378
Ag7 -0.00690 -0.00771 -0.03555
Ag8 -0.00099 -0.00201 0.00438

F6 moved by 0.01500 0.00000 -0.00002
B1 0.00400 0.00200 0.00087
B2 -0.00272 0.00054 -0.00095
B3 -0.00191 -0.00034 0.00058
B4 -0.00344 -0.00023 -0.00093
O1 -0.00313 0.00082 0.00006
O2 0.00378 -0.00032 0.00212
F1 -0.00021 0.00332 0.00278
F2 0.00021 0.00351 -0.00376
F3 0.00058 -0.00396 0.00376
F4 -0.00047 -0.00349 -0.00350
F5 0.01330 -0.00073 -0.00368
F6 -0.05361 0.02408 -0.00776
F7 0.00883 0.00163 -0.00252
F8 -0.00022 -0.00063 0.00240
F9 -0.00330 0.00050 -0.00247
F10 -0.00217 -0.00079 0.00279
F11 -0.00342 0.00049 0.00424
F12 -0.00219 0.00376 0.00313
F13 0.00561 -0.00217 0.00088
F14 0.00448 -0.00455 -0.00457
F15 -0.00915 -0.00008 -0.00440
F16 -0.00418 0.00432 -0.00064
Ag1 0.00843 0.01027 0.00788
Ag2 0.02357 -0.01686 0.00295
Ag3 -0.00008 -0.00006 0.00054
Ag4 0.01463 -0.02185 0.01153
Ag5 0.00093 0.00207 0.00028
Ag6 0.00097 0.00119 -0.00061
Ag7 -0.00186 -0.00152 0.00096
Ag8 0.00275 -0.00096 -0.01196

F6 moved by -0.01500 0.00000 0.00002
B1 -0.00184 0.00243 0.00128
B2 0.00720 -0.00125 0.00007
B3 -0.00259 0.00111 0.00035
B4 0.00130 -0.00420 -0.00124
O1 -0.00105 0.00018 -0.00392
O2 0.00036 -0.00070 0.00169
F1 0.00012 0.00390 0.00354
F2 0.00037 0.00328 -0.00343
F3 -0.00116 -0.00283 0.00343
F4 0.00058 -0.00377 -0.00279
F5 -0.01196 0.00177 0.00347
F6 0.05552 -0.02374 0.00520
F7 -0.00478 -0.00023 -0.00279
F8 0.00349 -0.00163 0.00545
F9 0.00009 0.00170 -0.00540
F10 -0.00188 -0.00067 0.00239
F11 -0.00269 0.00012 -0.00169
F12 -0.00976 0.00081 -0.00568
F13 0.00636 -0.00246 0.00155
F14 0.00158 0.00397 0.00201
F15 0.00861 -0.00098 0.00586
F16 0.00289 -0.00544 0.00093
Ag1 -0.00865 -0.00774 -0.00955
Ag2 -0.02502 0.01629 -0.00059
Ag3 -0.00002 -0.00003 -0.00049
Ag4 -0.01421 0.02090 -0.01104
Ag5 0.00134 0.00168 -0.00102
Ag6 0.00162 0.00205 -0.00044
Ag7 -0.00072 -0.00174 0.00007
Ag8 -0.00511 -0.00280 0.01278

F6 moved by -0.00663 0.01346 0.00001
B1 -0.00134 0.00383 0.00251
B2 0.00304 -0.00003 -0.00037
B3 -0.00314 0.00076 0.00089
B4 0.00636 -0.00674 -0.00018
O1 -0.00134 -0.00035 -0.00216
O2 0.00084 0.00016 0.00137
F1 -0.00118 0.00534 0.00325
F2 0.00044 0.00352 -0.00354
F3 -0.00050 -0.00353 0.00371
F4 0.00038 -0.00429 -0.00358
F5 -0.00592 -0.00261 0.00154
F6 0.04593 -0.05538 0.00474
F7 -0.00215 -0.00105 -0.00238
F8 0.00267 -0.00302 0.00420
F9 -0.00175 0.00782 -0.00840
F10 -0.00171 -0.00023 0.00144
F11 -0.00296 -0.00059 -0.00317
F12 -0.00528 0.00110 -0.00135
F13 0.00669 -0.00218 0.00145
F14 -0.00128 0.00590 0.00587
F15 0.00406 0.00265 0.00837
F16 0.00509 0.00246 0.00181
Ag1 0.00107 0.00121 0.00082
Ag2 -0.02462 0.01359 0.00024
Ag3 -0.00072 -0.00051 0.00038
Ag4 -0.02237 0.03151 -0.01769
Ag5 0.00186 0.00141 -0.00177
Ag6 0.00056 0.00083 -0.00115
Ag7 -0.00085 -0.00148 0.00049
Ag8 -0.00189 -0.00009 0.00265

F6 moved by 0.00663 -0.01346 -0.00001
B1 0.00353 0.00056 -0.00037
B2 0.00138 -0.00071 -0.00058
B3 -0.00133 0.00000 0.00004
B4 -0.00857 0.00232 -0.00187
O1 -0.00283 0.00135 -0.00173
O2 0.00334 -0.00113 0.00242
F1 0.00111 0.00184 0.00303
F2 0.00013 0.00327 -0.00365
F3 -0.00007 -0.00326 0.00349
F4 -0.00027 -0.00295 -0.00270
F5 0.00730 0.00374 -0.00179
F6 -0.04527 0.05783 -0.00821
F7 0.00614 0.00250 -0.00288
F8 0.00058 0.00079 0.00364
F9 -0.00141 -0.00545 0.00041
F10 -0.00236 -0.00124 0.00376
F11 -0.00313 0.00123 0.00580
F12 -0.00658 0.00354 -0.00104
F13 0.00527 -0.00244 0.00099
F14 0.00742 -0.00659 -0.00865
F15 -0.00461 -0.00348 -0.00688
F16 -0.00656 -0.00367 -0.00151
Ag1 -0.00153 0.00074 -0.00300
Ag2 0.02292 -0.01451 0.00215
Ag3 0.00069 0.00053 -0.00038
Ag4 0.02442 -0.03418 0.01939
Ag5 0.00039 0.00235 0.00102
Ag6 0.00205 0.00242 0.00011
Ag7 -0.00173 -0.00176 0.00055
Ag8 -0.00044 -0.00367 -0.00157

F6 moved by -0.00177 -0.00255 0.01468
B1 0.00111 0.00275 -0.00923
B2 -0.00041 0.00093 -0.00229
B3 -0.00245 0.00071 -0.00650
B4 -0.00139 -0.00027 -0.00123
O1 -0.00338 -0.00173 -0.00217
O2 0.00220 0.00002 0.00454
F1 0.00235 0.00009 0.00596
F2 0.00007 0.00277 -0.00056
F3 -0.00043 -0.00403 0.00531
F4 0.00080 -0.00210 0.00171
F5 0.00325 0.00060 0.00204
F6 -0.00462 0.01051 -0.07205
F7 -0.00315 0.00174 -0.00603
F8 0.00148 -0.00207 0.01244
F9 -0.00052 -0.00521 -0.00564
F10 -0.00275 -0.00069 0.00560
F11 -0.00399 0.00092 0.00676
F12 0.00179 0.00520 0.00049
F13 0.00653 -0.00252 0.00311
F14 0.00165 0.00433 -0.00548
F15 -0.00434 0.00462 0.00085
F16 0.00006 -0.00393 -0.00605
Ag1 0.00678 0.00790 0.00605
Ag2 -0.00552 0.00401 0.00435
Ag3 -0.00144 -0.00012 0.00324
Ag4 0.01461 -0.02131 0.01331
Ag5 0.00129 0.00205 -0.00467
Ag6 0.00247 0.00196 0.00082
Ag7 -0.00153 -0.00202 -0.00412
Ag8 -0.01054 -0.00510 0.04945

F6 moved by 0.00177 0.00255 -0.01468
B1 0.00099 0.00175 0.01140
B2 0.00488 -0.00170 0.00131
B3 -0.00204 0.00003 0.00753
B4 -0.00073 -0.00420 -0.00100
O1 -0.00073 0.00276 -0.00148
O2 0.00197 -0.00103 -0.00074
F1 -0.00253 0.00726 0.00030
F2 0.00050 0.00403 -0.00667
F3 -0.00013 -0.00277 0.00188
F4 -0.00069 -0.00517 -0.00804
F5 -0.00181 0.00048 -0.00238
F6 0.00348 -0.00919 0.07464
F7 0.00733 -0.00029 0.00094
F8 0.00174 -0.00021 -0.00437
F9 -0.00277 0.00758 -0.00215
F10 -0.00131 -0.00077 -0.00045
F11 -0.00208 -0.00031 -0.00425
F12 -0.01386 -0.00065 -0.00292
F13 0.00542 -0.00210 -0.00070
F14 0.00444 -0.00505 0.00303
F15 0.00376 -0.00572 0.00047
F16 -0.00151 0.00289 0.00641
Ag1 -0.00701 -0.00558 -0.00813
Ag2 0.00613 -0.00617 -0.00225
Ag3 0.00140 0.00009 -0.00323
Ag4 -0.01415 0.02074 -0.01327
Ag5 0.00096 0.00170 0.00398
Ag6 0.00007 0.00126 -0.00191
Ag7 -0.00103 -0.00123 0.00522
Ag8 0.00931 0.00154 -0.05322

F7 moved by 0.01500 0.00000 -0.00002
B1 0.00224 0.00312 0.00051
B2 0.08758 -0.01743 -0.04778
B3 -0.00432 -0.00158 0.00075
B4 0.00087 -0.00392 -0.00344
O1 -0.00097 0.00132 0.00099
O2 -0.01217 0.00422 0.00930
F1 0.00046 0.00401 0.00387
F2 0.00101 0.00373 -0.00434
F3 -0.00534 0.00604 -0.02337
F4 -0.00036 -0.00378 -0.00288
F5 -0.00173 0.00081 -0.00008
F6 0.00701 -0.00073 -0.00537
F7 -0.13988 0.03751 0.10084
F8 0.00183 -0.00139 0.00412
F9 -0.00203 0.00073 -0.00396
F10 -0.00173 -0.00032 0.00267
F11 -0.00371 0.00025 0.00089
F12 0.06110 -0.03350 -0.04053
F13 0.00671 -0.00235 0.00101
F14 0.00416 0.00383 0.00044
F15 -0.00044 -0.00025 0.00000
F16 -0.00184 -0.00097 -0.00062
Ag1 0.00003 0.00179 -0.00005
Ag2 0.00332 0.00186 0.00287
Ag3 0.00124 -0.00122 -0.00032
Ag4 -0.00075 -0.00100 0.00143
Ag5 0.00125 0.00228 -0.00012
Ag6 0.00094 0.00345 -0.00137
Ag7 -0.00184 -0.00225 0.00134
Ag8 -0.00266 -0.00425 0.00320

F7 moved by -0.01500 0.00000 0.00002
B1 -0.00013 0.00128 0.00166
B2 -0.08182 0.01503 0.04218
B3 -0.00014 0.00237 0.00023
B4 -0.00321 -0.00069 0.00148
O1 -0.00320 -0.00033 -0.00492
O2 0.01641 -0.00462 -0.00479
F1 -0.00054 0.00329 0.00240
F2 -0.00044 0.00304 -0.00288
F3 0.00435 -0.01299 0.03095
F4 0.00046 -0.00345 -0.00343
F5 0.00318 0.00025 -0.00023
F6 -0.00659 0.00181 0.00413
F7 0.14136 -0.03351 -0.10100
F8 0.00141 -0.00085 0.00375
F9 -0.00122 0.00159 -0.00395
F10 -0.00231 -0.00114 0.00251
F11 -0.00236 0.00037 0.00166
F12 -0.07103 0.03678 0.03664
F13 0.00522 -0.00226 0.00143
F14 0.00194 -0.00462 -0.00306
F15 -0.00015 -0.00084 0.00142
F16 0.00041 -0.00009 0.00092
Ag1 -0.00051 0.00027 -0.00215
Ag2 -0.00270 -0.00376 -0.00057
Ag3 -0.00121 0.00117 0.00038
Ag4 0.00076 0.00104 -0.00147
Ag5 0.00101 0.00148 -0.00070
Ag6 0.00163 -0.00017 0.00036
Ag7 -0.00073 -0.00099 -0.00031
Ag8 0.00012 0.00056 -0.00266

F7 moved by -0.00663 0.01346 0.00001
B1 0.00084 0.00192 0.00103
B2 -0.04468 0.07654 0.04438
B3 -0.00123 0.00170 -0.00039
B4 -0.00832 -0.01224 0.00550
O1 -0.00262 -0.00065 -0.00350
O2 0.00902 0.02553 0.04566
F1 0.00124 0.00677 0.00276
F2 0.00011 0.00341 -0.00302
F3 0.01158 -0.01438 -0.01197
F4 -0.00087 -0.00255 -0.00415
F5 0.00222 -0.00191 0.00161
F6 -0.00193 -0.00026 0.00222
F7 0.09436 -0.10869 -0.10844
F8 0.00142 -0.00084 0.00426
F9 -0.00211 0.00558 -0.00500
F10 -0.00179 -0.00090 0.00326
F11 -0.00297 -0.00010 0.00173
F12 -0.06516 0.01914 0.02979
F13 0.00534 -0.00273 0.00156
F14 0.00660 0.00048 -0.00299
F15 -0.00028 -0.00019 0.00114
F16 -0.00229 0.00451 0.00378
Ag1 0.00033 0.00054 -0.00270
Ag2 -0.00064 -0.00208 0.00042
Ag3 -0.00054 0.00097 0.00053
Ag4 0.00039 0.00116 -0.00105
Ag5 0.00131 0.00196 -0.00480
Ag6 0.00236 -0.00071 -0.00076
Ag7 -0.00177 -0.00205 -0.00013
Ag8 0.00003 0.00008 -0.00075

F7 moved by 0.00663 -0.01346 -0.00001
B1 0.00128 0.00253 0.00115
B2 0.05150 -0.07850 -0.05106
B3 -0.00323 -0.00094 0.00136
B4 0.00612 0.00763 -0.00756
O1 -0.00155 0.00166 -0.00036
O2 -0.00508 -0.02640 -0.04252
F1 -0.00135 0.00051 0.00352
F2 0.00046 0.00338 -0.00419
F3 -0.01229 0.00722 0.01993
F4 0.00097 -0.00470 -0.00218
F5 -0.00078 0.00296 -0.00192
F6 0.00241 0.00134 -0.00357
F7 -0.09353 0.11160 0.10975
F8 0.00182 -0.00141 0.00360
F9 -0.00119 -0.00340 -0.00292
F10 -0.00227 -0.00055 0.00193
F11 -0.00310 0.00071 0.00081
F12 0.05465 -0.01452 -0.03312
F13 0.00660 -0.00188 0.00087
F14 -0.00046 -0.00109 0.00043
F15 -0.00031 -0.00089 0.00028
F16 0.00089 -0.00546 -0.00334
Ag1 -0.00079 0.00154 0.00050
Ag2 0.00106 0.00000 0.00172
Ag3 0.00061 -0.00104 -0.00047
Ag4 -0.00042 -0.00115 0.00104
Ag5 0.00094 0.00178 0.00404
Ag6 0.00019 0.00412 -0.00034
Ag7 -0.00080 -0.00118 0.00116
Ag8 -0.00238 -0.00386 0.00144

F7 moved by -0.00177 -0.00255 0.01468
B1 0.00003 0.00240 -0.00518
B2 -0.04684 0.02090 0.14852
B3 -0.00162 -0.00051 -0.00482
B4 -0.00842 -0.01013 0.01706
O1 -0.00167 0.00052 0.00149
O2 0.00633 0.04320 0.03231
F1 0.00075 0.00551 0.00057
F2 0.00006 0.00282 -0.00196
F3 -0.02696 -0.02747 0.08196
F4 0.00065 -0.00231 -0.00069
F5 0.00074 0.00252 0.01289
F6 -0.00058 0.00131 -0.00376
F7 0.10604 -0.05238 -0.27691
F8 0.00249 -0.00140 0.00718
F9 -0.00233 0.00132 -0.01025
F10 -0.00205 -0.00001 0.00608
F11 -0.00323 0.00004 0.00472
F12 -0.03847 0.01969 -0.00046
F13 0.00533 -0.00202 0.00360
F14 0.00524 -0.00155 -0.00709
F15 -0.00006 -0.00186 0.00361
F16 -0.00162 0.00132 -0.00254
Ag1 0.00120 -0.00008 -0.00344
Ag2 -0.00216 -0.00240 0.00081
Ag3 -0.00111 0.00058 -0.00140
Ag4 0.00141 0.00139 -0.00186
Ag5 0.00102 0.00137 -0.00733
Ag6 0.00068 -0.00020 0.00683
Ag7 -0.00042 -0.00003 -0.00637
Ag8 0.00554 -0.00253 0.00644

F7 moved by 0.00177 0.00255 -0.01468
B1 0.00215 0.00204 0.00727
B2 0.06036 -0.02904 -0.16569
B3 -0.00289 0.00125 0.00570
B4 0.00629 0.00559 -0.01924
O1 -0.00247 0.00049 -0.00525
O2 -0.00220 -0.04488 -0.02863
F1 -0.00086 0.00174 0.00575
F2 0.00050 0.00397 -0.00520
F3 0.02772 0.02169 -0.07805
F4 -0.00054 -0.00492 -0.00557
F5 0.00075 -0.00136 -0.01274
F6 0.00108 -0.00018 0.00224
F7 -0.11207 0.06083 0.29053
F8 0.00077 -0.00086 0.00071
F9 -0.00091 0.00092 0.00236
F10 -0.00200 -0.00143 -0.00087
F11 -0.00290 0.00057 -0.00217
F12 0.02632 -0.01507 -0.00149
F13 0.00665 -0.00262 -0.00115
F14 0.00084 0.00096 0.00453
F15 -0.00052 0.00074 -0.00220
F16 0.00021 -0.00239 0.00277
Ag1 -0.00165 0.00213 0.00128
Ag2 0.00260 0.00032 0.00141
Ag3 0.00108 -0.00057 0.00142
Ag4 -0.00137 -0.00137 0.00187
Ag5 0.00124 0.00238 0.00654
Ag6 0.00191 0.00355 -0.00791
Ag7 -0.00218 -0.00325 0.00740
Ag8 -0.00792 -0.00123 -0.00564

F8 moved by 0.01500 0.00000 -0.00002
B1 0.10725 -0.02483 0.06162
B2 0.00243 0.00026 -0.00174
B3 0.00224 0.00154 0.00488
B4 -0.00034 -0.00068 -0.00076
O1 -0.01698 -0.00460 0.00156
O2 0.00138 -0.00118 0.00208
F1 -0.00135 0.00268 0.00046
F2 0.00068 0.00306 -0.00450
F3 0.00056 -0.00410 0.00425
F4 0.01307 0.01000 0.03993
F5 0.00868 -0.00053 0.00518
F6 -0.00158 0.00078 -0.00102
F7 0.00223 0.00061 -0.00172
F8 -0.18957 0.05571 -0.12383
F9 -0.00209 0.00115 -0.00379
F10 -0.00243 -0.00140 0.00172
F11 0.07556 -0.03954 0.02327
F12 -0.00617 0.00237 -0.00077
F13 0.00513 0.00139 -0.00105
F14 0.00325 -0.00069 -0.00121
F15 -0.00198 -0.00158 0.00148
F16 -0.00087 -0.00004 0.00110
Ag1 0.00080 0.00159 -0.00119
Ag2 0.00067 -0.00017 -0.00052
Ag3 -0.00088 -0.00126 -0.00172
Ag4 0.00033 0.00031 0.00252
Ag5 0.00142 0.00399 -0.00022
Ag6 -0.00005 0.00101 -0.00328
Ag7 -0.00072 -0.00416 -0.00200
Ag8 -0.00070 -0.00170 -0.00073

F8 moved by -0.01500 0.00000 0.00002
B1 -0.10026 0.02575 -0.05137
B2 0.00205 -0.00099 0.00078
B3 -0.00696 -0.00100 -0.00407
B4 -0.00181 -0.00380 -0.00141
O1 0.01263 0.00630 -0.00617
O2 0.00277 0.00019 0.00172
F1 0.00128 0.00459 0.00593
F2 -0.00009 0.00380 -0.00268
F3 -0.00115 -0.00270 0.00298
F4 -0.01323 -0.01718 -0.04582
F5 -0.00749 0.00160 -0.00573
F6 0.00213 0.00029 -0.00037
F7 0.00181 0.00084 -0.00348
F8 0.18652 -0.05353 0.12291
F9 -0.00114 0.00111 -0.00407
F10 -0.00162 0.00002 0.00350
F11 -0.07904 0.03852 -0.01980
F12 -0.00577 0.00224 -0.00166
F13 0.00689 -0.00615 0.00355
F14 0.00283 0.00009 -0.00132
F15 0.00141 0.00046 -0.00006
F16 -0.00058 -0.00102 -0.00082
Ag1 -0.00112 0.00056 -0.00103
Ag2 -0.00023 -0.00193 0.00273
Ag3 0.00087 0.00129 0.00176
Ag4 -0.00028 -0.00034 -0.00253
Ag5 0.00083 -0.00020 -0.00056
Ag6 0.00264 0.00224 0.00224
Ag7 -0.00234 0.00100 0.00330
Ag8 -0.00158 -0.00204 0.00155

F8 moved by -0.00663 0.01346 0.00001
B1 -0.06097 0.08383 -0.05011
B2 0.00169 -0.00148 0.00017
B3 -0.01070 -0.01133 -0.00518
B4 -0.00067 -0.00307 -0.00130
O1 -0.00297 0.02971 -0.04981
O2 0.00177 0.00144 0.00279
F1 0.00086 0.00349 0.00514
F2 0.00095 0.00738 -0.00363
F3 -0.00070 -0.00306 0.00300
F4 0.00928 -0.01622 0.00239
F5 -0.00297 -0.00054 -0.00354
F6 0.00155 -0.00126 -0.00164
F7 0.00169 0.00095 -0.00323
F8 0.13072 -0.12346 0.11697
F9 -0.00139 0.00113 -0.00435
F10 -0.00225 0.00385 0.00389
F11 -0.07160 0.02082 -0.01589
F12 -0.00535 0.00254 -0.00160
F13 0.01002 -0.00193 0.00250
F14 0.00259 0.00034 -0.00169
F15 -0.00005 0.00638 -0.00456
F16 -0.00109 0.00007 -0.00035
Ag1 -0.00193 0.00082 -0.00047
Ag2 0.00076 -0.00129 0.00308
Ag3 0.00050 0.00175 0.00163
Ag4 0.00032 -0.00070 -0.00196
Ag5 0.00167 -0.00100 0.00091
Ag6 0.00144 0.00174 0.00022
Ag7 -0.00151 0.00008 0.00165
Ag8 -0.00169 -0.00097 0.00495

F8 moved by 0.00663 -0.01346 -0.00001
B1 0.06804 -0.08137 0.05947
B2 0.00277 0.00070 -0.00114
B3 0.00616 0.01192 0.00607
B4 -0.00148 -0.00136 -0.00089
O1 -0.00128 -0.02865 0.04685
O2 0.00240 -0.00241 0.00106
F1 -0.00096 0.00377 0.00120
F2 -0.00039 -0.00055 -0.00356
F3 0.00011 -0.00371 0.00421
F4 -0.00961 0.00872 -0.00950
F5 0.00433 0.00157 0.00316
F6 -0.00098 0.00233 0.00025
F7 0.00236 0.00051 -0.00195
F8 -0.13354 0.12346 -0.11700
F9 -0.00184 0.00112 -0.00351
F10 -0.00183 -0.00537 0.00134
F11 0.06742 -0.02036 0.01902
F12 -0.00660 0.00207 -0.00083
F13 0.00199 -0.00268 -0.00006
F14 0.00349 -0.00096 -0.00084
F15 -0.00046 -0.00727 0.00577
F16 -0.00036 -0.00112 0.00065
Ag1 0.00144 0.00127 -0.00168
Ag2 -0.00029 -0.00079 -0.00087
Ag3 -0.00056 -0.00175 -0.00166
Ag4 -0.00026 0.00065 0.00195
Ag5 0.00054 0.00490 -0.00155
Ag6 0.00117 0.00152 -0.00124
Ag7 -0.00121 -0.00337 -0.00054
Ag8 -0.00058 -0.00280 -0.00421

F8 moved by -0.00177 -0.00255 0.01468
B1 0.05526 -0.04755 0.14851
B2 0.00145 -0.00075 -0.00563
B3 0.00810 0.01373 0.01649
B4 -0.00054 -0.00214 -0.00692
O1 0.00898 -0.05583 0.04835
O2 0.00267 -0.00075 0.00536
F1 -0.00007 0.00515 0.00547
F2 -0.00101 -0.00056 -0.00475
F3 0.00033 -0.00456 0.00503
F4 0.03667 0.01573 0.04291
F5 0.00350 -0.00060 -0.00287
F6 -0.00104 0.00041 0.00755
F7 0.00223 0.00115 0.00067
F8 -0.11180 0.08237 -0.23866
F9 -0.00144 0.00073 -0.00073
F10 -0.00192 -0.00258 -0.00398
F11 0.00856 -0.00133 -0.01280
F12 -0.00578 0.00249 0.00069
F13 0.00173 -0.00374 -0.00238
F14 0.00245 -0.00041 0.00144
F15 0.00143 -0.00566 -0.00072
F16 -0.00114 0.00094 0.00282
Ag1 0.00188 0.00231 -0.00120
Ag2 -0.00101 -0.00030 -0.00152
Ag3 -0.00129 -0.00117 -0.00189
Ag4 0.00060 -0.00055 -0.00064
Ag5 0.00082 0.00521 0.00530
Ag6 -0.00009 0.00090 -0.00636
Ag7 -0.00962 -0.00045 0.00858
Ag8 0.00006 -0.00221 -0.00814

F8 moved by 0.00177 0.00255 -0.01468
B1 -0.04322 0.04678 -0.13605
B2 0.00305 -0.00001 0.00474
B3 -0.01246 -0.01303 -0.01540
B4 -0.00162 -0.00229 0.00483
O1 -0.01263 0.05520 -0.05088
O2 0.00149 -0.00026 -0.00161
F1 -0.00005 0.00209 0.00078
F2 0.00156 0.00731 -0.00247
F3 -0.00090 -0.00222 0.00213
F4 -0.03546 -0.02243 -0.04839
F5 -0.00212 0.00167 0.00267
F6 0.00166 0.00069 -0.00924
F7 0.00182 0.00029 -0.00588
F8 0.10456 -0.07889 0.23461
F9 -0.00182 0.00153 -0.00716
F10 -0.00213 0.00114 0.00915
F11 -0.01549 0.00236 0.01501
F12 -0.00619 0.00213 -0.00314
F13 0.01020 -0.00085 0.00480
F14 0.00366 -0.00022 -0.00400
F15 -0.00204 0.00471 0.00220
F16 -0.00030 -0.00202 -0.00253
Ag1 -0.00237 -0.00024 -0.00099
Ag2 0.00150 -0.00179 0.00370
Ag3 0.00131 0.00118 0.00188
Ag4 -0.00062 0.00057 0.00060
Ag5 0.00146 -0.00142 -0.00609
Ag6 0.00267 0.00235 0.00532
Ag7 0.00680 -0.00273 -0.00753
Ag8 -0.00233 -0.00157 0.00892

F11 moved by 0.01500 0.00000 -0.00002
B1 0.15666 -0.02643 -0.04795
B2 0.00196 0.00292 -0.00182
B3 -0.01380 -0.01561 -0.01046
B4 -0.00074 -0.00152 -0.00021
O1 0.04814 0.02476 -0.04270
O2 0.00129 -0.00183 0.00265
F1 0.00100 0.00271 0.00313
F2 0.00061 0.00895 -0.00288
F3 -0.00016 -0.00536 0.00971
F4 0.00330 -0.03024 -0.02778
F5 0.00899 0.00414 -0.01048
F6 -0.00007 0.00044 -0.00172
F7 0.00135 0.00046 -0.00289
F8 0.07766 -0.03975 0.01842
F9 -0.00142 0.00072 -0.00460
F10 -0.00091 0.00374 0.00574
F11 -0.29570 0.06998 0.09921
F12 -0.00463 0.00178 -0.00137
F13 0.01420 -0.00299 0.00450
F14 0.00285 0.00004 -0.00196
F15 0.00114 -0.00467 -0.00128
F16 -0.00116 0.00016 -0.00059
Ag1 0.00136 -0.00028 -0.00022
Ag2 -0.00061 -0.00106 0.00184
Ag3 -0.00209 0.00037 -0.00004
Ag4 0.00152 0.00156 0.00634
Ag5 -0.00024 0.00686 -0.00198
Ag6 0.00269 0.00139 0.00139
Ag7 -0.00233 0.00059 0.00225
Ag8 -0.00091 -0.00184 0.00571

F11 moved by -0.01500 0.00000 0.00002
B1 -0.17311 0.03788 0.06088
B2 0.00254 -0.00364 0.00083
B3 0.00918 0.01637 0.01147
B4 -0.00142 -0.00295 -0.00199
O1 -0.05306 -0.02407 0.04002
O2 0.00287 0.00081 0.00115
F1 -0.00109 0.00457 0.00319
F2 -0.00003 -0.00215 -0.00432
F3 -0.00045 -0.00147 -0.00240
F4 -0.00269 0.02289 0.02133
F5 -0.00742 -0.00294 0.00980
F6 0.00067 0.00060 0.00036
F7 0.00270 0.00099 -0.00228
F8 -0.07693 0.03907 -0.01114
F9 -0.00183 0.00153 -0.00325
F10 -0.00313 -0.00521 -0.00060
F11 0.31025 -0.07783 -0.10778
F12 -0.00733 0.00283 -0.00105
F13 -0.00211 -0.00171 -0.00206
F14 0.00324 -0.00065 -0.00056
F15 -0.00176 0.00361 0.00265
F16 -0.00028 -0.00121 0.00090
Ag1 -0.00179 0.00235 -0.00193
Ag2 0.00104 -0.00104 0.00034
Ag3 0.00206 -0.00033 0.00007
Ag4 -0.00142 -0.00156 -0.00634
Ag5 0.00253 -0.00306 0.00122
Ag6 -0.00009 0.00186 -0.00246
Ag7 0.00019 -0.00358 -0.00105
Ag8 -0.00136 -0.00193 -0.00500

F11 moved by -0.00663 0.01346 0.00001
B1 -0.10655 0.08335 0.04402
B2 0.00318 -0.00054 0.00079
B3 -0.00011 0.00347 0.00589
B4 -0.00163 -0.00468 -0.00161
O1 -0.00222 -0.01636 0.00046
O2 0.00206 0.00138 -0.00155
F1 -0.00049 0.00441 0.00372
F2 0.00045 0.00330 -0.00468
F3 -0.00069 -0.00420 0.00046
F4 -0.03055 0.03974 0.04994
F5 -0.00062 -0.00248 0.00091
F6 0.00062 -0.00027 0.00020
F7 0.00227 0.00042 -0.00277
F8 -0.06848 0.01971 -0.00811
F9 -0.00206 0.00178 -0.00368
F10 0.00124 -0.00005 0.00097
F11 0.20317 -0.13705 -0.08257
F12 -0.00681 0.00273 -0.00126
F13 0.00232 -0.00244 0.00020
F14 0.00343 -0.00016 -0.00097
F15 -0.00470 0.00559 0.00604
F16 -0.00016 -0.00043 0.00071
Ag1 -0.00082 0.00180 -0.00149
Ag2 0.00003 -0.00188 0.00071
Ag3 0.00112 0.00054 0.00030
Ag4 -0.00027 -0.00122 -0.00224
Ag5 0.00320 0.00318 -0.00133
Ag6 -0.00042 0.00134 -0.00362
Ag7 0.00442 0.00024 0.00160
Ag8 -0.00095 -0.00121 -0.00106

F11 moved by 0.00663 -0.01346 -0.00001
B1 0.09810 -0.07671 -0.03610
B2 0.00127 -0.00029 -0.00177
B3 -0.00451 -0.00293 -0.00514
B4 -0.00046 0.00029 -0.00057
O1 -0.00107 0.01761 -0.00483
O2 0.00209 -0.00239 0.00550
F1 0.00037 0.00282 0.00258
F2 0.00013 0.00352 -0.00252
F3 0.00011 -0.00255 0.00673
F4 0.02989 -0.04607 -0.05454
F5 0.00198 0.00356 -0.00115
F6 -0.00004 0.00132 -0.00160
F7 0.00178 0.00105 -0.00240
F8 0.06984 -0.02181 0.01562
F9 -0.00118 0.00046 -0.00418
F10 -0.00536 -0.00140 0.00424
F11 -0.19697 0.13499 0.07844
F12 -0.00513 0.00190 -0.00117
F13 0.00982 -0.00216 0.00230
F14 0.00264 -0.00046 -0.00155
F15 0.00421 -0.00680 -0.00489
F16 -0.00128 -0.00064 -0.00042
Ag1 0.00031 0.00038 -0.00073
Ag2 0.00044 -0.00018 0.00147
Ag3 -0.00113 -0.00055 -0.00029
Ag4 0.00031 0.00122 0.00235
Ag5 -0.00086 0.00001 0.00077
Ag6 0.00298 0.00191 0.00255
Ag7 -0.00698 -0.00357 -0.00058
Ag8 -0.00131 -0.00254 0.00187

F11 moved by -0.00177 -0.00255 0.01468
B1 -0.06200 0.01114 0.09230
B2 0.00200 0.00071 -0.00631
B3 0.00399 0.01473 0.01564
B4 0.00023 -0.00152 -0.00657
O1 -0.06039 -0.02127 0.02232
O2 0.00175 -0.00091 0.00608
F1 -0.00051 0.00468 0.00470
F2 0.00015 0.00023 -0.00460
F3 0.00238 -0.00502 0.01032
F4 -0.02468 0.03834 0.02095
F5 -0.00793 -0.00249 0.00365
F6 0.00316 -0.00270 0.00454
F7 0.00174 0.00115 0.00095
F8 0.02054 -0.00593 -0.00954
F9 -0.00153 0.00065 -0.00121
F10 -0.00116 -0.00276 -0.00351
F11 0.12423 -0.02769 -0.15030
F12 -0.00552 0.00200 0.00063
F13 0.00080 -0.00337 -0.00330
F14 0.00233 -0.00043 0.00109
F15 -0.00292 0.00538 -0.00343
F16 -0.00028 -0.00032 0.00237
Ag1 0.00016 0.00088 -0.00098
Ag2 -0.00012 -0.00103 -0.00055
Ag3 0.00074 -0.00071 -0.00066
Ag4 0.00115 0.00211 0.00738
Ag5 0.00178 -0.00469 0.00462
Ag6 0.00024 0.00085 -0.00521
Ag7 0.00042 -0.00032 0.00518
Ag8 -0.00077 -0.00166 -0.00655

F11 moved by 0.00177 0.00255 -0.01468
B1 0.05852 -0.00459 -0.08862
B2 0.00250 -0.00144 0.00541
B3 -0.00855 -0.01397 -0.01466
B4 -0.00237 -0.00291 0.00447
O1 0.05494 0.02198 -0.02589
O2 0.00240 -0.00009 -0.00231
F1 0.00040 0.00257 0.00157
F2 0.00043 0.00654 -0.00260
F3 -0.00284 -0.00177 -0.00295
F4 0.02442 -0.04482 -0.02730
F5 0.00969 0.00368 -0.00405
F6 -0.00268 0.00388 -0.00604
F7 0.00231 0.00030 -0.00616
F8 -0.01660 0.00334 0.01767
F9 -0.00172 0.00162 -0.00668
F10 -0.00287 0.00134 0.00872
F11 -0.12394 0.02631 0.15165
F12 -0.00644 0.00261 -0.00308
F13 0.01112 -0.00124 0.00572
F14 0.00376 -0.00019 -0.00363
F15 0.00242 -0.00662 0.00493
F16 -0.00116 -0.00075 -0.00209
Ag1 -0.00064 0.00125 -0.00121
Ag2 0.00059 -0.00104 0.00271
Ag3 -0.00077 0.00071 0.00065
Ag4 -0.00123 -0.00238 -0.00811
Ag5 0.00054 0.00838 -0.00546
Ag6 0.00235 0.00240 0.00420
Ag7 -0.00309 -0.00297 -0.00421
Ag8 -0.00150 -0.00210 0.00734

F12 moved by 0.01500 0.00000 -0.00002
B1 -0.00146 0.00054 0.00132
B2 0.18906 -0.03193 0.03309
B3 -0.00256 -0.00051 0.00412
B4 -0.01125 -0.02018 0.01531
O1 0.00094 0.00149 -0.00605
O2 0.06993 0.03155 0.03124
F1 0.00079 0.00950 0.00212
F2 0.00345 0.00207 -0.00815
F3 0.01874 -0.03862 0.02999
F4 -0.00011 -0.00315 -0.00383
F5 0.00067 0.00037 -0.00009
F6 0.00408 0.00316 0.00832
F7 0.06718 -0.03292 -0.03316
F8 0.00142 -0.00052 0.00421
F9 -0.00248 0.00517 -0.00764
F10 -0.00128 -0.00107 0.00193
F11 -0.00168 0.00004 0.00185
F12 -0.35250 0.06939 -0.06299
F13 0.00470 -0.00185 0.00080
F14 0.01124 -0.00051 -0.00557
F15 -0.00066 0.00007 0.00133
F16 0.00021 -0.00277 0.00275
Ag1 -0.00078 0.00107 -0.00182
Ag2 0.00242 -0.00125 0.00068
Ag3 0.00225 -0.00004 -0.00239
Ag4 -0.00182 0.00030 -0.00044
Ag5 0.00192 0.00125 -0.00586
Ag6 -0.00062 0.00814 0.00015
Ag7 -0.00094 -0.00071 -0.00090
Ag8 -0.00087 0.00192 -0.00032

F12 moved by -0.01500 0.00000 0.00002
B1 0.00358 0.00384 0.00086
B2 -0.21105 0.03930 -0.04167
B3 -0.00187 0.00128 -0.00311
B4 0.00897 0.01580 -0.01755
O1 -0.00506 -0.00045 0.00210
O2 -0.06734 -0.03320 -0.02852
F1 -0.00090 -0.00227 0.00418
F2 -0.00287 0.00468 0.00086
F3 -0.01905 0.03217 -0.02306
F4 0.00023 -0.00409 -0.00245
F5 0.00079 0.00068 -0.00022
F6 -0.00351 -0.00201 -0.00949
F7 -0.06496 0.03558 0.02906
F8 0.00182 -0.00172 0.00364
F9 -0.00071 -0.00291 -0.00019
F10 -0.00278 -0.00040 0.00322
F11 -0.00439 0.00058 0.00068
F12 0.36947 -0.07409 0.06841
F13 0.00724 -0.00277 0.00163
F14 -0.00504 -0.00019 0.00306
F15 0.00008 -0.00115 0.00008
F16 -0.00167 0.00173 -0.00246
Ag1 0.00029 0.00099 -0.00035
Ag2 -0.00195 -0.00081 0.00149
Ag3 -0.00224 0.00002 0.00246
Ag4 0.00181 -0.00028 0.00042
Ag5 0.00031 0.00251 0.00514
Ag6 0.00326 -0.00489 -0.00120
Ag7 -0.00163 -0.00253 0.00197
Ag8 -0.00085 -0.00538 0.00101

F12 moved by -0.00663 0.01346 0.00001
B1 0.00272 0.00089 0.00079
B2 -0.12185 0.08331 -0.02670
B3 -0.00226 0.00395 -0.00214
B4 0.00016 0.00074 -0.00781
O1 -0.00315 -0.00063 -0.00158
O2 0.00058 -0.01869 0.00015
F1 0.00016 0.00382 0.00443
F2 -0.00280 0.00300 0.00156
F3 -0.04592 0.04042 -0.03907
F4 0.00041 -0.00190 -0.00113
F5 0.00082 0.00049 -0.00002
F6 -0.00009 -0.00116 -0.00193
F7 -0.05940 0.01716 0.02386
F8 0.00176 -0.00113 0.00402
F9 0.00210 0.00139 -0.00286
F10 -0.00239 -0.00102 0.00306
F11 -0.00412 0.00060 0.00070
F12 0.22485 -0.13052 0.04372
F13 0.00695 -0.00327 0.00131
F14 -0.00104 -0.00065 -0.00051
F15 0.00001 -0.00062 0.00028
F16 -0.00268 0.00215 -0.00534
Ag1 -0.00036 0.00025 -0.00073
Ag2 -0.00077 -0.00221 0.00055
Ag3 -0.00144 0.00073 0.00210
Ag4 0.00114 0.00065 0.00026
Ag5 0.00087 0.00266 0.00071
Ag6 0.00256 0.00319 0.00010
Ag7 -0.00195 -0.00348 0.00219
Ag8 0.00511 -0.00009 0.00002

F12 moved by 0.00663 -0.01346 -0.00001
B1 -0.00054 0.00362 0.00139
B2 0.11365 -0.08217 0.02229
B3 -0.00221 -0.00327 0.00312
B4 -0.00242 -0.00540 0.00592
O1 -0.00102 0.00162 -0.00222
O2 0.00457 0.01798 0.00399
F1 -0.00025 0.00348 0.00185
F2 0.00345 0.00383 -0.00890
F3 0.04401 -0.04619 0.04479
F4 -0.00035 -0.00539 -0.00526
F5 0.00063 0.00055 -0.00028
F6 0.00060 0.00225 0.00046
F7 0.06202 -0.01571 -0.02837
F8 0.00147 -0.00113 0.00383
F9 -0.00544 0.00088 -0.00503
F10 -0.00165 -0.00042 0.00211
F11 -0.00198 0.00000 0.00182
F12 -0.22254 0.13305 -0.04217
F13 0.00500 -0.00134 0.00113
F14 0.00731 0.00005 -0.00208
F15 -0.00058 -0.00046 0.00113
F16 0.00128 -0.00324 0.00583
Ag1 -0.00010 0.00184 -0.00145
Ag2 0.00120 0.00019 0.00164
Ag3 0.00146 -0.00076 -0.00213
Ag4 -0.00114 -0.00066 -0.00027
Ag5 0.00141 0.00109 -0.00152
Ag6 0.00019 -0.00076 -0.00127
Ag7 -0.00066 0.00024 -0.00112
Ag8 -0.00737 -0.00377 0.00075

F12 moved by -0.00177 -0.00255 0.01468
B1 0.00065 0.00326 -0.00251
B2 0.01699 -0.01879 0.06799
B3 -0.00042 0.00033 -0.00432
B4 -0.00058 -0.00706 0.00941
O1 -0.00266 -0.00009 0.00058
O2 0.02572 0.01259 -0.00579
F1 -0.00035 0.00374 0.00152
F2 -0.00203 0.00457 -0.00067
F3 0.03696 -0.03902 0.01971
F4 0.00062 -0.00368 -0.00216
F5 -0.00048 0.00169 0.00265
F6 0.00394 0.00233 0.00030
F7 -0.03760 0.02033 -0.00274
F8 0.00207 -0.00146 0.00579
F9 -0.00445 0.00055 -0.00723
F10 -0.00230 -0.00033 0.00503
F11 -0.00327 0.00017 0.00308
F12 -0.03980 0.02774 -0.08703
F13 0.00565 -0.00232 0.00343
F14 0.00542 0.00023 -0.00462
F15 -0.00060 -0.00056 0.00254
F16 0.00101 -0.00328 0.00018
Ag1 0.00010 0.00109 -0.00254
Ag2 -0.00041 -0.00167 0.00030
Ag3 -0.00010 0.00057 -0.00194
Ag4 -0.00025 0.00041 -0.00095
Ag5 0.00071 0.00132 -0.00343
Ag6 0.00038 0.00275 0.00293
Ag7 -0.00075 -0.00092 -0.00267
Ag8 -0.00422 -0.00449 0.00315

F12 moved by 0.00177 0.00255 -0.01468
B1 0.00148 0.00117 0.00465
B2 -0.01225 0.01777 -0.06827
B3 -0.00411 0.00041 0.00527
B4 -0.00165 0.00244 -0.01138
O1 -0.00147 0.00110 -0.00440
O2 -0.02112 -0.01341 0.01001
F1 0.00024 0.00356 0.00477
F2 0.00267 0.00217 -0.00658
F3 -0.03821 0.03285 -0.01247
F4 -0.00052 -0.00356 -0.00412
F5 0.00187 -0.00059 -0.00292
F6 -0.00329 -0.00119 -0.00168
F7 0.04150 -0.01868 -0.00279
F8 0.00118 -0.00079 0.00209
F9 0.00114 0.00169 -0.00070
F10 -0.00174 -0.00112 0.00016
F11 -0.00282 0.00044 -0.00053
F12 0.02796 -0.02380 0.08363
F13 0.00631 -0.00229 -0.00102
F14 0.00072 -0.00084 0.00204
F15 0.00001 -0.00052 -0.00112
F16 -0.00238 0.00211 0.00011
Ag1 -0.00057 0.00100 0.00037
Ag2 0.00087 -0.00038 0.00187
Ag3 0.00008 -0.00058 0.00201
Ag4 0.00024 -0.00042 0.00095
Ag5 0.00157 0.00243 0.00263
Ag6 0.00218 0.00067 -0.00395
Ag7 -0.00183 -0.00233 0.00371
Ag8 0.00188 0.00069 -0.00232

Ag1 moved by 0.01500 0.00000 -0.00002
B1 -0.00139 0.00667 -0.00436
B2 0.00267 -0.00172 -0.00226
B3 -0.00541 0.00499 0.00773
B4 0.00014 -0.00289 0.00043
O1 -0.00244 -0.00246 -0.00213
O2 0.00211 0.00033 0.00180
F1 -0.00046 0.00356 0.00263
F2 0.00066 0.00324 -0.00507
F3 -0.00024 -0.00304 0.00391
F4 0.00072 -0.00387 -0.00197
F5 0.02201 -0.01320 0.00291
F6 0.00866 0.00590 0.00804
F7 0.00230 0.00149 -0.00096
F8 0.00251 -0.00258 0.00601
F9 -0.00118 0.00194 -0.00502
F10 0.00108 -0.00009 0.00070
F11 -0.00147 0.00045 0.00190
F12 -0.00652 0.00190 -0.00100
F13 0.00816 -0.00232 0.00083
F14 0.00222 -0.00095 -0.00183
F15 0.02296 -0.01421 -0.00466
F16 0.00897 0.00562 -0.00861
Ag1 -0.08469 0.01189 -0.00056
Ag2 0.01728 0.00048 0.00168
Ag3 -0.00139 0.00095 -0.00043
Ag4 -0.00074 -0.00028 0.00033
Ag5 0.00403 0.00101 -0.00547
Ag6 0.00066 0.00165 -0.00352
Ag7 0.00067 -0.00272 0.00581
Ag8 -0.00190 -0.00174 0.00313

Ag1 moved by -0.01500 0.00000 0.00002
B1 0.00363 -0.00223 0.00655
B2 0.00183 0.00095 0.00129
B3 0.00088 -0.00424 -0.00675
B4 -0.00228 -0.00154 -0.00260
O1 -0.00172 0.00348 -0.00172
O2 0.00205 -0.00132 0.00201
F1 0.00035 0.00369 0.00366
F2 -0.00008 0.00355 -0.00214
F3 -0.00033 -0.00375 0.00329
F4 -0.00063 -0.00339 -0.00433
F5 -0.01894 0.01270 -0.00304
F6 -0.00842 -0.00540 -0.01007
F7 0.00176 -0.00003 -0.00421
F8 0.00057 0.00024 0.00192
F9 -0.00208 0.00033 -0.00285
F10 -0.00493 -0.00116 0.00465
F11 -0.00463 0.00015 0.00065
F12 -0.00545 0.00272 -0.00143
F13 0.00379 -0.00228 0.00161
F14 0.00387 0.00032 -0.00070
F15 -0.02561 0.01486 0.00647
F16 -0.00996 -0.00604 0.00826
Ag1 0.08451 -0.01015 -0.00122
Ag2 -0.01682 -0.00256 0.00034
Ag3 0.00139 -0.00102 0.00044
Ag4 0.00071 0.00036 -0.00033
Ag5 -0.00178 0.00276 0.00480
Ag6 0.00191 0.00160 0.00246
Ag7 -0.00325 -0.00055 -0.00467
Ag8 -0.00037 -0.00202 -0.00237

Ag1 moved by -0.00663 0.01346 0.00001
B1 0.00478 0.00206 -0.00248
B2 0.00135 0.00119 0.00145
B3 -0.00001 0.00123 0.00379
B4 -0.00282 -0.00143 -0.00291
O1 -0.00340 -0.00087 -0.00176
O2 0.00215 -0.00141 0.00203
F1 0.00018 0.00403 0.00361
F2 -0.00001 0.00418 -0.00409
F3 -0.00019 -0.00357 0.00345
F4 -0.00042 -0.00262 -0.00260
F5 -0.02011 0.01276 -0.00391
F6 0.00449 0.00230 0.00314
F7 0.00259 0.00023 -0.00426
F8 0.00165 -0.00050 0.00426
F9 -0.00105 0.00092 -0.00266
F10 -0.00080 -0.00076 0.00259
F11 -0.00489 0.00031 0.00075
F12 -0.00571 0.00171 -0.00140
F13 0.00478 -0.00357 0.00056
F14 0.00341 -0.00088 -0.00116
F15 -0.02698 0.01313 0.00741
F16 0.00409 0.00031 -0.00313
Ag1 0.04715 -0.04657 -0.00293
Ag2 -0.00593 -0.00593 0.00051
Ag3 -0.00074 0.01275 0.00017
Ag4 0.00010 0.01181 0.00012
Ag5 -0.00116 0.00197 0.00456
Ag6 0.00159 0.00120 -0.00165
Ag7 -0.00307 -0.00179 -0.00501
Ag8 -0.00104 -0.00219 0.00153

Ag1 moved by 0.00663 -0.01346 -0.00001
B1 -0.00270 0.00242 0.00466
B2 0.00315 -0.00196 -0.00241
B3 -0.00440 -0.00052 -0.00289
B4 0.00067 -0.00301 0.00075
O1 -0.00075 0.00189 -0.00207
O2 0.00201 0.00042 0.00177
F1 -0.00030 0.00322 0.00268
F2 0.00058 0.00261 -0.00311
F3 -0.00038 -0.00322 0.00374
F4 0.00053 -0.00464 -0.00370
F5 0.02357 -0.01285 0.00386
F6 -0.00414 -0.00112 -0.00463
F7 0.00147 0.00122 -0.00091
F8 0.00157 -0.00175 0.00362
F9 -0.00223 0.00135 -0.00522
F10 -0.00319 -0.00069 0.00265
F11 -0.00114 0.00018 0.00188
F12 -0.00626 0.00291 -0.00104
F13 0.00711 -0.00099 0.00190
F14 0.00269 0.00026 -0.00137
F15 0.02421 -0.01315 -0.00561
F16 -0.00535 -0.00152 0.00338
Ag1 -0.04742 0.04877 0.00017
Ag2 0.00641 0.00385 0.00154
Ag3 0.00089 -0.01241 -0.00028
Ag4 -0.00028 -0.01207 -0.00025
Ag5 0.00338 0.00177 -0.00521
Ag6 0.00098 0.00205 0.00063
Ag7 0.00052 -0.00144 0.00619
Ag8 -0.00123 -0.00157 -0.00075

Ag1 moved by -0.00177 -0.00255 0.01468
B1 -0.00203 -0.00133 0.00902
B2 0.00257 0.00006 0.00517
B3 -0.00008 0.00216 0.00579
B4 0.00013 -0.00320 0.00564
O1 -0.00177 0.00110 -0.00595
O2 0.00201 -0.00035 -0.00249
F1 -0.00076 0.00278 0.00010
F2 0.00013 0.00404 -0.00572
F3 -0.00002 -0.00271 0.00101
F4 0.00014 -0.00416 -0.00603
F5 -0.00233 0.00189 0.00296
F6 0.00617 0.00524 0.00593
F7 0.00289 -0.00057 -0.00507
F8 0.00134 -0.00036 0.00347
F9 -0.00342 0.00239 -0.00654
F10 -0.00118 -0.00069 0.00293
F11 -0.00218 0.00025 0.00149
F12 -0.00664 0.00254 -0.00276
F13 0.00537 -0.00285 0.00046
F14 0.00387 -0.00013 -0.00273
F15 0.00140 -0.00031 0.00407
F16 -0.01191 -0.00712 0.01027
Ag1 0.00793 0.00615 -0.02470
Ag2 -0.00137 -0.00067 -0.00218
Ag3 0.00343 -0.00721 -0.00508
Ag4 -0.00320 0.00216 -0.00584
Ag5 0.00029 0.00249 0.00251
Ag6 0.00096 0.00152 0.00595
Ag7 -0.00069 -0.00172 0.00277
Ag8 -0.00106 -0.00140 0.00553

Ag1 moved by 0.00177 0.00255 -0.01468
B1 0.00409 0.00565 -0.00677
B2 0.00191 -0.00081 -0.00611
B3 -0.00437 -0.00138 -0.00489
B4 -0.00230 -0.00123 -0.00781
O1 -0.00237 -0.00005 0.00212
O2 0.00216 -0.00066 0.00629
F1 0.00065 0.00446 0.00619
F2 0.00044 0.00275 -0.00146
F3 -0.00055 -0.00407 0.00618
F4 -0.00002 -0.00309 -0.00026
F5 0.00376 -0.00085 -0.00321
F6 -0.00581 -0.00439 -0.00736
F7 0.00116 0.00203 -0.00015
F8 0.00189 -0.00193 0.00443
F9 0.00017 -0.00012 -0.00137
F10 -0.00288 -0.00073 0.00228
F11 -0.00392 0.00033 0.00109
F12 -0.00531 0.00207 0.00032
F13 0.00660 -0.00176 0.00200
F14 0.00221 -0.00050 0.00018
F15 -0.00198 -0.00079 -0.00265
F16 0.01120 0.00666 -0.01040
Ag1 -0.00887 -0.00445 0.02282
Ag2 0.00187 -0.00143 0.00443
Ag3 -0.00353 0.00734 0.00516
Ag4 0.00326 -0.00214 0.00586
Ag5 0.00197 0.00129 -0.00331
Ag6 0.00163 0.00173 -0.00704
Ag7 -0.00188 -0.00153 -0.00178
Ag8 -0.00120 -0.00237 -0.00478

Ag3 moved by 0.01500 0.00000 -0.00002
B1 0.00479 0.00110 0.00292
B2 -0.00122 0.00021 0.00230
B3 -0.00575 0.00097 0.00325
B4 0.00264 -0.00332 0.00070
O1 -0.00209 0.00058 -0.00243
O2 0.00205 -0.00044 0.00141
F1 -0.00061 0.00334 0.00289
F2 0.00056 0.00370 -0.00363
F3 -0.00001 -0.00309 0.00357
F4 -0.00050 -0.00392 -0.00343
F5 0.02249 -0.02457 -0.01486
F6 0.00029 -0.00018 -0.00233
F7 0.00323 0.00072 -0.00360
F8 0.00074 -0.00096 0.00252
F9 -0.00249 0.00127 -0.00532
F10 -0.00078 -0.00079 0.00164
F11 -0.00512 0.00054 0.00182
F12 -0.00374 0.00180 -0.00114
F13 0.00824 -0.00283 0.00131
F14 0.00097 -0.00007 -0.00070
F15 -0.00037 -0.00142 -0.00087
F16 0.02179 -0.02743 -0.01540
Ag1 -0.00157 -0.00054 0.00203
Ag2 -0.00120 -0.00265 0.00420
Ag3 -0.05240 0.05786 0.02929
Ag4 0.01003 0.00096 0.00376
Ag5 0.00181 0.00237 -0.00163
Ag6 0.00063 0.00072 -0.00422
Ag7 -0.00195 -0.00253 -0.00317
Ag8 -0.00045 -0.00139 -0.00091

Ag3 moved by -0.00663 0.01346 0.00001
B1 0.00111 0.00138 0.00384
B2 0.00361 -0.00189 -0.00468
B3 -0.00092 -0.00109 -0.00371
B4 -0.00099 -0.00308 0.00170
O1 -0.00166 0.00187 -0.00224
O2 0.00249 0.00087 0.00159
F1 -0.00018 0.00317 0.00216
F2 0.00030 0.00282 -0.00335
F3 -0.00028 -0.00395 0.00385
F4 -0.00006 -0.00409 -0.00413
F5 -0.03654 0.04398 0.02609
F6 0.00034 0.00037 -0.00020
F7 0.00035 0.00127 -0.00173
F8 0.00089 0.00000 0.00357
F9 -0.00240 0.00224 -0.00435
F10 -0.00357 -0.00028 0.00356
F11 -0.00180 0.00091 0.00053
F12 -0.00701 0.00326 -0.00062
F13 0.00497 -0.00135 0.00184
F14 0.00426 0.00028 -0.00200
F15 -0.00035 -0.00072 0.00123
F16 -0.03494 0.03949 0.02427
Ag1 0.00114 0.01454 -0.00668
Ag2 0.00183 0.01290 -0.00468
Ag3 0.07509 -0.11154 -0.04627
Ag4 -0.00537 -0.00432 -0.00192
Ag5 0.00120 0.00212 -0.00057
Ag6 0.00106 0.00287 0.00577
Ag7 -0.00151 -0.00038 0.00694
Ag8 -0.00108 -0.00164 0.00019

Ag3 moved by -0.00177 -0.00255 0.01468
B1 0.00374 0.00235 0.00714
B2 0.00863 -0.00252 0.01021
B3 0.00432 -0.00183 0.01129
B4 0.00156 -0.00212 0.00503
O1 -0.00380 -0.00041 -0.00662
O2 0.00040 -0.00138 -0.00279
F1 -0.00091 0.00239 0.00013
F2 -0.00006 0.00557 -0.00724
F3 -0.00061 -0.00126 -0.00002
F4 -0.00080 -0.00486 -0.00615
F5 -0.01014 0.01352 0.01051
F6 0.00079 0.00142 0.00290
F7 0.00174 0.00101 -0.00398
F8 0.00026 -0.00040 0.00239
F9 -0.00303 0.00183 -0.00553
F10 -0.00231 -0.00043 0.00126
F11 -0.00292 0.00044 0.00070
F12 -0.00858 0.00338 -0.00347
F13 0.00331 -0.00126 -0.00092
F14 0.00319 -0.00017 -0.00187
F15 0.00023 0.00030 0.00437
F16 -0.01122 0.01187 0.01085
Ag1 -0.00062 -0.00123 -0.00584
Ag2 -0.00026 -0.00325 -0.00360
Ag3 0.02495 -0.02682 -0.02945
Ag4 -0.00458 0.00044 -0.00539
Ag5 0.00058 0.00152 0.00259
Ag6 0.00020 0.00367 0.00457
Ag7 -0.00240 0.00046 0.00557
Ag8 -0.00167 -0.00222 0.00335

Ag4 moved by 0.01500 0.00000 -0.00002
B1 -0.00179 0.00208 -0.00046
B2 0.00492 -0.00148 -0.00224
B3 0.00044 -0.00070 -0.00122
B4 -0.00404 -0.00233 -0.00260
O1 -0.00177 0.00076 -0.00183
O2 0.00241 -0.00022 0.00200
F1 0.00017 0.00384 0.00277
F2 0.00008 0.00317 -0.00352
F3 -0.00049 -0.00362 0.00371
F4 0.00028 -0.00340 -0.00352
F5 0.00164 0.00060 0.00184
F6 0.01451 -0.01779 0.01212
F7 0.00127 0.00082 -0.00123
F8 0.00190 -0.00064 0.00468
F9 -0.00130 0.00159 -0.00320
F10 -0.00278 -0.00066 0.00393
F11 -0.00161 0.00071 0.00269
F12 -0.00780 0.00269 -0.00161
F13 0.00416 -0.00193 0.00080
F14 0.00454 0.00009 0.00021
F15 0.01432 -0.02008 0.01413
F16 0.00004 -0.00071 0.00205
Ag1 -0.00101 0.00088 -0.00449
Ag2 -0.00045 -0.00116 -0.00232
Ag3 0.01002 -0.00105 -0.00365
Ag4 -0.03645 0.03884 -0.02934
Ag5 0.00002 0.00113 0.00277
Ag6 0.00178 0.00223 0.00145
Ag7 -0.00080 -0.00102 0.00254
Ag8 -0.00224 -0.00264 0.00353

Ag4 moved by -0.00663 0.01346 0.00001
B1 0.00007 0.00259 0.00484
B2 0.00146 -0.00154 -0.00255
B3 -0.00299 -0.00079 -0.00160
B4 -0.00219 -0.00179 0.00268
O1 -0.00142 0.00166 -0.00206
O2 0.00276 0.00066 0.00177
F1 0.00020 0.00254 0.00279
F2 0.00021 0.00334 -0.00309
F3 -0.00035 -0.00345 0.00411
F4 0.00030 -0.00470 -0.00350
F5 0.00116 0.00051 -0.00036
F6 -0.02638 0.03361 -0.02497
F7 0.00146 0.00140 -0.00192
F8 0.00174 -0.00183 0.00304
F9 -0.00143 0.00035 -0.00484
F10 -0.00262 -0.00007 0.00329
F11 -0.00230 -0.00043 0.00279
F12 -0.00490 0.00293 -0.00049
F13 0.00703 -0.00170 0.00193
F14 0.00381 -0.00100 0.00020
F15 -0.02481 0.02992 -0.02173
F16 -0.00042 -0.00057 -0.00008
Ag1 -0.00009 0.01305 0.00449
Ag2 0.00016 0.01067 0.00650
Ag3 -0.00356 -0.00344 0.00144
Ag4 0.05103 -0.08450 0.03790
Ag5 0.00177 0.00283 -0.00606
Ag6 0.00167 0.00197 -0.00008
Ag7 -0.00093 -0.00129 0.00096
Ag8 -0.00047 -0.00093 -0.00543

Ag4 moved by -0.00177 -0.00255 0.01468
B1 -0.01128 0.00720 0.01416
B2 0.00067 -0.00061 0.00646
B3 -0.00388 0.00012 0.00740
B4 -0.01323 0.00263 0.01185
O1 0.00037 0.00166 -0.00793
O2 0.00448 0.00065 -0.00410
F1 0.00058 0.00072 -0.00145
F2 0.00052 0.00477 -0.00693
F3 -0.00006 -0.00202 0.00026
F4 0.00070 -0.00656 -0.00777
F5 0.00025 0.00025 0.00349
F6 0.01290 -0.01596 0.01305
F7 0.00372 0.00016 -0.00481
F8 0.00403 -0.00202 0.00350
F9 0.00073 0.00028 -0.00442
F10 -0.00037 -0.00132 0.00046
F11 0.00279 0.00107 0.00972
F12 -0.00625 0.00220 -0.00227
F13 0.00573 -0.00242 0.00018
F14 0.00877 0.00014 0.00631
F15 0.01307 -0.01797 0.01460
F16 -0.00116 -0.00082 0.00374
Ag1 0.00019 -0.00083 -0.00721
Ag2 0.00071 -0.00288 -0.00500
Ag3 0.00232 0.00058 -0.00453
Ag4 -0.03109 0.03533 -0.05756
Ag5 0.00224 -0.00128 0.00667
Ag6 0.00258 0.00257 0.00183
Ag7 0.00002 -0.00067 0.00284
Ag8 -0.00007 -0.00497 0.00743

Ag5 moved by 0.01500 0.00000 -0.00002
B1 0.00198 -0.01346 -0.00271
B2 -0.00081 -0.00167 0.00218
B3 0.02605 -0.00659 -0.00360
B4 -0.00235 -0.00268 -0.00555
O1 -0.00603 0.00452 -0.00160
O2 0.00493 0.00165 -0.00114
F1 0.00051 0.00403 0.00361
F2 -0.00323 0.00409 -0.00346
F3 0.00038 -0.00316 0.00341
F4 0.00485 -0.00540 0.00180
F5 0.00068 -0.00038 -0.00130
F6 0.00008 0.00125 -0.00043
F7 0.00215 0.00103 -0.00260
F8 0.00191 -0.00038 0.00381
F9 -0.00117 0.00069 -0.00270
F10 -0.00360 -0.00004 0.00930
F11 -0.00444 0.00189 0.00203
F12 -0.00513 0.00241 -0.00153
F13 0.00631 0.00485 -0.00075
F14 0.00323 -0.00001 -0.00080
F15 0.00362 0.00063 -0.00899
F16 -0.00099 -0.00052 0.00000
Ag1 0.00263 -0.00006 -0.00180
Ag2 -0.00052 -0.00130 0.00102
Ag3 0.00067 0.00040 -0.00043
Ag4 -0.00109 0.00016 0.00100
Ag5 -0.03292 0.00381 0.01073
Ag6 0.00212 0.00162 0.00058
Ag7 0.00105 0.00483 0.00074
Ag8 -0.00092 -0.00220 -0.00083

Ag5 moved by -0.01500 0.00000 0.00002
B1 0.00023 0.01801 0.00470
B2 0.00510 0.00069 -0.00323
B3 -0.03062 0.00755 0.00476
B4 0.00039 -0.00155 0.00330
O1 0.00177 -0.00361 -0.00227
O2 -0.00069 -0.00265 0.00496
F1 -0.00065 0.00315 0.00266
F2 0.00372 0.00275 -0.00379
F3 -0.00093 -0.00356 0.00376
F4 -0.00466 -0.00211 -0.00795
F5 0.00074 0.00147 0.00104
F6 0.00049 -0.00019 -0.00097
F7 0.00191 0.00049 -0.00253
F8 0.00132 -0.00193 0.00413
F9 -0.00206 0.00150 -0.00513
F10 -0.00082 -0.00135 -0.00434
F11 -0.00169 -0.00128 0.00056
F12 -0.00675 0.00222 -0.00089
F13 0.00634 -0.00906 0.00309
F14 0.00280 -0.00063 -0.00172
F15 -0.00424 -0.00164 0.01005
F16 -0.00046 -0.00054 0.00031
Ag1 -0.00319 0.00214 -0.00038
Ag2 0.00102 -0.00075 0.00117
Ag3 -0.00069 -0.00040 0.00039
Ag4 0.00114 -0.00021 -0.00099
Ag5 0.03513 -0.00022 -0.01105
Ag6 0.00044 0.00162 -0.00159
Ag7 -0.00377 -0.00835 0.00031
Ag8 -0.00133 -0.00156 0.00163

Ag5 moved by -0.00663 0.01346 0.00001
B1 -0.01452 0.03331 0.00627
B2 0.00361 -0.00199 0.00455
B3 -0.01284 -0.00057 0.00450
B4 -0.00126 -0.00692 -0.00390
O1 0.00088 -0.00530 -0.00259
O2 0.00282 0.00380 0.00598
F1 -0.00042 0.00448 0.00384
F2 0.00160 0.00522 -0.00487
F3 -0.00049 -0.00393 0.00204
F4 -0.00428 -0.00420 -0.00929
F5 0.00013 0.00012 0.00004
F6 0.00055 -0.00017 -0.00070
F7 0.00233 0.00091 -0.00292
F8 0.00344 -0.00361 0.00690
F9 -0.00166 0.00227 -0.00456
F10 -0.00363 -0.00011 -0.00114
F11 0.00193 0.00376 -0.00394
F12 -0.00687 0.00279 -0.00156
F13 0.00929 -0.00194 0.00071
F14 0.00296 0.00022 -0.00114
F15 -0.00120 0.00119 0.00230
F16 -0.00050 -0.00041 0.00037
Ag1 -0.00233 0.00127 -0.00037
Ag2 0.00071 -0.00114 0.00155
Ag3 0.00012 0.00026 -0.00002
Ag4 -0.00017 0.00049 -0.00331
Ag5 0.01798 -0.03194 0.00160
Ag6 -0.00005 0.00186 -0.00249
Ag7 0.00336 0.00116 0.00082
Ag8 -0.00151 -0.00085 0.00131

Ag5 moved by 0.00663 -0.01346 -0.00001
B1 0.01651 -0.02911 -0.00411
B2 0.00073 0.00090 -0.00556
B3 0.00806 0.00123 -0.00364
B4 -0.00074 0.00277 0.00162
O1 -0.00493 0.00652 -0.00129
O2 0.00141 -0.00481 -0.00203
F1 0.00028 0.00268 0.00243
F2 -0.00103 0.00157 -0.00234
F3 -0.00009 -0.00273 0.00512
F4 0.00483 -0.00364 0.00324
F5 0.00128 0.00096 -0.00028
F6 0.00002 0.00123 -0.00069
F7 0.00172 0.00063 -0.00220
F8 -0.00007 0.00112 0.00092
F9 -0.00157 -0.00008 -0.00328
F10 -0.00055 -0.00134 0.00628
F11 -0.00816 -0.00240 0.00632
F12 -0.00502 0.00186 -0.00086
F13 0.00273 -0.00271 0.00177
F14 0.00306 -0.00087 -0.00138
F15 0.00063 -0.00220 -0.00102
F16 -0.00094 -0.00065 -0.00007
Ag1 0.00181 0.00088 -0.00181
Ag2 -0.00022 -0.00089 0.00064
Ag3 -0.00015 -0.00030 0.00000
Ag4 0.00021 -0.00057 0.00325
Ag5 -0.01575 0.03591 -0.00233
Ag6 0.00265 0.00141 0.00152
Ag7 -0.00599 -0.00443 0.00025
Ag8 -0.00075 -0.00292 -0.00049

Ag5 moved by -0.00177 -0.00255 0.01468
B1 0.00472 -0.00330 -0.01357
B2 0.01360 0.01861 0.01686
B3 -0.00641 0.00092 -0.01147
B4 -0.01209 -0.01777 0.02315
O1 -0.00099 0.00149 0.00486
O2 -0.00145 0.00183 0.04850
F1 0.00164 0.00684 0.00420
F2 -0.00013 0.00168 0.00048
F3 -0.00151 -0.00819 0.00431
F4 0.00404 -0.00396 0.00262
F5 0.00089 0.00152 0.00044
F6 0.00089 -0.00066 -0.00521
F7 0.00222 -0.00404 -0.01023
F8 0.00140 0.00055 0.00934
F9 -0.00284 0.00544 -0.01195
F10 0.00134 -0.00077 0.00833
F11 -0.00531 -0.00239 0.00660
F12 -0.01138 0.00076 -0.00502
F13 0.00479 -0.00448 0.00425
F14 0.00826 0.00052 -0.00753
F15 -0.01235 -0.00466 0.04915
F16 -0.00103 -0.00066 -0.00395
Ag1 -0.00540 0.00405 0.00173
Ag2 0.00297 0.00158 0.00692
Ag3 -0.00140 -0.00095 0.00278
Ag4 0.00332 -0.00484 0.00699
Ag5 0.01482 0.01493 -0.13355
Ag6 0.00245 0.00129 0.00300
Ag7 -0.00279 -0.00371 -0.00483
Ag8 -0.00230 -0.00162 0.00278

Ag5 moved by 0.00177 0.00255 -0.01468
B1 -0.00251 0.00775 0.01575
B2 -0.00900 -0.01915 -0.01765
B3 0.00190 -0.00013 0.01236
B4 0.00983 0.01323 -0.02493
O1 -0.00321 -0.00044 -0.00863
O2 0.00536 -0.00237 -0.04016
F1 -0.00176 0.00040 0.00226
F2 0.00068 0.00508 -0.00764
F3 0.00092 0.00135 0.00297
F4 -0.00378 -0.00350 -0.00889
F5 0.00055 -0.00047 -0.00081
F6 -0.00035 0.00177 0.00381
F7 0.00183 0.00548 0.00504
F8 0.00183 -0.00288 -0.00152
F9 -0.00042 -0.00317 0.00408
F10 -0.00555 -0.00069 -0.00316
F11 -0.00084 0.00324 -0.00408
F12 -0.00063 0.00384 0.00258
F13 0.00732 -0.00008 -0.00179
F14 -0.00214 -0.00113 0.00498
F15 0.01301 0.00380 -0.05254
F16 -0.00039 -0.00041 0.00425
Ag1 0.00502 -0.00203 -0.00388
Ag2 -0.00256 -0.00370 -0.00480
Ag3 0.00141 0.00096 -0.00275
Ag4 -0.00338 0.00494 -0.00704
Ag5 -0.01353 -0.01195 0.13250
Ag6 0.00013 0.00195 -0.00411
Ag7 0.00021 0.00044 0.00587
Ag8 0.00003 -0.00213 -0.00210

Ag6 moved by 0.01500 0.00000 -0.00002
B1 0.00279 0.00981 0.00628
B2 0.00534 -0.01542 0.00399
B3 -0.00108 0.00656 -0.00210
B4 0.02732 -0.00664 0.00263
O1 -0.00400 -0.00312 -0.00245
O2 -0.00247 0.00339 0.00161
F1 -0.00491 0.00337 0.00219
F2 0.00171 0.00251 -0.00418
F3 0.00176 -0.00404 -0.00179
F4 0.00124 -0.00639 0.00133
F5 0.00073 0.00110 -0.00008
F6 -0.00005 -0.00044 0.00030
F7 0.00166 0.00174 -0.00311
F8 0.00027 -0.00164 0.00227
F9 -0.00114 0.00141 -0.01203
F10 -0.00258 -0.00154 0.00329
F11 -0.00166 -0.00090 0.00015
F12 -0.00794 0.00269 -0.00232
F13 0.00632 -0.00285 0.00172
F14 0.00209 0.00561 0.00144
F15 -0.00086 -0.00033 0.00041
F16 0.00058 0.00077 0.00651
Ag1 -0.00084 0.00108 -0.00150
Ag2 0.00215 -0.00207 0.00174
Ag3 -0.00064 -0.00060 -0.00132
Ag4 0.00049 0.00065 0.00152
Ag5 0.00198 0.00079 0.00071
Ag6 -0.02909 0.00236 -0.00579
Ag7 -0.00042 -0.00223 -0.00169
Ag8 0.00121 0.00438 0.00024

Ag6 moved by -0.01500 0.00000 0.00002
B1 -0.00062 -0.00530 -0.00408
B2 -0.00074 0.01484 -0.00487
B3 -0.00340 -0.00583 0.00307
B4 -0.02952 0.00239 -0.00495
O1 -0.00017 0.00412 -0.00138
O2 0.00655 -0.00453 0.00225
F1 0.00481 0.00392 0.00417
F2 -0.00111 0.00437 -0.00315
F3 -0.00235 -0.00296 0.00891
F4 -0.00115 -0.00095 -0.00792
F5 0.00071 -0.00005 -0.00022
F6 0.00060 0.00154 -0.00172
F7 0.00236 -0.00033 -0.00211
F8 0.00296 -0.00062 0.00557
F9 -0.00274 0.00095 0.00452
F10 -0.00147 0.00008 0.00189
F11 -0.00443 0.00151 0.00238
F12 -0.00406 0.00196 -0.00013
F13 0.00563 -0.00176 0.00071
F14 0.00461 -0.00586 -0.00383
F15 0.00028 -0.00075 0.00098
F16 -0.00211 -0.00180 -0.00622
Ag1 0.00041 0.00102 -0.00067
Ag2 -0.00175 0.00000 0.00042
Ag3 0.00068 0.00057 0.00131
Ag4 -0.00050 -0.00065 -0.00148
Ag5 0.00029 0.00297 -0.00148
Ag6 0.03202 0.00061 0.00481
Ag7 -0.00219 -0.00103 0.00271
Ag8 -0.00362 -0.00842 0.00049

Ag6 moved by -0.00663 0.01346 0.00001
B1 0.00266 0.00107 0.00168
B2 -0.01653 0.03217 -0.00806
B3 -0.00175 0.00510 -0.00257
B4 -0.01082 -0.00388 -0.00629
O1 -0.00291 -0.00099 -0.00201
O2 0.00539 -0.00653 0.00341
F1 0.00234 0.00596 0.00494
F2 0.00020 0.00312 -0.00311
F3 -0.00288 -0.00389 0.01370
F4 -0.00044 -0.00305 -0.00410
F5 0.00084 0.00002 -0.00018
F6 0.00002 0.00000 -0.00106
F7 0.00386 -0.00147 -0.00417
F8 0.00165 -0.00108 0.00388
F9 -0.00439 0.00160 0.00063
F10 -0.00234 -0.00108 0.00356
F11 -0.00385 0.00043 0.00095
F12 0.00062 0.00754 0.00179
F13 0.00662 -0.00352 0.00149
F14 0.00552 -0.00002 -0.00052
F15 0.00006 -0.00045 0.00052
F16 0.00000 -0.00012 0.00347
Ag1 0.00007 0.00063 -0.00107
Ag2 -0.00162 -0.00120 0.00048
Ag3 -0.00050 0.00108 0.00254
Ag4 0.00032 0.00031 0.00038
Ag5 0.00076 0.00256 -0.00115
Ag6 0.01561 -0.03214 -0.01201
Ag7 -0.00222 -0.00316 0.00263
Ag8 0.00369 0.00099 0.00022

Ag6 moved by 0.00663 -0.01346 -0.00001
B1 -0.00049 0.00357 0.00057
B2 0.02080 -0.03325 0.00710
B3 -0.00268 -0.00443 0.00354
B4 0.00841 -0.00062 0.00428
O1 -0.00126 0.00197 -0.00181
O2 -0.00107 0.00571 0.00043
F1 -0.00244 0.00128 0.00134
F2 0.00041 0.00373 -0.00418
F3 0.00276 -0.00373 -0.00699
F4 0.00052 -0.00433 -0.00229
F5 0.00061 0.00102 -0.00013
F6 0.00051 0.00109 -0.00037
F7 0.00031 0.00267 -0.00101
F8 0.00157 -0.00119 0.00394
F9 0.00094 0.00063 -0.00843
F10 -0.00171 -0.00037 0.00162
F11 -0.00221 0.00015 0.00157
F12 -0.01278 -0.00185 -0.00419
F13 0.00530 -0.00108 0.00095
F14 0.00066 -0.00061 -0.00206
F15 -0.00064 -0.00063 0.00090
F16 -0.00145 -0.00098 -0.00325
Ag1 -0.00052 0.00148 -0.00111
Ag2 0.00205 -0.00080 0.00169
Ag3 0.00054 -0.00114 -0.00251
Ag4 -0.00034 -0.00033 -0.00038
Ag5 0.00151 0.00116 0.00035
Ag6 -0.01295 0.03571 0.01152
Ag7 -0.00036 -0.00004 -0.00161
Ag8 -0.00601 -0.00477 0.00051

Ag6 moved by -0.00177 -0.00255 0.01468
B1 0.00488 0.01431 0.01560
B2 0.00593 0.00132 -0.01519
B3 -0.00304 -0.00878 0.01398
B4 -0.00464 -0.00070 -0.01615
O1 -0.00266 -0.00037 -0.00346
O2 0.00012 -0.00134 0.00850
F1 0.00163 0.00520 0.00771
F2 -0.00138 0.00418 -0.00333
F3 -0.00395 -0.00088 0.01062
F4 0.00474 -0.00711 0.00833
F5 0.00054 0.00173 -0.00428
F6 0.00031 0.00011 0.00043
F7 0.00092 0.00018 0.00500
F8 -0.00082 -0.00156 -0.00198
F9 -0.00401 0.00093 0.00464
F10 -0.00106 -0.00081 -0.00457
F11 -0.00129 -0.00190 -0.00334
F12 -0.00622 0.00244 0.00215
F13 0.00439 -0.00087 -0.00210
F14 0.00448 0.00047 0.00329
F15 0.00019 -0.00042 -0.00379
F16 0.00456 0.00420 0.03918
Ag1 -0.00311 -0.00159 0.00469
Ag2 0.00536 -0.00439 0.00332
Ag3 -0.00340 0.00509 0.00533
Ag4 0.00180 0.00126 0.00242
Ag5 0.00209 0.00032 0.00296
Ag6 -0.00063 -0.00773 -0.08094
Ag7 -0.00342 0.00002 0.00577
Ag8 -0.00233 -0.00331 -0.00482

Ag6 moved by 0.00177 0.00255 -0.01468
B1 -0.00280 -0.01003 -0.01355
B2 -0.00131 -0.00201 0.01422
B3 -0.00142 0.00970 -0.01309
B4 0.00246 -0.00371 0.01408
O1 -0.00149 0.00139 -0.00044
O2 0.00400 0.00032 -0.00476
F1 -0.00172 0.00203 -0.00147
F2 0.00224 0.00299 -0.00438
F3 0.00344 -0.00614 -0.00343
F4 -0.00526 -0.00036 -0.01575
F5 0.00087 -0.00064 0.00400
F6 0.00025 0.00097 -0.00175
F7 0.00313 0.00112 -0.01011
F8 0.00407 -0.00068 0.00985
F9 0.00047 0.00137 -0.01244
F10 -0.00300 -0.00066 0.00975
F11 -0.00480 0.00255 0.00589
F12 -0.00579 0.00223 -0.00457
F13 0.00759 -0.00378 0.00454
F14 0.00166 -0.00107 -0.00583
F15 -0.00076 -0.00067 0.00520
F16 -0.00538 -0.00472 -0.03535
Ag1 0.00259 0.00363 -0.00682
Ag2 -0.00481 0.00227 -0.00119
Ag3 0.00336 -0.00503 -0.00531
Ag4 -0.00179 -0.00125 -0.00247
Ag5 0.00016 0.00347 -0.00367
Ag6 0.00307 0.01048 0.07794
Ag7 0.00087 -0.00331 -0.00469
Ag8 0.00007 -0.00046 0.00558
```

### The modes' shifts

Each relaxed mode's eigenvector was applied to the two cells' dynamical matrices, which gives its frequency in each to first order and keeps the modes paired. The bulk modulus from the two cells is 1.3574/0.02400 = 56.6 GPa. For the highest mode the slope is (1155.61 − 1146.78)/1.3574 = 6.50 cm⁻¹ per GPa, and its Grüneisen parameter, the modulus times the slope over the frequency, is 56.6 × 6.50/1151.4 = 0.32. An error bar is half the difference between the slopes from squeezing and from stretching, so it holds both the noise and the curvature.

| cm⁻¹ | Symmetry | Squeezed | Stretched | Slope (cm⁻¹ per GPa) | Grüneisen parameter | Kinetic energy and motion |
| --- | --- | --- | --- | --- | --- | --- |
| 18.21 | Au | 20.39 | 16.39 | 2.95 ± 0.21 | 9.16 | Ag 90% |
| 28.15 | Au | 28.96 | 27.57 | 1.03 ± 0.16 | 2.07 | Ag 84% |
| 33.50 | Ag | 34.52 | 33.06 | 1.08 ± 0.41 | 1.82 | Ag 76%, F 22% |
| 41.33 | Au | 42.59 | 40.24 | 1.73 ± 0.10 | 2.37 | Ag 91% |
| 42.66 | Ag | 43.28 | 42.48 | 0.59 ± 0.32 | 0.78 | Ag 77%, F 22% |
| 43.61 | Ag | 44.81 | 42.69 | 1.56 ± 0.17 | 2.03 | Ag 78%, F 20% |
| 48.47 | Ag | 50.23 | 47.09 | 2.31 ± 0.25 | 2.70 | Ag 80%, F 19% |
| 48.49 | Au | 50.39 | 46.82 | 2.63 ± 0.11 | 3.07 | Ag 83%, F 15% |
| 51.89 | Au | 53.54 | 50.58 | 2.18 ± 0.22 | 2.37 | Ag 86% |
| 51.92 | Ag | 54.90 | 49.42 | 4.04 ± 0.27 | 4.40 | Ag 76%, F 22% |
| 52.56 | Au | 54.03 | 51.27 | 2.03 ± 0.10 | 2.19 | Ag 79%, F 20% |
| 55.91 | Au | 56.36 | 55.95 | 0.30 ± 0.36 | 0.30 | Ag 65%, F 23% |
| 63.09 | Au | 65.34 | 61.29 | 2.99 ± 0.28 | 2.68 | Ag 73%, F 25% |
| 64.02 | Ag | 68.40 | 60.39 | 5.90 ± 0.43 | 5.21 | Ag 69%, F 28% |
| 66.34 | Au | 68.41 | 64.90 | 2.59 ± 0.41 | 2.20 | Ag 61%, F 37% |
| 71.34 | Au | 73.54 | 69.36 | 3.08 ± 0.10 | 2.44 | Ag 85% |
| 73.45 | Ag | 74.12 | 72.87 | 0.92 ± 0.04 | 0.71 | Ag 72%, F 23% |
| 76.47 | Ag | 77.74 | 75.64 | 1.54 ± 0.30 | 1.14 | F 50%, Ag 40% |
| 79.02 | Au | 80.46 | 78.03 | 1.79 ± 0.30 | 1.28 | F 55%, Ag 32% |
| 79.93 | Ag | 82.48 | 77.92 | 3.36 ± 0.32 | 2.38 | F 56%, Ag 36% |
| 83.13 | Au | 87.08 | 79.86 | 5.31 ± 0.40 | 3.61 | Ag 58%, F 37% |
| 85.49 | Ag | 87.54 | 83.89 | 2.69 ± 0.27 | 1.78 | F 55%, Ag 38% |
| 95.73 | Au | 99.43 | 92.69 | 4.97 ± 0.39 | 2.93 | F 71%, Ag 24%; turns B₂OF₆ groups |
| 100.95 | Ag | 105.67 | 96.74 | 6.58 ± 0.24 | 3.69 | F 72%, Ag 22% |
| 110.48 | Au | 114.26 | 106.98 | 5.36 ± 0.10 | 2.75 | F 37%, Ag 37%, O 19% |
| 117.79 | Au | 121.29 | 114.58 | 4.94 ± 0.11 | 2.37 | Ag 52%, F 46% |
| 119.26 | Ag | 121.17 | 117.47 | 2.72 ± 0.03 | 1.29 | Ag 76%, F 22% |
| 123.89 | Ag | 126.22 | 122.05 | 3.07 ± 0.30 | 1.40 | F 60%, O 18%, Ag 18%; stretches Ag–F |
| 125.35 | Au | 129.02 | 122.02 | 5.16 ± 0.16 | 2.33 | F 64%, Ag 32%; stretches Ag–F |
| 129.91 | Ag | 134.10 | 126.04 | 5.94 ± 0.12 | 2.58 | F 66%, Ag 27%; stretches Ag–F |
| 133.95 | Au | 138.44 | 129.73 | 6.41 ± 0.06 | 2.71 | F 65%, Ag 30%; stretches Ag–F |
| 135.93 | Ag | 140.84 | 131.48 | 6.90 ± 0.20 | 2.87 | F 79%; stretches Ag–F |
| 138.51 | Au | 141.66 | 135.56 | 4.50 ± 0.06 | 1.84 | Ag 66%, F 31% |
| 143.14 | Au | 148.30 | 138.33 | 7.35 ± 0.11 | 2.90 | F 72%, Ag 25%; stretches Ag–F |
| 143.80 | Ag | 147.10 | 140.93 | 4.55 ± 0.23 | 1.79 | F 89%; stretches Ag–F |
| 155.71 | Au | 159.68 | 152.10 | 5.59 ± 0.16 | 2.03 | F 71%, Ag 26%; stretches Ag–F |
| 157.82 | Ag | 162.50 | 153.46 | 6.66 ± 0.11 | 2.39 | F 76%; stretches Ag–F |
| 163.73 | Ag | 166.73 | 160.78 | 4.38 ± 0.06 | 1.51 | F 77%, Ag 22%; stretches Ag–F |
| 169.21 | Ag | 172.78 | 165.66 | 5.24 ± 0.11 | 1.75 | F 75%, Ag 21%; stretches Ag–F |
| 172.70 | Au | 175.40 | 169.97 | 4.00 ± 0.10 | 1.31 | F 71%, Ag 28%; stretches Ag–F |
| 182.94 | Au | 186.80 | 179.38 | 5.47 ± 0.11 | 1.69 | F 70%, Ag 17% |
| 196.92 | Ag | 201.06 | 192.99 | 5.95 ± 0.04 | 1.71 | F 67% |
| 206.14 | Au | 209.46 | 202.83 | 4.88 ± 0.10 | 1.34 | F 83%; stretches Ag–F |
| 242.74 | Au | 247.42 | 238.13 | 6.85 ± 0.10 | 1.60 | F 89%; stretches Ag–F |
| 261.60 | Ag | 266.47 | 256.80 | 7.12 ± 0.11 | 1.54 | F 91%; stretches Ag–F |
| 267.42 | Au | 272.72 | 262.13 | 7.80 ± 0.16 | 1.65 | F 84%; stretches Ag–F |
| 273.61 | Ag | 277.90 | 269.36 | 6.29 ± 0.11 | 1.30 | F 94%; stretches Ag–F |
| 286.07 | Ag | 290.73 | 281.42 | 6.86 ± 0.14 | 1.36 | F 91%; stretches Ag–F |
| 298.96 | Ag | 303.49 | 294.53 | 6.60 ± 0.08 | 1.25 | F 94%; stretches Ag–F |
| 304.38 | Au | 306.62 | 302.32 | 3.16 ± 0.08 | 0.59 | F 96%; bends B₂OF₆ groups |
| 306.28 | Ag | 309.02 | 303.69 | 3.93 ± 0.02 | 0.73 | F 97%; bends B₂OF₆ groups |
| 310.22 | Au | 313.28 | 307.31 | 4.39 ± 0.02 | 0.80 | F 96%; bends B₂OF₆ groups |
| 312.79 | Ag | 316.14 | 309.61 | 4.81 ± 0.04 | 0.87 | F 95%; bends B₂OF₆ groups |
| 320.46 | Au | 325.96 | 315.03 | 8.06 ± 0.12 | 1.42 | F 88%; stretches Ag–F |
| 330.09 | Au | 333.91 | 326.36 | 5.56 ± 0.05 | 0.95 | F 93%; bends B₂OF₆ groups |
| 332.16 | Ag | 335.08 | 329.35 | 4.23 ± 0.02 | 0.72 | F 96%; bends B₂OF₆ groups |
| 354.27 | Au | 359.48 | 349.09 | 7.66 ± 0.14 | 1.22 | F 87%; stretches Ag–F |
| 388.81 | Au | 389.84 | 387.83 | 1.48 ± 0.02 | 0.22 | F 80%, O 19%; bends B₂OF₆ groups |
| 390.43 | Ag | 391.15 | 389.76 | 1.02 ± 0.02 | 0.15 | F 80%, O 19%; bends B₂OF₆ groups |
| 444.68 | Au | 445.52 | 443.80 | 1.26 ± 0.05 | 0.16 | F 84%; bends B₂OF₆ groups |
| 446.32 | Ag | 447.64 | 444.98 | 1.96 ± 0.06 | 0.25 | F 85%; bends B₂OF₆ groups |
| 469.93 | Au | 470.69 | 469.12 | 1.16 ± 0.06 | 0.14 | F 89%; bends B₂OF₆ groups |
| 475.39 | Ag | 476.68 | 474.11 | 1.89 ± 0.04 | 0.22 | F 89%; bends B₂OF₆ groups |
| 490.97 | Ag | 492.61 | 489.32 | 2.43 ± 0.07 | 0.28 | F 90%; bends B₂OF₆ groups |
| 493.76 | Au | 495.47 | 492.04 | 2.53 ± 0.06 | 0.29 | F 90%; bends B₂OF₆ groups |
| 551.10 | Au | 552.06 | 550.07 | 1.47 ± 0.09 | 0.15 | F 61%, O 34%; bends B₂OF₆ groups |
| 553.42 | Ag | 554.39 | 552.38 | 1.48 ± 0.09 | 0.15 | F 61%, O 36%; bends B₂OF₆ groups |
| 563.15 | Ag | 563.35 | 562.81 | 0.40 ± 0.12 | 0.04 | F 67%, B 17%, O 16%; bends B₂OF₆ groups |
| 564.17 | Au | 564.44 | 563.78 | 0.48 ± 0.11 | 0.05 | F 67%, B 17%, O 16%; bends B₂OF₆ groups |
| 615.23 | Ag | 616.48 | 613.74 | 2.02 ± 0.22 | 0.19 | F 67%, O 26%; bends B₂OF₆ groups |
| 616.25 | Au | 617.69 | 614.58 | 2.30 ± 0.23 | 0.21 | F 68%, O 25%; bends B₂OF₆ groups |
| 738.30 | Au | 740.55 | 735.71 | 3.56 ± 0.33 | 0.27 | F 63%, O 35%; stretches B–O symmetrically |
| 739.71 | Ag | 742.01 | 737.07 | 3.64 ± 0.33 | 0.28 | F 63%, O 35%; stretches B–O symmetrically |
| 797.16 | Ag | 798.91 | 794.94 | 2.92 ± 0.41 | 0.21 | F 59%, B 24%, O 16%; stretches B–F symmetrically |
| 798.41 | Au | 800.08 | 796.27 | 2.81 ± 0.41 | 0.20 | F 59%, B 25%, O 16%; stretches B–F symmetrically |
| 934.94 | Ag | 935.93 | 933.39 | 1.87 ± 0.46 | 0.11 | B 80%, F 20%; stretches B–F out of phase |
| 938.51 | Au | 939.45 | 937.07 | 1.76 ± 0.40 | 0.11 | B 79%, F 20%; stretches B–F out of phase |
| 945.06 | Au | 947.62 | 942.07 | 4.09 ± 0.41 | 0.24 | B 81%, F 18%; stretches B–F out of phase |
| 956.00 | Ag | 958.70 | 952.89 | 4.28 ± 0.39 | 0.25 | B 80%, F 19%; stretches B–F out of phase |
| 986.26 | Au | 989.80 | 982.04 | 5.72 ± 0.63 | 0.33 | B 80%, F 18%; stretches B–F out of phase |
| 988.30 | Ag | 992.59 | 983.30 | 6.84 ± 0.67 | 0.39 | B 81%, F 18%; stretches B–F out of phase |
| 1041.33 | Au | 1042.81 | 1039.10 | 2.73 ± 0.62 | 0.15 | B 80%, F 15%; stretches B–F out of phase |
| 1065.97 | Ag | 1067.36 | 1063.93 | 2.53 ± 0.53 | 0.13 | B 81%, F 15%; stretches B–F out of phase |
| 1122.74 | Au | 1125.34 | 1119.84 | 4.05 ± 0.31 | 0.20 | B 68%, O 27%; stretches B–O |
| 1126.07 | Ag | 1128.48 | 1123.35 | 3.78 ± 0.32 | 0.19 | B 62%, O 35%; stretches B–O |
| 1148.10 | Au | 1152.44 | 1143.31 | 6.73 ± 0.48 | 0.33 | B 65%, O 31%; stretches B–O |
| 1151.41 | Ag | 1155.61 | 1146.78 | 6.50 ± 0.46 | 0.32 | B 71%, O 25% |

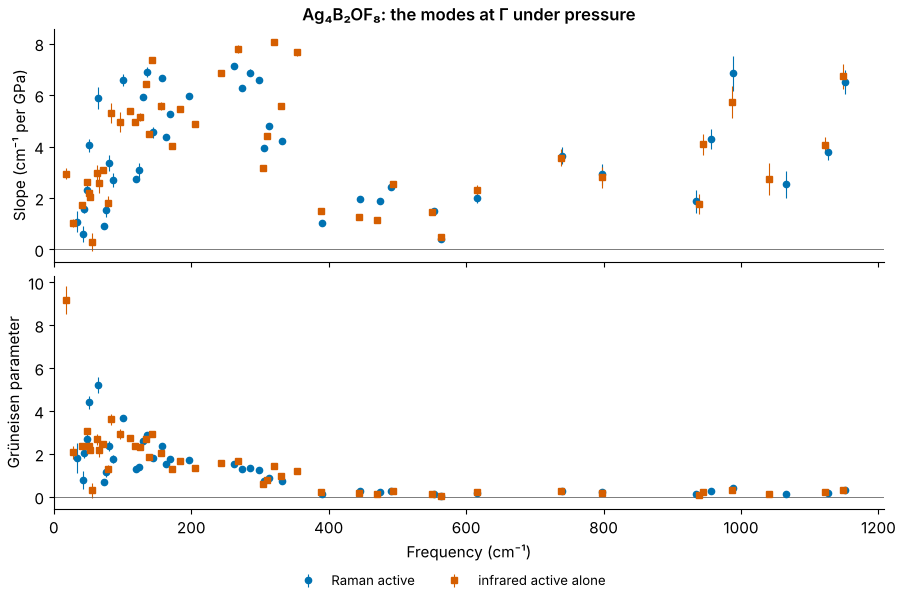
The slope with pressure (top) and the Grüneisen parameter (bottom) of each mode at Γ of polymorph S38 of Ag4B2OF8. An error bar is half the difference between the slopes from squeezing and from stretching.

The error bars are numerical, and rounded up. They leave out the functional's own error, which is usually the larger, and all effects of temperature.


```
Our DFT code, r²SCAN+rVV10, the forces in the squeezed cell: 30 atoms (P-1 at rest), 5×5×3 k-points, 500 eV, 4 s (median of 91 runs) on one NVIDIA H100 GPU
Our DFT code, r²SCAN+rVV10, the forces in the stretched cell: 30 atoms (P-1 at rest), 5×5×3 k-points, 500 eV, 4 s (median of 91 runs) on one NVIDIA H100 GPU
```

## Optical properties of Ag4B2OF8 in polymorph S38

It is one ordered structure, in space group P1.

#### Set-up

The cell has 30 atoms, and these vectors in Å, which fix the axes x, y and z and all fractional coordinates: a₁ = (6.6767, -0.1290, 0.0025); a₂ = (-2.8177, 6.0459, -0.0905); a₃ = (-0.9931, -1.5295, 9.2028). The ground state is that of r²SCAN+rVV10 in VASP, at 600 eV on a 3×3×2 mesh, with 288 valence electrons.

```
       N       E                     dE             d eps       ncg     rms          rms(c)
DAV:   1    -0.297037972304E+03   -0.29704E+03   -0.77391E+00  4824   0.173E+01    0.276E+00
DAV:   2    -0.296941062245E+03    0.96910E-01   -0.54885E-01  5112   0.743E+00    0.143E+00
DAV:   3    -0.296932365719E+03    0.86965E-02   -0.11370E-01  5040   0.204E+00    0.705E-01
DAV:   4    -0.296930810306E+03    0.15554E-02   -0.13671E-02  5104   0.970E-01    0.238E-01
DAV:   5    -0.296930137635E+03    0.67267E-03   -0.34581E-03  5944   0.452E-01    0.629E-02
DAV:   6    -0.296930223732E+03   -0.86097E-04   -0.94832E-04  4760   0.233E-01    0.414E-02
DAV:   7    -0.296930194942E+03    0.28790E-04   -0.13069E-04  4344   0.143E-01    0.186E-02
DAV:   8    -0.296930207279E+03   -0.12338E-04   -0.11685E-04  4168   0.670E-02    0.123E-02
DAV:   9    -0.296930209638E+03   -0.23588E-05   -0.20151E-05  2664   0.450E-02
   1 F= -.29693021E+03 E0= -.29693021E+03  d E =-.317101E-19
```

Its density was then held while many empty bands were found on other meshes. ε₂ is the sum of the squared dipoles of all the vertical transitions at each energy, broadened by Gaussians of 0.1 eV, since tetrahedra need too much memory in so large a cell. This treats electrons and holes as independent, so it has no excitons, no local fields and no transitions that need a phonon. These are the optical run's main settings.

```
ENCUT = 600
NBANDS = 259
ISMEAR = 0
SIGMA = 0.1
METAGGA = R2SCAN
LUSE_VDW = True
BPARAM = 11.95
CPARAM = 0.0093
ICHARG = 11
LOPTICS = True
OMEGAMAX = 120
NEDOS = 12001
CSHIFT = 1e-06
```

#### Convergence

Both meshes are moved off Γ by half a step, along each axis that has more than one point. A point that lies right on a light band's edge gives that edge too much weight, and here the edge is at Γ.

On the 4×4×2 mesh VASP's real part begins with the static tensor:

```
  frequency dependent      REAL DIELECTRIC FUNCTION (independent particle, no local field effects) density-density
     E(ev)        X           Y           Z
    0.000000    2.759232    2.806566    2.621236
```

On the 5×5×3 mesh VASP's real part begins with the static tensor:

```
  frequency dependent      REAL DIELECTRIC FUNCTION (independent particle, no local field effects) density-density
     E(ev)        X           Y           Z
    0.000000    2.777594    2.825668    2.640634
```

| Mesh | Distinct points | Bands | Complete to (eV) | Least direct gap (eV) | ε₁(0) along x | Along y | Along z | Mean |
| --- | --- | --- | --- | --- | --- | --- | --- | --- |
| 4×4×2 | 16 | 264 | 27.41 | 1.736 | 2.759 | 2.806 | 2.621 | 2.729 |
| 5×5×3 | 38 | 272 | 28.27 | 1.584 | 2.777 | 2.825 | 2.641 | 2.748 |

A run is complete up to its top band's lowest level, measured from the valence top. VASP rounds the number of bands up to suit its processors, so two meshes can have unlike numbers. The finer mesh is the one used from here on. As a check, the static limit was also summed directly from the dipoles at the mesh's points, as ε = 1 + (8π e²/V) Σ w r²/ΔE, where r² is the squared dipole as a mean over x, y and z, with e² = 14.400 eV Å, V = 367.23 Å³ and w each point's weight with its spins. That gives 2.748, against 2.748 from VASP. Up to 25 eV, where both runs are complete, this sum is 2.612 on the coarser mesh and 2.611 on the finer. The table shows how this sum and the oscillator strengths build up with the transitions' energy.

| Up to (eV) | ε₁(0) so far | Electrons' worth of strength |
| --- | --- | --- |
| 2 | 1.003 | 0.00 |
| 3 | 1.041 | 0.07 |
| 4 | 1.116 | 0.32 |
| 5 | 1.200 | 0.78 |
| 6 | 1.308 | 1.66 |
| 7 | 1.415 | 2.85 |
| 8 | 1.537 | 4.70 |
| 9 | 1.669 | 7.25 |
| 10 | 1.793 | 10.23 |
| 12 | 1.984 | 16.35 |
| 14 | 2.116 | 22.27 |
| 16 | 2.227 | 28.90 |
| 18 | 2.332 | 37.03 |
| 20 | 2.430 | 46.35 |
| 22 | 2.513 | 56.17 |
| 24 | 2.583 | 65.98 |
| 26 | 2.637 | 74.88 |
| 28 | 2.682 | 83.66 |
| 30 | 2.717 | 91.42 |
| all | 2.748 | 104.79 |

A complete set of bands would give about the cell's 288 electrons, so 183 are missing, all in transitions above 28.27 eV. One electron's strength at the energy ΔE adds (4π e² ħ²/mV)/ΔE² = 3.75 eV²/ΔE² to the static permittivity. So the permittivity here is too low, by at most 183 × 3.75/28.27² = 0.86, and by less as far as those transitions lie higher.

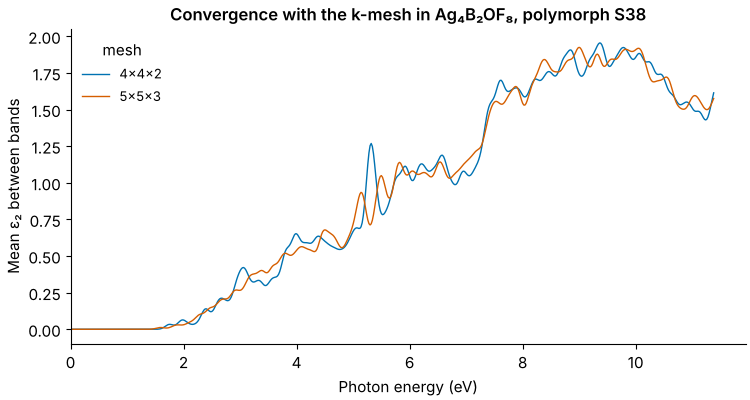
The mean ε₂ of transitions between bands on each k-mesh, as calculated, with no shift and no further smoothing.

#### The gap

The band edges were sought on the finer mesh and in a further run at the held density, at Γ and at the band edges' own points. These are VASP's levels in eV round the gap, where the edges and the least direct gap lie.

```
 k-point     2 :       0.0000    0.0000    0.5000
  band No.  band energies     occupation
    143       2.1142      2.00000
    144       2.3815      2.00000
    145       4.1570      0.00000
    146       5.2083      0.00000
 k-point     3 :       0.0000    0.0000    0.0000
  band No.  band energies     occupation
    143       2.0725      2.00000
    144       2.3794      2.00000
    145       3.7607      0.00000
    146       6.1789      0.00000
```

So r²SCAN+rVV10 has the valence top at (0, 0, 0.5) and the conduction bottom at Γ, and its gap is 3.7607 − 2.3815 = 1.379 eV. The least direct gap is 1.381 eV, at Γ.

A semilocal functional tends to make gaps too narrow, so the levels were calculated again in the hybrid HSE06. A gap needs fewer k-points than a spectrum does. It was run at 500 eV on a 3×3×2 mesh, with the band edges' own points added at no weight where the mesh lacks them. r²SCAN was run first with the same settings and no rVV10, to give the starting orbitals and a gap to compare with.

```
 k-point     6 :       0.0000    0.0000    0.5000
  band No.  band energies     occupation
    143       2.1266      2.00000
    144       2.3963      2.00000
    145       4.2196      0.00000
    146       5.2688      0.00000
 k-point     1 :       0.0000    0.0000    0.0000
  band No.  band energies     occupation
    143       2.0862      2.00000
    144       2.3940      2.00000
    145       3.8269      0.00000
    146       6.2339      0.00000
```

Its gap is 3.8269 − 2.3963 = 1.431 eV, and its least direct gap among these few points 1.433 eV. The hybrid then took these settings and cycles.

```
ENCUT = 500
NBANDS = 152
GGA = PE
LHFCALC = True
HFSCREEN = 0.20787
PRECFOCK = Fast
```

```
       N       E                     dE             d eps       ncg     rms          rms(c)
DAV:   1    -0.146604386724E+03   -0.14660E+03   -0.23637E+00  4112   0.982E+00    0.106E+00
DAV:   2    -0.146631721450E+03   -0.27335E-01   -0.20951E-01  5008   0.311E+00    0.882E-01
DAV:   3    -0.146622398810E+03    0.93226E-02   -0.25328E-02  4512   0.114E+00    0.571E-01
DAV:   4    -0.146619031026E+03    0.33678E-02   -0.78338E-03  3872   0.630E-01    0.384E-01
DAV:   5    -0.146617932103E+03    0.10989E-02   -0.18336E-03  2024   0.275E-01    0.280E-01
DAV:   6    -0.146617464445E+03    0.46766E-03   -0.10548E-03  1840   0.198E-01    0.206E-01
DAV:   7    -0.146617290305E+03    0.17414E-03   -0.75031E-04  1760   0.193E-01
   1 F= -.14661729E+03 E0= -.14661729E+03  d E =-.167744E-53
```

These are its levels at every point that was run.

```
 k-point     1 :       0.0000    0.0000    0.0000
  band No.  band energies     occupation
    143       1.1014      2.00000
    144       1.4544      2.00000
    145       4.2679      0.00000
    146       6.7066      0.00000
 k-point     2 :       0.3333    0.0000    0.0000
  band No.  band energies     occupation
    143       1.1729      2.00000
    144       1.2012      2.00000
    145       5.0385      0.00000
    146       6.7620      0.00000
 k-point     3 :       0.0000    0.3333    0.0000
  band No.  band energies     occupation
    143       1.1594      2.00000
    144       1.3203      2.00000
    145       4.9993      0.00000
    146       6.7188      0.00000
 k-point     4 :       0.3333    0.3333    0.0000
  band No.  band energies     occupation
    143       1.0789      2.00000
    144       1.1410      2.00000
    145       6.0204      0.00000
    146       6.4570      0.00000
 k-point     5 :      -0.3333    0.3333    0.0000
  band No.  band energies     occupation
    143       1.1135      2.00000
    144       1.1840      2.00000
    145       5.2211      0.00000
    146       6.8140      0.00000
 k-point     6 :       0.0000    0.0000    0.5000
  band No.  band energies     occupation
    143       1.1354      2.00000
    144       1.4582      2.00000
    145       4.6656      0.00000
    146       5.6965      0.00000
 k-point     7 :       0.3333    0.0000    0.5000
  band No.  band energies     occupation
    143       1.1674      2.00000
    144       1.1935      2.00000
    145       5.2820      0.00000
    146       6.2050      0.00000
 k-point     8 :       0.0000    0.3333    0.5000
  band No.  band energies     occupation
    143       1.1709      2.00000
    144       1.3214      2.00000
    145       5.2426      0.00000
    146       6.2463      0.00000
 k-point     9 :       0.3333    0.3333    0.5000
  band No.  band energies     occupation
    143       1.0851      2.00000
    144       1.1339      2.00000
    145       6.1231      0.00000
    146       6.5806      0.00000
 k-point    10 :      -0.3333    0.3333    0.5000
  band No.  band energies     occupation
    143       1.1182      2.00000
    144       1.1415      2.00000
    145       5.5229      0.00000
    146       6.2724      0.00000
```

The valence top lies at (0, 0, 0.5) and the conduction bottom at Γ, so the gap is 4.2679 − 1.4582 = 2.810 eV. Among these points the least direct gap is 2.813 eV, at Γ. At the same settings the hybrid thus changes the gap by +1.379 eV. Those settings, with no rVV10, a lower cutoff and fewer points, take the gap from r²SCAN+rVV10's 1.379 to 1.431 eV, which no error bar here covers. Against the gap of the spectrum's own bands, HSE06's lies 2.8097 − 1.3792 = 1.4305 eV higher. Moving all their empty levels up by that puts their least direct gap at 1.381 + 1.430 = 2.81 eV.

For an error bar both were run again on a 2×2×2 mesh. First r²SCAN, then HSE06:

```
 k-point     5 :       0.0000    0.0000    0.5000
  band No.  band energies     occupation
    143       2.1258      2.00000
    144       2.3973      2.00000
    145       4.2201      0.00000
    146       5.2684      0.00000
 k-point     1 :       0.0000    0.0000    0.0000
  band No.  band energies     occupation
    143       2.0855      2.00000
    144       2.3950      2.00000
    145       3.8271      0.00000
    146       6.2337      0.00000
```

```
 k-point     5 :       0.0000    0.0000    0.5000
  band No.  band energies     occupation
    143       1.1348      2.00000
    144       1.4578      2.00000
    145       4.6662      0.00000
    146       5.6966      0.00000
 k-point     1 :       0.0000    0.0000    0.0000
  band No.  band energies     occupation
    143       1.1009      2.00000
    144       1.4539      2.00000
    145       4.2684      0.00000
    146       6.7066      0.00000
```

Here the gaps are 3.8271 − 2.3973 = 1.430 eV and 4.2684 − 1.4578 = 2.811 eV, so the hybrid's change is +1.381 eV. HSE06's gaps on the two meshes differ by |2.8097 − 2.8106| = 0.0009 eV.

Heavy atoms' orbitals make up part of the band edges, so r²SCAN was also run with spinors and spin–orbit coupling, self-consistently on a 2×2×2 mesh with the band edges' own points added. Without the coupling it gave edges that are already printed above. These are the edges with it, where each level holds one electron.

```
 k-point     5 :       0.0000    0.0000    0.5000
  band No.  band energies     occupation
    285       2.1531      1.00000
    286       2.1531      1.00000
    287       2.4440      1.00000
    288       2.4440      1.00000
    289       4.2192      0.00000
    290       4.2192      0.00000
    291       5.2693      0.00000
    292       5.2693      0.00000
 k-point     1 :       0.0000    0.0000    0.0000
  band No.  band energies     occupation
    285       2.1171      1.00000
    286       2.1171      1.00000
    287       2.4412      1.00000
    288       2.4412      1.00000
    289       3.8273      0.00000
    290       3.8273      0.00000
    291       6.2333      0.00000
    292       6.2333      0.00000
```

The gap goes from 3.8271 − 2.3973 = 1.430 eV to 3.8273 − 2.4440 = 1.383 eV, a change of -0.046 eV. Added to HSE06's gap, that gives 2.76 eV. The spectrum below leaves the coupling out.

#### Which transitions are allowed

A transition's oscillator strength along an axis is f = ΔE |r|² / (ħ²/2m), with r the dipole between its two states, read from VASP's file WAVEDER. It is added up over degenerate levels, for one spin. ħ²/2m is 3.810 eV Å². Here and below, physical constants are CODATA's. V1 is the highest filled band and C1 the lowest empty one. Here a transition counts as allowed if f reaches 0.05 along some axis, as forbidden if it stays under 0.001, and as weak in between. These are the lowest at the points of the further run, among those from at most the 11 highest filled bands to at most the 7 lowest empty ones, with r²SCAN+rVV10's own energies.

At (-0.1, 0.1, 0.167):

| ΔE (eV) | From | To | r² along x, y, z (Å²) | f along x | f along y | f along z | Kind |
| --- | --- | --- | --- | --- | --- | --- | --- |
| 1.584 | V1 (Ag d 74% and F p 25%) | C1 (Ag s 46%, F s 20%, Ag d 17% and F p 11%) | 0.0121, 0.0191, 0.0000 | 0.0050 | 0.0080 | 0.0000 | weak |
| 1.843 | V2 (Ag d 76% and F p 20%) | C1 (Ag s 46%, F s 20%, Ag d 17% and F p 11%) | 0.0503, 0.0113, 0.0004 | 0.0244 | 0.0055 | 0.0002 | weak |
| 1.912 | V3 (Ag d 77% and F p 16%) | C1 (Ag s 46%, F s 20%, Ag d 17% and F p 11%) | 0.0058, 0.0131, 0.0001 | 0.0029 | 0.0066 | 0.0000 | weak |
| 2.104 | V4 (Ag d 80% and F p 15%) | C1 (Ag s 46%, F s 20%, Ag d 17% and F p 11%) | 0.0017, 0.0204, 0.0014 | 0.0010 | 0.0113 | 0.0008 | weak |
| 2.243 | V5 (Ag d 80% and F p 19%) | C1 (Ag s 46%, F s 20%, Ag d 17% and F p 11%) | 0.0502, 0.0027, 0.0381 | 0.0296 | 0.0016 | 0.0225 | weak |
| 2.297 | V6 (Ag d 83% and F p 16%) | C1 (Ag s 46%, F s 20%, Ag d 17% and F p 11%) | 0.0135, 0.0003, 0.0019 | 0.0081 | 0.0002 | 0.0011 | weak |
| 2.334 | V7 (Ag d 81% and F p 18%) | C1 (Ag s 46%, F s 20%, Ag d 17% and F p 11%) | 0.0087, 0.0063, 0.0000 | 0.0053 | 0.0038 | 0.0000 | weak |
| 2.438 | V8 (Ag d 81% and F p 18%) | C1 (Ag s 46%, F s 20%, Ag d 17% and F p 11%) | 0.0084, 0.0206, 0.0001 | 0.0054 | 0.0132 | 0.0001 | weak |
| 2.466 | V9 (Ag d 84% and F p 14%) | C1 (Ag s 46%, F s 20%, Ag d 17% and F p 11%) | 0.0042, 0.0058, 0.0031 | 0.0027 | 0.0038 | 0.0020 | weak |
| 2.603 | V10 (Ag d 87%) | C1 (Ag s 46%, F s 20%, Ag d 17% and F p 11%) | 0.0203, 0.0092, 0.0096 | 0.0138 | 0.0063 | 0.0066 | weak |
| 2.686 | V11 (Ag d 89%) | C1 (Ag s 46%, F s 20%, Ag d 17% and F p 11%) | 0.0073, 0.0009, 0.0017 | 0.0051 | 0.0006 | 0.0012 | weak |
| 3.526 | V1 (Ag d 74% and F p 25%) | C2 (Ag s 36%, F p 31% and Ag d 13%) | 0.0009, 0.0015, 0.0001 | 0.0009 | 0.0014 | 0.0001 | weak |

At (0, 0, 0.5):

| ΔE (eV) | From | To | r² along x, y, z (Å²) | f along x | f along y | f along z | Kind |
| --- | --- | --- | --- | --- | --- | --- | --- |
| 1.776 | V1 (Ag d 73% and F p 25%) | C1 (Ag s 45%, F p 19%, F s 17% and Ag d 14%) | 0.0000, 0.0002, 0.0000 | 0.0000 | 0.0001 | 0.0000 | forbidden |
| 2.043 | V2 (Ag d 75% and F p 20%) | C1 (Ag s 45%, F p 19%, F s 17% and Ag d 14%) | 0.0000, 0.0000, 0.0000 | 0.0000 | 0.0000 | 0.0000 | forbidden |
| 2.229 | V3 (Ag d 79% and F p 15%) | C1 (Ag s 45%, F p 19%, F s 17% and Ag d 14%) | 0.0002, 0.0190, 0.0003 | 0.0001 | 0.0111 | 0.0002 | weak |
| 2.409 | V4 (Ag d 80% and F p 16%) | C1 (Ag s 45%, F p 19%, F s 17% and Ag d 14%) | 0.0000, 0.0050, 0.0024 | 0.0000 | 0.0031 | 0.0015 | weak |
| 2.415 | V5 (Ag d 81% and F p 16%) | C1 (Ag s 45%, F p 19%, F s 17% and Ag d 14%) | 0.0000, 0.0111, 0.0072 | 0.0000 | 0.0071 | 0.0046 | weak |
| 2.521 | V6 (Ag d 84% and F p 16%) | C1 (Ag s 45%, F p 19%, F s 17% and Ag d 14%) | 0.0000, 0.0002, 0.0000 | 0.0000 | 0.0001 | 0.0000 | forbidden |
| 2.571 | V7 (Ag d 82% and F p 18%) | C1 (Ag s 45%, F p 19%, F s 17% and Ag d 14%) | 0.0000, 0.0000, 0.0000 | 0.0000 | 0.0000 | 0.0000 | forbidden |
| 2.643 | V8 (Ag d 80% and F p 18%) | C1 (Ag s 45%, F p 19%, F s 17% and Ag d 14%) | 0.0074, 0.0267, 0.0017 | 0.0051 | 0.0185 | 0.0012 | weak |
| 2.651 | V9 (Ag d 82% and F p 17%) | C1 (Ag s 45%, F p 19%, F s 17% and Ag d 14%) | 0.0004, 0.0009, 0.0000 | 0.0003 | 0.0006 | 0.0000 | forbidden |
| 2.812 | V10 (Ag d 87% and F p 11%) | C1 (Ag s 45%, F p 19%, F s 17% and Ag d 14%) | 0.0133, 0.0232, 0.0142 | 0.0098 | 0.0171 | 0.0105 | weak |
| 2.827 | V1 (Ag d 73% and F p 25%) | C2 (Ag s 35%, F p 24%, Ag d 16% and F s 13%) | 0.0000, 0.0013, 0.0016 | 0.0000 | 0.0009 | 0.0012 | weak |
| 2.924 | V11 (Ag d 90%) | C1 (Ag s 45%, F p 19%, F s 17% and Ag d 14%) | 0.0000, 0.0000, 0.0000 | 0.0000 | 0.0000 | 0.0000 | forbidden |

At Γ:

| ΔE (eV) | From | To | r² along x, y, z (Å²) | f along x | f along y | f along z | Kind |
| --- | --- | --- | --- | --- | --- | --- | --- |
| 1.381 | V1 (Ag d 73% and F p 25%) | C1 (Ag s 48%, F s 21% and Ag d 18%) | 0.0000, 0.0002, 0.0000 | 0.0000 | 0.0001 | 0.0000 | forbidden |
| 1.688 | V2 (Ag d 76% and F p 20%) | C1 (Ag s 48%, F s 21% and Ag d 18%) | 0.0000, 0.0001, 0.0000 | 0.0000 | 0.0001 | 0.0000 | forbidden |
| 1.759 | V3 (Ag d 78% and F p 16%) | C1 (Ag s 48%, F s 21% and Ag d 18%) | 0.0022, 0.0206, 0.0009 | 0.0010 | 0.0095 | 0.0004 | weak |
| 2.007 | V4 (Ag d 81% and F p 17%) | C1 (Ag s 48%, F s 21% and Ag d 18%) | 0.0001, 0.0025, 0.0198 | 0.0001 | 0.0013 | 0.0104 | weak |
| 2.014 | V5 (Ag d 80% and F p 16%) | C1 (Ag s 48%, F s 21% and Ag d 18%) | 0.0000, 0.0001, 0.0014 | 0.0000 | 0.0000 | 0.0008 | forbidden |
| 2.111 | V6 (Ag d 83% and F p 16%) | C1 (Ag s 48%, F s 21% and Ag d 18%) | 0.0000, 0.0002, 0.0000 | 0.0000 | 0.0001 | 0.0000 | forbidden |
| 2.152 | V7 (Ag d 82% and F p 17%) | C1 (Ag s 48%, F s 21% and Ag d 18%) | 0.0000, 0.0000, 0.0000 | 0.0000 | 0.0000 | 0.0000 | forbidden |
| 2.265 | V8 (Ag d 82% and F p 17%) | C1 (Ag s 48%, F s 21% and Ag d 18%) | 0.0021, 0.0067, 0.0001 | 0.0012 | 0.0040 | 0.0001 | weak |
| 2.268 | V9 (Ag d 81% and F p 18%) | C1 (Ag s 48%, F s 21% and Ag d 18%) | 0.0109, 0.0302, 0.0000 | 0.0065 | 0.0180 | 0.0000 | weak |
| 2.447 | V10 (Ag d 86%) | C1 (Ag s 48%, F s 21% and Ag d 18%) | 0.0137, 0.0043, 0.0130 | 0.0088 | 0.0027 | 0.0084 | weak |
| 2.532 | V11 (Ag d 88%) | C1 (Ag s 48%, F s 21% and Ag d 18%) | 0.0000, 0.0000, 0.0000 | 0.0000 | 0.0000 | 0.0000 | forbidden |
| 3.799 | V1 (Ag d 73% and F p 25%) | C2 (Ag s 38%, F p 32% and Ag d 12%) | 0.0007, 0.0005, 0.0011 | 0.0007 | 0.0005 | 0.0011 | weak |

The lowest transition, at Γ, goes from Ag d 73% and F p 25% to Ag s 48%, F s 21% and Ag d 18%. It is forbidden. The lowest allowed one at the points listed lies 2.321 eV higher, at (0, 0, 0.5).

#### The spectrum

These are rows of VASP's imaginary part, every 0.1 eV and then every 0.5, on the 5×5×3 mesh, from just under the gap, before any shift.

```
  frequency dependent IMAGINARY DIELECTRIC FUNCTION (independent particle, no local field effects) density-density
     E(ev)      X         Y         Z
    1.100000    0.000000    0.000000    0.000000
    1.200000    0.000000    0.000000    0.000000
    1.300000    0.000003    0.000006    0.000000
    1.400000    0.000360    0.000644    0.000005
    1.500000    0.005341    0.010224    0.000084
    1.600000    0.010871    0.025641    0.000261
    1.700000    0.007369    0.018942    0.000917
    1.800000    0.031581    0.027876    0.002869
    1.900000    0.043282    0.043347    0.004191
    2.000000    0.023719    0.060536    0.006540
    2.100000    0.033246    0.089821    0.016633
    2.200000    0.101845    0.078041    0.041450
    2.300000    0.158400    0.099459    0.054907
    2.400000    0.154681    0.157393    0.053691
    2.500000    0.179135    0.209204    0.068980
    2.600000    0.271464    0.159197    0.096684
    2.700000    0.316302    0.196869    0.105536
    2.800000    0.296036    0.249767    0.108230
    2.900000    0.391080    0.250334    0.154965
    3.000000    0.321072    0.302882    0.171674
    3.100000    0.350928    0.402683    0.185520
    3.200000    0.382496    0.507736    0.219969
    3.300000    0.396863    0.549474    0.215875
    3.400000    0.483852    0.524547    0.205134
    3.500000    0.471357    0.489976    0.209587
    3.600000    0.530116    0.537635    0.252774
    3.700000    0.554001    0.611396    0.268101
    3.800000    0.515623    0.770246    0.265921
    3.900000    0.403980    0.791783    0.303022
    4.000000    0.449655    0.869738    0.304105
    4.100000    0.444823    0.945650    0.302878
    4.200000    0.424173    0.873216    0.326840
    4.300000    0.422027    0.795022    0.375722
    4.400000    0.542750    0.867811    0.377614
    4.500000    0.645748    1.000363    0.398870
    4.600000    0.570844    1.007149    0.389683
    4.700000    0.529724    0.904215    0.383025
    4.800000    0.506092    0.772683    0.388603
    4.900000    0.530415    0.884067    0.432608
    5.000000    0.576295    1.000800    0.569480
    5.100000    0.739111    1.098759    0.852951
    5.200000    0.847953    1.057535    0.722208
    5.300000    0.741300    0.860523    0.524611
    5.400000    0.931363    1.046799    0.661169
    5.500000    1.053729    1.235445    0.859050
    5.600000    0.945223    1.112419    0.744761
    5.700000    0.880134    1.181503    0.804009
    5.800000    1.014263    1.313762    1.046629
    5.900000    1.181437    1.123474    0.919678
    6.000000    1.361577    0.948003    0.880253
    6.100000    1.395369    0.892866    0.920149
    6.200000    1.319950    0.911361    0.958182
    6.300000    1.249438    0.906369    1.019613
    6.400000    1.224851    0.876074    1.051144
    6.500000    1.282581    0.980128    1.129380
    6.600000    1.208602    0.969043    1.140375
    6.700000    1.192711    0.872294    1.015156
    6.800000    1.261994    0.880533    1.038441
    6.900000    1.323710    0.955224    1.022397
    7.000000    1.349490    1.075542    1.009948
    7.100000    1.311072    1.209547    1.037649
    7.200000    1.267864    1.245533    1.155102
    7.300000    1.279226    1.274874    1.298757
    7.400000    1.331739    1.488915    1.540563
    7.500000    1.323316    1.648166    1.683516
    7.600000    1.406841    1.525366    1.676801
    7.700000    1.530731    1.532030    1.639666
    7.800000    1.618558    1.551337    1.723475
    7.900000    1.720641    1.464742    1.766168
    8.000000    1.737507    1.335786    1.558974
    8.100000    1.781913    1.478768    1.506284
    8.200000    1.823122    1.650903    1.613246
    8.300000    1.901716    1.900451    1.577760
    8.400000    2.018930    2.012115    1.485161
    8.500000    1.907885    1.932582    1.483081
    8.600000    1.804220    1.809147    1.658625
    8.700000    1.827764    1.690627    1.821417
    8.800000    1.909605    1.753946    1.843190
    8.900000    2.000177    1.761136    1.827579
    9.000000    2.019465    1.839500    1.887865
    9.100000    1.749459    1.807541    2.002807
    9.200000    1.698425    1.745636    1.953519
    9.300000    1.829350    1.770882    2.022018
    9.400000    1.760246    1.637538    2.033534
    9.500000    1.732203    1.574907    2.130100
    9.600000    1.820500    1.551883    2.161499
    9.700000    1.862503    1.600361    2.133406
    9.800000    1.946815    1.626496    2.137050
    9.900000    1.947022    1.643540    2.084904
   10.000000    1.933360    1.775947    2.043889
   10.100000    1.968861    1.807003    1.934019
   10.200000    1.837969    1.671420    1.819682
   10.300000    1.724510    1.589877    1.755236
   10.400000    1.672306    1.670749    1.756249
   10.500000    1.753616    1.700168    1.687273
   10.600000    1.802946    1.617158    1.649683
   10.700000    1.649524    1.480703    1.566903
   10.800000    1.571770    1.437464    1.511162
   10.900000    1.582847    1.446593    1.511581
   11.000000    1.600204    1.517232    1.642117
   11.100000    1.600030    1.484538    1.656531
   11.200000    1.495632    1.480723    1.563999
   11.300000    1.518842    1.499407    1.502565
   11.500000    1.720136    1.630014    1.531974
   12.000000    1.600776    1.565094    1.642808
   12.500000    1.288521    1.462292    1.470117
   13.000000    1.134931    1.334572    1.206481
   13.500000    1.274391    1.633676    1.244197
   14.000000    1.201742    1.683626    1.156462
   14.500000    1.182519    1.408049    1.114479
   15.000000    1.261097    1.242784    1.145192
   15.500000    1.359048    1.408587    1.307225
   16.000000    1.534484    1.364516    1.310453
   16.500000    1.505933    1.283515    1.359075
   17.000000    1.323232    1.316544    1.474230
   17.500000    1.424310    1.345453    1.642890
   18.000000    1.416969    1.375881    1.634104
   18.500000    1.460021    1.462245    1.567853
   19.000000    1.421505    1.428846    1.361943
   19.500000    1.462362    1.500377    1.303592
   20.000000    1.344610    1.323231    1.376420
   20.500000    1.264840    1.307920    1.370122
   21.000000    1.304054    1.368522    1.447925
   21.500000    1.398130    1.549154    1.391872
   22.000000    1.424381    1.519482    1.334624
   22.500000    1.382972    1.315973    1.360086
   23.000000    1.242744    1.256720    1.261904
   23.500000    1.239324    1.185125    1.131059
```

Every transition under 30 eV was moved up by the 1.430 eV that brings the gap to HSE06's, with its dipole kept, and ε₁ was found again. That takes the mean static permittivity from 2.75 to 2.52, with principal values from 2.44 to 2.59.

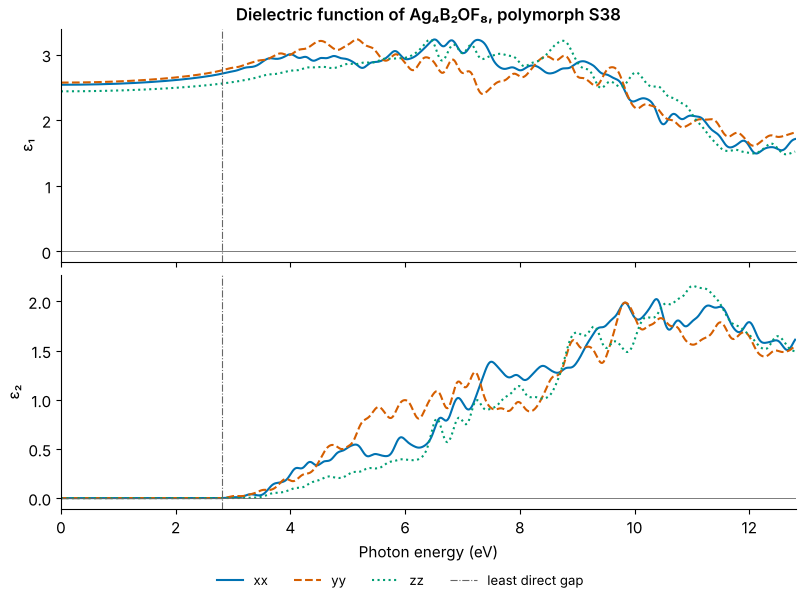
The real (top) and imaginary (bottom) diagonal parts of the dielectric tensor from independent transitions in r²SCAN+rVV10, moved up by 1.43 eV to HSE06's gap, smoothed by 0.05 eV.

The table gives the tensor that results, in the axes above, each value as a mean over 0.02 eV. The complex index is n + ik = √ε, the absorption coefficient is α = 4πk/λ, and the reflectance face on is |(√ε − 1)/(√ε + 1)|². In the table n, k and α are those of the mean of the tensor's diagonal, and R is the mean over its three principal polarisations.

| Energy (eV) | ε₁ xx | ε₁ yy | ε₁ zz | ε₁ xy | ε₁ xz | ε₁ yz | ε₂ xx | ε₂ yy | ε₂ zz | ε₂ xy | ε₂ xz | ε₂ yz | n | k | α (1/µm) | R (%) |
| --- | --- | --- | --- | --- | --- | --- | --- | --- | --- | --- | --- | --- | --- | --- | --- | --- |
| 0.0 | 2.54 | 2.57 | 2.44 | 0.03 | 0.00 | 0.00 | 0.00 | 0.00 | 0.00 | 0.00 | 0.00 | 0.00 | 1.587 | 0.000 | 0.00 | 5.1 |
| 0.5 | 2.54 | 2.58 | 2.44 | 0.03 | 0.00 | 0.00 | 0.00 | 0.00 | 0.00 | 0.00 | 0.00 | 0.00 | 1.588 | 0.000 | 0.00 | 5.2 |
| 1.0 | 2.56 | 2.59 | 2.45 | 0.03 | 0.00 | 0.00 | 0.00 | 0.00 | 0.00 | 0.00 | 0.00 | 0.00 | 1.592 | 0.000 | 0.00 | 5.2 |
| 1.5 | 2.58 | 2.62 | 2.47 | 0.03 | 0.00 | 0.00 | 0.00 | 0.00 | 0.00 | 0.00 | 0.00 | 0.00 | 1.598 | 0.000 | 0.00 | 5.3 |
| 1.9 | 2.60 | 2.64 | 2.49 | 0.03 | 0.00 | 0.00 | 0.00 | 0.00 | 0.00 | 0.00 | 0.00 | 0.00 | 1.606 | 0.000 | 0.00 | 5.4 |
| 2.0 | 2.61 | 2.65 | 2.49 | 0.03 | 0.00 | 0.00 | 0.00 | 0.00 | 0.00 | 0.00 | 0.00 | 0.00 | 1.608 | 0.000 | 0.00 | 5.4 |
| 2.1 | 2.62 | 2.66 | 2.50 | 0.03 | 0.00 | 0.00 | 0.00 | 0.00 | 0.00 | 0.00 | 0.00 | 0.00 | 1.611 | 0.000 | 0.00 | 5.5 |
| 2.2 | 2.63 | 2.67 | 2.51 | 0.03 | 0.00 | 0.00 | 0.00 | 0.00 | 0.00 | 0.00 | 0.00 | 0.00 | 1.613 | 0.000 | 0.00 | 5.5 |
| 2.3 | 2.64 | 2.68 | 2.51 | 0.03 | 0.00 | 0.00 | 0.00 | 0.00 | 0.00 | 0.00 | 0.00 | 0.00 | 1.616 | 0.000 | 0.00 | 5.5 |
| 2.4 | 2.65 | 2.69 | 2.52 | 0.03 | 0.00 | 0.01 | 0.00 | 0.00 | 0.00 | 0.00 | 0.00 | 0.00 | 1.619 | 0.000 | 0.00 | 5.6 |
| 2.5 | 2.66 | 2.71 | 2.53 | 0.03 | 0.00 | 0.01 | 0.00 | 0.00 | 0.00 | 0.00 | 0.00 | 0.00 | 1.623 | 0.000 | 0.00 | 5.6 |
| 2.6 | 2.68 | 2.72 | 2.54 | 0.03 | 0.00 | 0.01 | 0.00 | 0.00 | 0.00 | 0.00 | 0.00 | 0.00 | 1.626 | 0.000 | 0.00 | 5.7 |
| 2.7 | 2.69 | 2.74 | 2.55 | 0.03 | 0.00 | 0.01 | 0.00 | 0.00 | 0.00 | 0.00 | 0.00 | 0.00 | 1.631 | 0.000 | 0.00 | 5.7 |
| 2.8 | 2.71 | 2.76 | 2.56 | 0.02 | 0.00 | 0.01 | 0.00 | 0.00 | 0.00 | 0.00 | 0.00 | 0.00 | 1.636 | 0.000 | 0.00 | 5.8 |
| 2.9 | 2.73 | 2.78 | 2.57 | 0.02 | 0.00 | 0.01 | 0.00 | 0.01 | 0.00 | 0.00 | 0.00 | 0.00 | 1.641 | 0.001 | 0.03 | 5.9 |
| 3.0 | 2.75 | 2.80 | 2.58 | 0.02 | 0.00 | 0.01 | 0.01 | 0.02 | 0.00 | -0.01 | 0.00 | 0.00 | 1.646 | 0.003 | 0.11 | 6.0 |
| 3.1 | 2.77 | 2.81 | 2.60 | 0.03 | -0.01 | 0.01 | 0.01 | 0.02 | 0.00 | -0.01 | 0.00 | 0.00 | 1.651 | 0.003 | 0.09 | 6.0 |
| 3.2 | 2.80 | 2.84 | 2.61 | 0.03 | -0.01 | 0.01 | 0.02 | 0.02 | 0.00 | -0.01 | 0.00 | 0.01 | 1.659 | 0.004 | 0.14 | 6.1 |
| 3.3 | 2.81 | 2.87 | 2.63 | 0.03 | -0.01 | 0.01 | 0.04 | 0.04 | 0.00 | -0.01 | 0.00 | 0.01 | 1.664 | 0.009 | 0.29 | 6.2 |
| 3.4 | 2.82 | 2.90 | 2.65 | 0.02 | 0.00 | 0.01 | 0.03 | 0.05 | 0.01 | 0.00 | -0.01 | 0.00 | 1.670 | 0.009 | 0.30 | 6.3 |
| 3.5 | 2.88 | 2.92 | 2.67 | 0.01 | 0.00 | 0.02 | 0.03 | 0.09 | 0.01 | -0.02 | 0.00 | 0.01 | 1.681 | 0.012 | 0.44 | 6.4 |
| 3.6 | 2.95 | 2.92 | 2.70 | 0.01 | 0.00 | 0.01 | 0.08 | 0.08 | 0.03 | -0.04 | 0.00 | 0.01 | 1.690 | 0.019 | 0.68 | 6.6 |
| 3.7 | 2.94 | 2.98 | 2.70 | 0.04 | -0.02 | 0.02 | 0.15 | 0.09 | 0.05 | -0.06 | -0.01 | 0.01 | 1.695 | 0.029 | 1.08 | 6.7 |
| 3.8 | 2.93 | 3.02 | 2.71 | 0.07 | -0.01 | 0.01 | 0.16 | 0.14 | 0.05 | -0.03 | -0.04 | 0.02 | 1.700 | 0.034 | 1.30 | 6.7 |
| 3.9 | 2.97 | 3.01 | 2.74 | 0.06 | 0.03 | 0.01 | 0.17 | 0.21 | 0.06 | -0.01 | -0.03 | 0.02 | 1.704 | 0.043 | 1.70 | 6.8 |
| 4.0 | 3.02 | 2.98 | 2.76 | 0.04 | 0.04 | 0.00 | 0.24 | 0.17 | 0.09 | -0.01 | 0.00 | 0.02 | 1.710 | 0.048 | 1.97 | 6.9 |
| 4.1 | 2.96 | 3.06 | 2.76 | 0.04 | 0.02 | 0.01 | 0.32 | 0.18 | 0.11 | -0.04 | 0.03 | 0.01 | 1.711 | 0.059 | 2.45 | 6.9 |
| 4.2 | 2.95 | 3.09 | 2.78 | 0.07 | -0.01 | 0.02 | 0.28 | 0.24 | 0.10 | -0.04 | 0.01 | 0.02 | 1.715 | 0.061 | 2.59 | 7.0 |
| 4.3 | 2.97 | 3.09 | 2.81 | 0.06 | 0.02 | 0.02 | 0.37 | 0.25 | 0.14 | -0.03 | 0.02 | 0.02 | 1.722 | 0.073 | 3.19 | 7.1 |
| 4.4 | 2.88 | 3.17 | 2.80 | 0.09 | -0.03 | 0.00 | 0.35 | 0.28 | 0.17 | -0.06 | 0.04 | 0.04 | 1.719 | 0.077 | 3.45 | 7.1 |
| 4.5 | 2.95 | 3.21 | 2.81 | 0.13 | -0.04 | 0.00 | 0.33 | 0.37 | 0.18 | -0.02 | -0.02 | 0.01 | 1.732 | 0.084 | 3.85 | 7.3 |
| 4.6 | 2.94 | 3.20 | 2.82 | 0.09 | 0.00 | 0.01 | 0.39 | 0.49 | 0.21 | 0.01 | -0.05 | 0.05 | 1.731 | 0.105 | 4.87 | 7.3 |
| 4.7 | 2.97 | 3.12 | 2.79 | 0.11 | 0.06 | -0.04 | 0.37 | 0.54 | 0.22 | -0.02 | -0.03 | 0.03 | 1.724 | 0.110 | 5.25 | 7.2 |
| 4.8 | 2.98 | 3.06 | 2.80 | 0.15 | 0.06 | 0.00 | 0.46 | 0.54 | 0.20 | 0.05 | 0.04 | 0.00 | 1.721 | 0.116 | 5.66 | 7.2 |
| 4.9 | 2.94 | 3.10 | 2.83 | 0.07 | 0.01 | -0.01 | 0.47 | 0.48 | 0.20 | 0.07 | 0.05 | 0.04 | 1.722 | 0.112 | 5.57 | 7.2 |
| 5.0 | 2.93 | 3.15 | 2.87 | 0.06 | 0.00 | -0.02 | 0.52 | 0.53 | 0.24 | 0.03 | 0.03 | 0.02 | 1.731 | 0.124 | 6.27 | 7.4 |
| 5.1 | 2.89 | 3.22 | 2.85 | 0.04 | 0.01 | -0.03 | 0.54 | 0.56 | 0.27 | 0.01 | 0.06 | 0.02 | 1.733 | 0.132 | 6.83 | 7.4 |
| 5.2 | 2.81 | 3.24 | 2.86 | 0.08 | -0.05 | -0.02 | 0.55 | 0.74 | 0.26 | -0.05 | 0.07 | 0.00 | 1.730 | 0.149 | 7.83 | 7.4 |
| 5.3 | 2.80 | 3.14 | 2.89 | 0.19 | -0.08 | -0.01 | 0.42 | 0.80 | 0.29 | -0.03 | 0.03 | 0.00 | 1.721 | 0.147 | 7.91 | 7.3 |
| 5.4 | 2.89 | 3.12 | 2.87 | 0.22 | -0.06 | 0.00 | 0.43 | 0.83 | 0.31 | 0.09 | -0.02 | 0.00 | 1.728 | 0.152 | 8.32 | 7.4 |
| 5.5 | 2.88 | 3.05 | 2.89 | 0.12 | -0.05 | 0.00 | 0.45 | 0.93 | 0.30 | 0.17 | -0.03 | 0.02 | 1.723 | 0.163 | 9.10 | 7.5 |
| 5.6 | 2.91 | 2.92 | 2.93 | 0.05 | -0.02 | -0.01 | 0.43 | 0.91 | 0.31 | 0.13 | -0.02 | 0.02 | 1.716 | 0.161 | 9.12 | 7.4 |
| 5.7 | 2.96 | 2.90 | 2.94 | 0.04 | -0.03 | -0.01 | 0.42 | 0.82 | 0.37 | 0.08 | -0.01 | 0.02 | 1.720 | 0.156 | 9.01 | 7.4 |
| 5.8 | 3.07 | 3.01 | 2.94 | 0.06 | -0.04 | -0.01 | 0.48 | 0.82 | 0.37 | 0.08 | -0.02 | 0.02 | 1.741 | 0.160 | 9.40 | 7.7 |
| 5.9 | 3.01 | 2.99 | 2.95 | 0.07 | -0.04 | -0.03 | 0.64 | 0.97 | 0.40 | 0.07 | -0.05 | 0.04 | 1.738 | 0.193 | 11.52 | 7.8 |
| 6.0 | 2.92 | 2.87 | 2.95 | 0.08 | -0.01 | -0.04 | 0.59 | 1.00 | 0.39 | 0.09 | -0.07 | 0.00 | 1.718 | 0.193 | 11.74 | 7.5 |
| 6.1 | 2.94 | 2.76 | 2.98 | 0.08 | 0.02 | 0.00 | 0.54 | 0.96 | 0.39 | 0.11 | -0.07 | 0.00 | 1.710 | 0.184 | 11.38 | 7.4 |
| 6.2 | 2.98 | 2.78 | 3.03 | 0.05 | 0.05 | 0.01 | 0.51 | 0.80 | 0.39 | 0.12 | -0.04 | 0.05 | 1.720 | 0.164 | 10.31 | 7.4 |
| 6.3 | 3.07 | 2.95 | 3.11 | 0.05 | 0.04 | -0.05 | 0.52 | 0.83 | 0.41 | 0.10 | -0.01 | 0.08 | 1.753 | 0.168 | 10.70 | 7.9 |
| 6.4 | 3.15 | 2.96 | 3.23 | 0.08 | 0.05 | -0.13 | 0.56 | 0.97 | 0.51 | 0.13 | -0.02 | 0.03 | 1.775 | 0.191 | 12.40 | 8.3 |
| 6.5 | 3.25 | 2.90 | 3.21 | 0.10 | 0.08 | -0.06 | 0.67 | 1.07 | 0.79 | 0.21 | 0.03 | -0.09 | 1.783 | 0.236 | 15.58 | 8.6 |
| 6.6 | 3.17 | 2.74 | 2.90 | -0.07 | 0.00 | 0.01 | 0.85 | 1.10 | 0.80 | 0.32 | 0.10 | -0.01 | 1.733 | 0.265 | 17.73 | 8.2 |
| 6.7 | 3.11 | 2.72 | 2.93 | -0.21 | -0.07 | -0.03 | 0.76 | 0.90 | 0.55 | 0.13 | 0.05 | 0.01 | 1.722 | 0.213 | 14.48 | 7.7 |
| 6.8 | 3.25 | 2.96 | 3.16 | -0.09 | -0.08 | -0.05 | 0.86 | 0.95 | 0.60 | 0.04 | -0.02 | 0.02 | 1.781 | 0.226 | 15.55 | 8.5 |
| 6.9 | 3.14 | 2.86 | 3.14 | -0.11 | -0.06 | -0.10 | 1.04 | 1.22 | 0.83 | 0.09 | -0.08 | -0.01 | 1.770 | 0.291 | 20.38 | 8.8 |
| 7.0 | 3.00 | 2.68 | 2.97 | -0.11 | 0.03 | -0.06 | 0.98 | 1.13 | 0.79 | 0.00 | -0.10 | -0.07 | 1.722 | 0.281 | 19.92 | 8.1 |
| 7.1 | 3.07 | 2.77 | 3.13 | -0.04 | 0.08 | -0.06 | 0.88 | 1.13 | 0.73 | 0.00 | -0.05 | -0.07 | 1.750 | 0.260 | 18.73 | 8.3 |
| 7.2 | 3.22 | 2.66 | 3.14 | -0.03 | 0.07 | 0.00 | 0.97 | 1.32 | 0.99 | 0.03 | 0.04 | -0.15 | 1.762 | 0.310 | 22.63 | 8.9 |
| 7.3 | 3.22 | 2.39 | 2.92 | -0.01 | -0.02 | 0.10 | 1.14 | 1.20 | 0.98 | 0.03 | 0.03 | -0.05 | 1.717 | 0.323 | 23.89 | 8.3 |
| 7.4 | 3.17 | 2.41 | 2.95 | -0.03 | -0.02 | 0.04 | 1.30 | 0.98 | 0.88 | 0.11 | -0.02 | 0.01 | 1.714 | 0.308 | 23.08 | 8.1 |
| 7.5 | 2.97 | 2.50 | 2.98 | -0.15 | -0.01 | 0.01 | 1.41 | 0.91 | 0.91 | 0.10 | -0.06 | 0.02 | 1.707 | 0.316 | 23.99 | 8.1 |
| 7.6 | 2.84 | 2.58 | 3.01 | -0.19 | 0.06 | -0.04 | 1.34 | 0.90 | 0.93 | -0.05 | -0.08 | 0.02 | 1.705 | 0.310 | 23.90 | 8.0 |
| 7.7 | 2.78 | 2.59 | 3.01 | -0.08 | 0.12 | -0.06 | 1.28 | 0.92 | 1.01 | -0.15 | 0.00 | -0.06 | 1.701 | 0.314 | 24.52 | 8.0 |
| 7.8 | 2.79 | 2.64 | 2.98 | 0.06 | 0.05 | 0.00 | 1.21 | 0.87 | 1.04 | -0.13 | 0.06 | -0.09 | 1.702 | 0.306 | 24.18 | 8.0 |
| 7.9 | 2.82 | 2.73 | 2.98 | 0.11 | 0.04 | 0.06 | 1.26 | 0.94 | 1.10 | -0.01 | 0.03 | -0.09 | 1.716 | 0.320 | 25.63 | 8.2 |
| 8.0 | 2.74 | 2.65 | 2.87 | 0.05 | 0.04 | 0.10 | 1.24 | 0.99 | 1.16 | 0.10 | 0.06 | -0.02 | 1.693 | 0.334 | 27.07 | 8.0 |
| 8.1 | 2.80 | 2.67 | 2.80 | -0.05 | -0.01 | 0.05 | 1.19 | 0.89 | 1.05 | 0.08 | 0.07 | 0.03 | 1.689 | 0.309 | 25.34 | 7.8 |
| 8.2 | 2.84 | 2.78 | 2.88 | -0.07 | -0.02 | 0.02 | 1.25 | 0.88 | 1.02 | 0.03 | 0.01 | 0.02 | 1.711 | 0.306 | 25.47 | 8.1 |
| 8.3 | 2.83 | 2.89 | 2.89 | -0.09 | 0.03 | -0.01 | 1.31 | 0.93 | 1.03 | -0.01 | 0.01 | 0.01 | 1.723 | 0.316 | 26.55 | 8.3 |
| 8.4 | 2.76 | 2.96 | 2.95 | -0.06 | 0.02 | 0.00 | 1.36 | 1.03 | 1.01 | -0.09 | 0.05 | -0.04 | 1.731 | 0.327 | 27.84 | 8.5 |
| 8.5 | 2.71 | 2.98 | 3.03 | 0.01 | -0.02 | 0.04 | 1.31 | 1.17 | 1.03 | -0.07 | 0.05 | -0.02 | 1.738 | 0.337 | 29.02 | 8.7 |
| 8.6 | 2.72 | 2.90 | 3.14 | 0.03 | -0.04 | 0.03 | 1.28 | 1.26 | 1.11 | -0.06 | 0.00 | 0.00 | 1.745 | 0.348 | 30.34 | 8.9 |
| 8.7 | 2.78 | 2.94 | 3.20 | 0.06 | 0.01 | 0.04 | 1.27 | 1.24 | 1.25 | -0.01 | -0.02 | -0.01 | 1.761 | 0.356 | 31.42 | 9.1 |
| 8.8 | 2.79 | 3.00 | 3.22 | 0.02 | 0.02 | 0.04 | 1.33 | 1.42 | 1.46 | 0.04 | 0.00 | 0.04 | 1.778 | 0.396 | 35.28 | 9.7 |
| 8.9 | 2.81 | 2.86 | 3.06 | -0.06 | 0.05 | -0.01 | 1.31 | 1.62 | 1.66 | 0.02 | 0.02 | 0.00 | 1.760 | 0.435 | 39.28 | 9.8 |
| 9.0 | 2.88 | 2.64 | 2.88 | -0.06 | 0.01 | 0.05 | 1.38 | 1.57 | 1.69 | -0.08 | 0.06 | -0.02 | 1.732 | 0.447 | 40.79 | 9.6 |
| 9.1 | 2.91 | 2.66 | 2.78 | 0.01 | -0.01 | 0.06 | 1.48 | 1.51 | 1.64 | -0.12 | 0.00 | 0.05 | 1.727 | 0.447 | 41.27 | 9.5 |
| 9.2 | 2.87 | 2.60 | 2.79 | 0.06 | 0.08 | 0.00 | 1.60 | 1.55 | 1.68 | -0.09 | 0.01 | 0.06 | 1.723 | 0.467 | 43.51 | 9.7 |
| 9.3 | 2.83 | 2.52 | 2.64 | 0.07 | 0.06 | -0.02 | 1.69 | 1.50 | 1.78 | -0.09 | 0.11 | 0.03 | 1.703 | 0.486 | 45.84 | 9.7 |
| 9.4 | 2.71 | 2.56 | 2.46 | 0.15 | 0.00 | 0.00 | 1.74 | 1.35 | 1.64 | -0.11 | 0.13 | 0.01 | 1.673 | 0.472 | 44.94 | 9.2 |
| 9.5 | 2.71 | 2.77 | 2.55 | 0.22 | -0.07 | -0.01 | 1.74 | 1.41 | 1.50 | -0.02 | 0.13 | 0.04 | 1.699 | 0.456 | 43.94 | 9.3 |
| 9.6 | 2.66 | 2.81 | 2.60 | 0.21 | -0.11 | -0.04 | 1.82 | 1.60 | 1.59 | 0.10 | 0.06 | 0.00 | 1.711 | 0.488 | 47.48 | 9.8 |
| 9.7 | 2.63 | 2.79 | 2.52 | 0.12 | -0.08 | 0.02 | 1.86 | 1.82 | 1.60 | 0.15 | 0.04 | -0.02 | 1.706 | 0.515 | 50.68 | 10.1 |
| 9.8 | 2.52 | 2.56 | 2.51 | 0.09 | -0.11 | 0.01 | 2.00 | 2.00 | 1.51 | 0.13 | 0.03 | 0.05 | 1.682 | 0.547 | 54.31 | 10.2 |
| 9.9 | 2.30 | 2.32 | 2.62 | 0.09 | -0.11 | -0.04 | 1.96 | 1.97 | 1.47 | 0.16 | -0.02 | 0.03 | 1.647 | 0.546 | 54.78 | 9.9 |
| 10.0 | 2.28 | 2.18 | 2.75 | 0.05 | -0.08 | -0.04 | 1.82 | 1.85 | 1.60 | 0.20 | -0.04 | -0.01 | 1.640 | 0.536 | 54.34 | 9.7 |
| 10.1 | 2.33 | 2.19 | 2.70 | -0.02 | -0.09 | -0.01 | 1.81 | 1.70 | 1.78 | 0.22 | -0.06 | -0.03 | 1.642 | 0.537 | 55.00 | 9.7 |
| 10.2 | 2.33 | 2.26 | 2.56 | -0.09 | -0.03 | 0.02 | 1.88 | 1.74 | 1.85 | 0.24 | -0.10 | -0.03 | 1.641 | 0.555 | 57.42 | 9.9 |
| 10.3 | 2.29 | 2.21 | 2.50 | -0.21 | 0.00 | 0.04 | 1.96 | 1.76 | 1.83 | 0.15 | -0.06 | 0.00 | 1.630 | 0.567 | 59.16 | 10.0 |
| 10.4 | 2.09 | 2.20 | 2.53 | -0.19 | 0.01 | 0.03 | 2.07 | 1.82 | 1.85 | 0.05 | -0.07 | 0.01 | 1.619 | 0.591 | 62.34 | 10.3 |
| 10.5 | 1.89 | 2.06 | 2.46 | -0.19 | 0.06 | 0.04 | 1.83 | 1.83 | 1.99 | 0.02 | -0.04 | 0.03 | 1.579 | 0.596 | 63.45 | 9.9 |
| 10.6 | 2.04 | 2.00 | 2.34 | -0.19 | 0.03 | 0.03 | 1.68 | 1.75 | 1.96 | -0.06 | 0.02 | 0.06 | 1.567 | 0.573 | 61.59 | 9.4 |
| 10.7 | 2.13 | 2.00 | 2.34 | -0.14 | -0.01 | 0.01 | 1.79 | 1.75 | 2.00 | -0.13 | -0.01 | 0.08 | 1.580 | 0.584 | 63.38 | 9.7 |
| 10.8 | 2.00 | 1.88 | 2.26 | -0.05 | 0.04 | -0.03 | 1.81 | 1.70 | 2.03 | -0.15 | -0.03 | 0.09 | 1.549 | 0.596 | 65.25 | 9.6 |
| 10.9 | 2.05 | 1.91 | 2.24 | 0.01 | 0.04 | -0.07 | 1.72 | 1.59 | 2.09 | -0.11 | 0.02 | 0.06 | 1.550 | 0.581 | 64.14 | 9.3 |
| 11.0 | 2.07 | 1.96 | 2.09 | 0.00 | 0.04 | -0.07 | 1.81 | 1.55 | 2.17 | -0.08 | 0.03 | 0.04 | 1.548 | 0.596 | 66.40 | 9.6 |
| 11.1 | 2.06 | 2.02 | 1.97 | 0.03 | 0.01 | -0.07 | 1.83 | 1.58 | 2.14 | -0.09 | 0.07 | 0.00 | 1.541 | 0.599 | 67.44 | 9.6 |
| 11.2 | 2.02 | 2.01 | 1.89 | 0.05 | -0.03 | -0.03 | 1.93 | 1.63 | 2.14 | -0.02 | 0.04 | 0.00 | 1.535 | 0.619 | 70.23 | 9.9 |
| 11.3 | 1.89 | 2.01 | 1.76 | -0.02 | 0.00 | -0.03 | 1.97 | 1.64 | 2.11 | -0.01 | 0.04 | 0.03 | 1.511 | 0.630 | 72.20 | 9.9 |
| 11.4 | 1.82 | 2.02 | 1.67 | -0.02 | -0.04 | -0.07 | 1.93 | 1.73 | 2.05 | -0.06 | 0.08 | 0.04 | 1.496 | 0.635 | 73.39 | 9.9 |
| 11.5 | 1.75 | 1.88 | 1.57 | -0.02 | -0.10 | -0.10 | 1.96 | 1.81 | 1.98 | -0.06 | 0.03 | -0.02 | 1.469 | 0.652 | 75.98 | 10.0 |
| 11.6 | 1.59 | 1.74 | 1.53 | -0.01 | -0.07 | -0.04 | 1.89 | 1.72 | 1.86 | -0.10 | -0.03 | -0.04 | 1.424 | 0.639 | 75.13 | 9.4 |
| 11.7 | 1.59 | 1.77 | 1.54 | 0.04 | -0.04 | -0.03 | 1.74 | 1.60 | 1.77 | -0.13 | -0.02 | 0.01 | 1.413 | 0.603 | 71.49 | 8.7 |
| 11.8 | 1.63 | 1.82 | 1.55 | 0.10 | -0.04 | -0.07 | 1.68 | 1.65 | 1.76 | -0.10 | -0.01 | -0.01 | 1.423 | 0.595 | 71.19 | 8.6 |
| 11.9 | 1.71 | 1.75 | 1.51 | 0.09 | -0.04 | -0.06 | 1.72 | 1.70 | 1.71 | -0.03 | -0.01 | -0.02 | 1.421 | 0.600 | 72.40 | 8.7 |
| 12.0 | 1.61 | 1.63 | 1.51 | 0.03 | -0.06 | -0.06 | 1.82 | 1.66 | 1.67 | -0.06 | -0.01 | -0.03 | 1.399 | 0.613 | 74.52 | 8.7 |
| 12.1 | 1.47 | 1.60 | 1.49 | 0.11 | -0.06 | -0.06 | 1.70 | 1.52 | 1.59 | -0.12 | -0.05 | -0.03 | 1.365 | 0.587 | 71.99 | 8.1 |
| 12.2 | 1.53 | 1.67 | 1.53 | 0.15 | -0.03 | -0.06 | 1.58 | 1.45 | 1.53 | -0.04 | -0.07 | -0.05 | 1.372 | 0.553 | 68.36 | 7.5 |
| 12.3 | 1.58 | 1.74 | 1.61 | 0.13 | -0.01 | -0.05 | 1.58 | 1.43 | 1.50 | -0.03 | -0.06 | -0.04 | 1.392 | 0.540 | 67.37 | 7.4 |
| 12.4 | 1.60 | 1.78 | 1.66 | 0.15 | 0.02 | -0.06 | 1.59 | 1.50 | 1.60 | 0.00 | -0.06 | -0.07 | 1.410 | 0.554 | 69.68 | 7.8 |
| 12.5 | 1.56 | 1.74 | 1.56 | 0.12 | 0.05 | -0.04 | 1.62 | 1.50 | 1.66 | 0.04 | -0.03 | -0.08 | 1.395 | 0.571 | 72.30 | 8.0 |
| 12.6 | 1.53 | 1.76 | 1.48 | 0.10 | 0.02 | -0.03 | 1.53 | 1.48 | 1.60 | 0.01 | 0.00 | -0.07 | 1.378 | 0.557 | 71.15 | 7.6 |
| 12.7 | 1.66 | 1.78 | 1.49 | 0.14 | 0.00 | -0.04 | 1.49 | 1.50 | 1.51 | 0.02 | -0.01 | -0.09 | 1.391 | 0.539 | 69.44 | 7.4 |
| 12.8 | 1.72 | 1.81 | 1.53 | 0.11 | 0.02 | -0.01 | 1.64 | 1.56 | 1.49 | 0.09 | 0.00 | -0.12 | 1.412 | 0.554 | 71.91 | 7.8 |
| 13.0 | 1.55 | 1.70 | 1.54 | 0.12 | 0.01 | 0.09 | 1.73 | 1.65 | 1.54 | 0.05 | -0.05 | -0.06 | 1.394 | 0.587 | 77.38 | 8.2 |
| 13.5 | 1.16 | 1.50 | 1.25 | 0.04 | -0.04 | 0.06 | 1.52 | 1.53 | 1.53 | 0.02 | 0.00 | -0.02 | 1.286 | 0.593 | 81.16 | 7.9 |
| 14.0 | 1.20 | 1.44 | 1.27 | 0.05 | 0.02 | 0.02 | 1.21 | 1.44 | 1.46 | 0.08 | 0.02 | -0.04 | 1.263 | 0.541 | 76.81 | 6.7 |
| 14.5 | 1.51 | 1.59 | 1.31 | 0.11 | -0.03 | 0.04 | 1.20 | 1.34 | 1.17 | 0.12 | 0.01 | -0.02 | 1.302 | 0.474 | 69.70 | 5.8 |
| 15.0 | 1.39 | 1.55 | 1.36 | 0.04 | -0.03 | 0.00 | 1.28 | 1.62 | 1.24 | 0.20 | -0.06 | -0.03 | 1.308 | 0.527 | 80.05 | 6.6 |
| 15.5 | 1.42 | 1.27 | 1.42 | -0.09 | -0.02 | 0.02 | 1.22 | 1.65 | 1.17 | 0.22 | -0.06 | 0.01 | 1.283 | 0.525 | 82.49 | 6.6 |
| 16.0 | 1.47 | 1.16 | 1.47 | -0.08 | -0.01 | 0.00 | 1.17 | 1.38 | 1.11 | 0.07 | -0.05 | 0.02 | 1.264 | 0.483 | 78.30 | 5.8 |
| 16.5 | 1.53 | 1.39 | 1.58 | -0.05 | 0.01 | -0.02 | 1.26 | 1.30 | 1.17 | 0.09 | 0.00 | -0.01 | 1.312 | 0.474 | 79.24 | 5.8 |
| 17.0 | 1.56 | 1.24 | 1.56 | -0.02 | 0.01 | 0.01 | 1.41 | 1.39 | 1.34 | 0.04 | -0.05 | -0.05 | 1.315 | 0.525 | 90.42 | 6.7 |
| 17.5 | 1.43 | 1.14 | 1.47 | -0.11 | 0.04 | 0.04 | 1.55 | 1.32 | 1.30 | 0.09 | -0.04 | 0.03 | 1.280 | 0.543 | 96.38 | 6.9 |
| 18.0 | 1.10 | 1.26 | 1.47 | -0.16 | 0.02 | 0.01 | 1.48 | 1.28 | 1.39 | 0.09 | 0.03 | 0.05 | 1.257 | 0.550 | 100.33 | 7.0 |
| 18.5 | 1.19 | 1.25 | 1.46 | -0.14 | 0.04 | 0.01 | 1.31 | 1.33 | 1.49 | -0.07 | -0.03 | 0.07 | 1.264 | 0.545 | 102.16 | 6.8 |
| 19.0 | 1.17 | 1.28 | 1.34 | -0.04 | 0.01 | -0.08 | 1.42 | 1.35 | 1.69 | -0.04 | 0.05 | 0.07 | 1.268 | 0.587 | 113.01 | 7.6 |
| 19.5 | 1.14 | 1.29 | 1.09 | -0.04 | -0.04 | -0.03 | 1.43 | 1.43 | 1.64 | 0.01 | -0.04 | -0.08 | 1.241 | 0.605 | 119.54 | 7.9 |
| 20.0 | 1.16 | 1.15 | 0.95 | -0.04 | 0.03 | -0.05 | 1.49 | 1.50 | 1.58 | 0.07 | -0.02 | -0.05 | 1.215 | 0.627 | 127.05 | 8.3 |
| 20.5 | 1.02 | 1.15 | 0.81 | -0.11 | 0.03 | 0.02 | 1.42 | 1.52 | 1.30 | 0.06 | -0.02 | -0.07 | 1.167 | 0.607 | 126.02 | 7.9 |
| 21.0 | 0.88 | 0.84 | 0.95 | -0.16 | 0.02 | 0.08 | 1.45 | 1.46 | 1.31 | -0.13 | 0.01 | -0.02 | 1.129 | 0.622 | 132.30 | 8.3 |
| 21.5 | 0.84 | 0.87 | 0.90 | -0.04 | 0.00 | 0.04 | 1.32 | 1.31 | 1.35 | -0.11 | 0.02 | 0.02 | 1.109 | 0.599 | 130.44 | 7.7 |
| 22.0 | 0.89 | 0.88 | 0.89 | 0.01 | 0.02 | 0.00 | 1.28 | 1.26 | 1.35 | -0.11 | -0.05 | 0.02 | 1.109 | 0.586 | 130.57 | 7.4 |
| 22.5 | 0.84 | 0.99 | 0.76 | 0.05 | 0.06 | -0.03 | 1.30 | 1.41 | 1.43 | -0.09 | 0.00 | 0.01 | 1.116 | 0.619 | 141.14 | 8.2 |
| 23.0 | 0.81 | 0.73 | 0.68 | 0.14 | -0.01 | 0.01 | 1.39 | 1.50 | 1.38 | -0.05 | 0.08 | -0.02 | 1.083 | 0.658 | 153.37 | 9.3 |
| 23.5 | 0.68 | 0.55 | 0.68 | 0.04 | -0.03 | 0.01 | 1.40 | 1.46 | 1.33 | 0.03 | 0.01 | -0.06 | 1.040 | 0.671 | 159.75 | 9.8 |
| 24.0 | 0.51 | 0.49 | 0.53 | 0.04 | -0.03 | 0.07 | 1.34 | 1.31 | 1.34 | -0.01 | 0.02 | -0.03 | 0.984 | 0.676 | 164.32 | 10.4 |
| 24.5 | 0.51 | 0.45 | 0.48 | -0.02 | -0.03 | 0.04 | 1.24 | 1.23 | 1.26 | 0.03 | -0.03 | 0.02 | 0.953 | 0.653 | 162.08 | 10.1 |
| 25.0 | 0.42 | 0.37 | 0.46 | -0.01 | 0.02 | 0.00 | 1.21 | 1.15 | 1.13 | 0.01 | -0.04 | 0.04 | 0.909 | 0.640 | 162.17 | 10.3 |

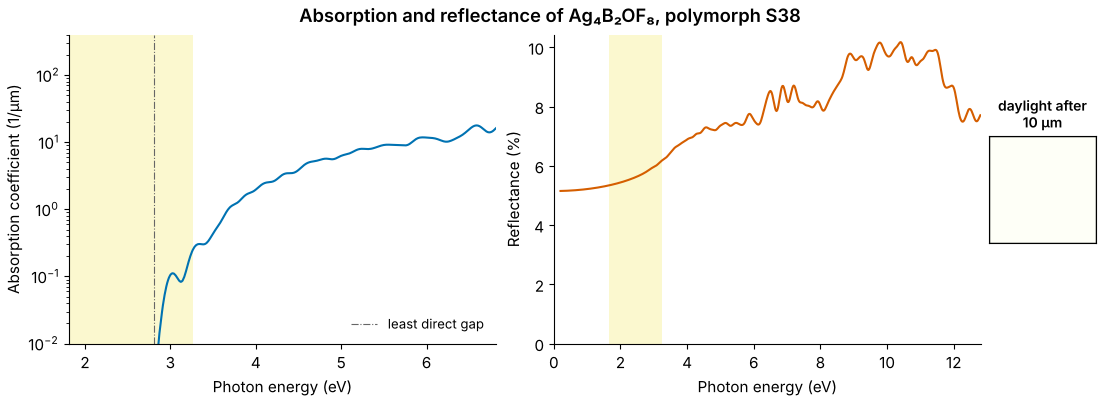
The absorption coefficient of the mean permittivity (left), and the reflectance face on as a mean over polarisations, smoothed by 0.05 eV (middle), moved up by 1.43 eV to HSE06's gap. Yellow marks the visible range. The square is the colour of daylight after 10 µm of the crystal, with no loss to reflection.

Daylight that has passed 10 µm of the crystal has the CIELAB coordinates L* 100, a* -2, b* 4, which is colourless. With no shift it has L* 21, a* 43, b* 37, which is dark red. Daylight and the eye are the CIE's standards, D65 and the observer of 1931. Excitons, which are left out, absorb below the gap, and so could colour it.

These are the most prominent peaks of the mean ε₂ between bands below 13 eV, after smoothing by 0.1 eV. The shares are those of the transitions within 0.25 eV of each, by the shells on which they start and end.

| Energy (eV) | ε₂ | Largest shares |
| --- | --- | --- |
| 11.36 | 1.90 | Ag d → Ag p 20%, Ag d → F p 17% and F p → Ag s 13% |

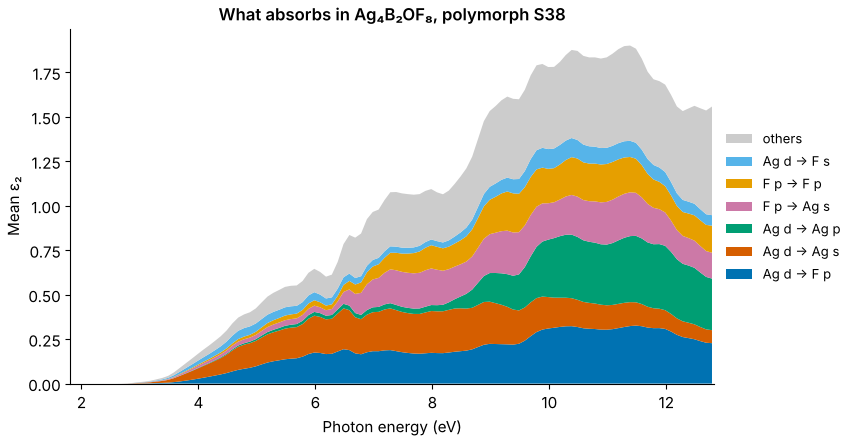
The mean ε₂, moved up by 1.43 eV to HSE06's gap, smoothed by 0.1 eV and split by the shells on which its transitions start and end. The shares are those at the coarser mesh's points, by the states' weights in the atoms' spheres.

#### Energy loss and films

A fast electron loses energy in proportion to −Im(1/ε), which peaks at a plasmon, where ε₁ passes through zero. A peak at which ε₁ stays far from zero comes from transitions between bands, and the main plasmon can lie above the range shown. Local fields, which are left out, move such peaks, and transitions above 30 eV count here only by their static part. The curve is highest near the end of its range, and isn't reliable there, since local fields can damp such a rise strongly and the calculated bands are running out.

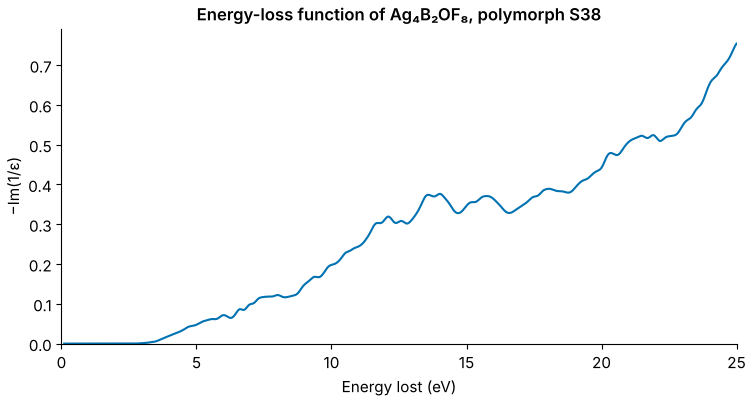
The loss function of the mean permittivity, as fast electrons would see it at small angles, moved up by 1.43 eV to HSE06's gap, smoothed by 0.1 eV.

A free-standing film of thickness d passes the share |(1 − r²) e^(iδ) / (1 − r² e^(2iδ))|² of the light, with r = (√ε − 1)/(√ε + 1) and δ = 2π √ε d/λ. The table gives it in %, for the mean permittivity.

| Wavelength (nm) | 50 nm | 200 nm | 1000 nm |
| --- | --- | --- | --- |
| 193 | 48.6 | 6.3 | 0.0 |
| 248 | 62.3 | 25.1 | 0.2 |
| 355 | 75.9 | 88.5 | 53.0 |
| 405 | 79.7 | 79.8 | 85.3 |
| 486 | 83.9 | 83.8 | 84.9 |
| 589 | 87.7 | 98.0 | 80.5 |
| 656 | 89.5 | 99.9 | 97.5 |
| 1064 | 95.4 | 82.5 | 100.0 |
| 1550 | 97.7 | 82.4 | 99.4 |
| 2500 | 99.1 | 89.5 | 88.5 |

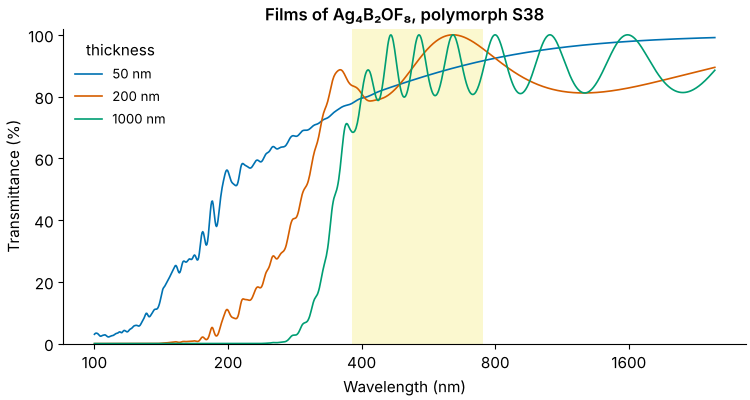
The transmittance of free-standing films of fine grains, with their interference fringes, moved up by 1.43 eV to HSE06's gap. Yellow marks the visible range.

#### Refractive index

Under the gap the principal indices are the roots of the tensor's eigenvalues, and the birefringence is the greatest less the least. The lattice's part, which lowers the index in the infrared, is left out.

| Wavelength (nm) | Least | Middle | Greatest | Mean | Birefringence |
| --- | --- | --- | --- | --- | --- |
| 486 | 1.592 | 1.630 | 1.652 | 1.624 | 0.060 |
| 589 | 1.581 | 1.615 | 1.636 | 1.611 | 0.055 |
| 656 | 1.577 | 1.609 | 1.630 | 1.605 | 0.053 |
| 1064 | 1.568 | 1.596 | 1.617 | 1.594 | 0.049 |
| 1550 | 1.565 | 1.592 | 1.613 | 1.590 | 0.048 |
| 2500 | 1.563 | 1.590 | 1.611 | 1.588 | 0.048 |
| 5000 | 1.562 | 1.589 | 1.610 | 1.587 | 0.047 |

The Abbe number is (n₅₈₉ − 1)/(n₄₈₆ − n₆₅₆) = 0.6106/0.01891 = 32. Infrared phonons and excitons, which are missing, would both lower it.

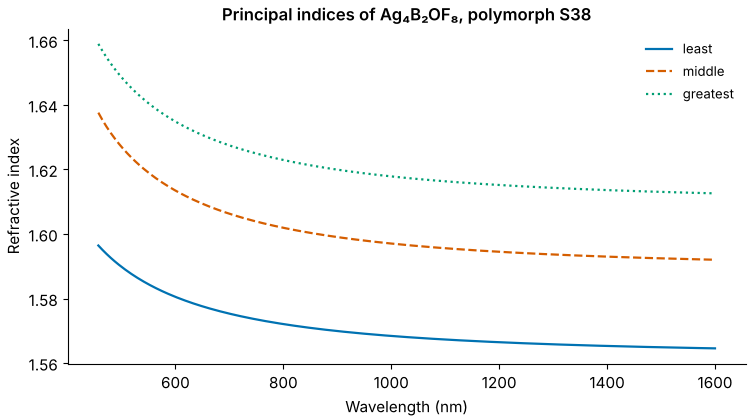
The three principal refractive indices where the crystal doesn't absorb by direct transitions, moved up by 1.43 eV to HSE06's gap. The lattice's part is left out.

Up to 2.11 eV the mean permittivity fits Sellmeier's form n² = 1.9608 + 0.5576 λ²/(λ² − 0.04165), with λ in µm, and misses by 2.0e-05 as a root mean square. From it come the group index, n − λ dn/dλ, and the dispersion of the group velocity, λ³/(2πc²) d²n/dλ². The lattice's part, which turns the dispersion negative in the infrared, is left out.

| Wavelength (nm) | Index | Group index | Dispersion (fs²/mm) |
| --- | --- | --- | --- |
| 589 | 1.611 | 1.664 | 197 |
| 656 | 1.606 | 1.647 | 163 |
| 1064 | 1.594 | 1.608 | 82 |
| 1550 | 1.590 | 1.596 | 53 |
| 2500 | 1.588 | 1.590 | 32 |

#### Excitons

The gap is indirect, so this is the exciton between the two band edges, and not the one that light makes directly. The band structure's run gave the edges' curvatures along x, y and z, as inverse masses in units of the free electron's: 0.798, 0.325, 0.021 for holes and 2.016, 1.585, 1.627 for electrons. Their means are 0.381 and 1.743, so the reduced mass is μ = 1/(0.381 + 1.743) = 0.471. With the electronic permittivity ε = 2.52, the hydrogen model binds an exciton by 13.606 eV × μ/ε² = 1010 meV, at a radius of 0.529 Å × ε/μ = 2.8 Å. That radius is under 8 Å, the least at which the model is trusted here, so the number only says that the exciton is tightly bound.

#### As a solar absorber

A film of thickness d with a mirror behind it absorbs the share 1 − exp(−2αd) of each energy in the standard spectrum AM1.5G (ASTM G173, 1000 W/m²), which gives its short-circuit current J. Its dark current is taken as the emission of a perfect absorber with its gap of 2.8097 eV, without spin–orbit coupling, at 300 K: J₀ = 2πq (kT)³ (x² + 2x + 2) exp(−x)/(h³c²) = 2.07e-41 mA/cm², with q the electron's charge and x the gap over kT. So a weak edge lowers the current, and isn't allowed to raise the open-circuit voltage, V = kT ln(J/J₀ + 1)/q. The efficiency is the greatest power on the diode's curve, J × V × the fill factor, over the sunlight's. All the sunlight above the gap would give 3.0 mA/cm² and 7.0%, which is Shockley and Queisser's limit. Defects, reflection and transport are left out.

| Thickness (nm) | J (mA/cm²) | Share of the light above the gap (%) | V (V) | Fill factor | Efficiency (%) |
| --- | --- | --- | --- | --- | --- |
| 50 | 0.07 | 2 | 2.353 | 0.940 | 0.2 |
| 100 | 0.14 | 5 | 2.370 | 0.940 | 0.3 |
| 200 | 0.25 | 8 | 2.386 | 0.941 | 0.6 |
| 500 | 0.53 | 18 | 2.406 | 0.941 | 1.2 |
| 1000 | 0.86 | 28 | 2.418 | 0.941 | 1.9 |
| 2000 | 1.26 | 42 | 2.428 | 0.942 | 2.9 |
| 5000 | 1.86 | 61 | 2.438 | 0.942 | 4.3 |

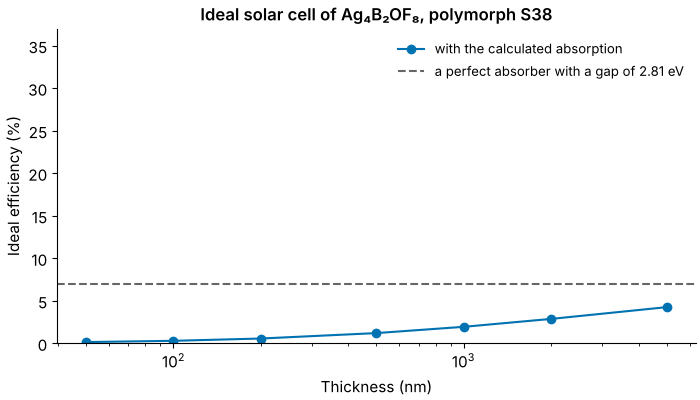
An ideal solar cell's efficiency against the film's thickness, with two passes of the light and a perfect absorber's dark current.

#### Error bars

Each value was found again from the coarser mesh's spectrum, and with the gap raised by its own error bar. Its error bar is the root of the sum of the two changes' squares. That covers the sampling of the Brillouin zone alone. The last column has each value with r²SCAN+rVV10's own gap, and so shows how much it hangs on the functional. Neither covers excitons, local fields or the lattice's motion.

|  | Finer mesh | Coarser mesh | Gap raised by its error bar | ± | With no shift |
| --- | --- | --- | --- | --- | --- |
| Mean electronic permittivity after the shift | 2.518 | 2.519 | 2.518 | 0.000 | 2.748 |
| Least principal permittivity | 2.440 | 2.440 | 2.440 | 0.000 | 2.640 |
| Greatest principal permittivity | 2.590 | 2.590 | 2.590 | 0.000 | 2.842 |
| Mean index at 589 nm | 1.6106 | 1.6107 | 1.6105 | 0.0001 | – |
| Birefringence at 589 nm without local fields | 0.0547 | 0.0546 | 0.0547 | 0.0000 | – |
| Abbe number | 32.3 | 32.1 | 32.3 | 0.2 | – |
| Energy at which absorption first reaches 1 per µm (eV) | 3.676 | 3.735 | 3.677 | 0.058 | 2.445 |
| Absorption 0.5 eV above the least direct gap (1/µm) | 0.30 | 0.37 | 0.30 | 0.07 | 0.17 |
| Absorption 1 eV above the least direct gap (1/µm) | 1.34 | 1.56 | 1.34 | 0.21 | 0.82 |
| Ideal solar efficiency of a 500 nm film (%) | 1.21 | 1.25 | 1.21 | 0.04 | 9.50 |
| Ideal solar efficiency of a 2 µm film (%) | 2.88 | 2.79 | 2.87 | 0.09 | 17.00 |
| Solar limit of a perfect absorber with the same gap (%) | 6.98 | 6.98 | 6.96 | 0.01 | 33.60 |
| Reflectance at 589 nm (%) | 5.47 | 5.47 | 5.47 | 0.00 | 7.03 |

The error bar of HSE06's gaps is the 0.0009 eV between its two meshes, and covers the mesh alone.

#### Limits

The shift rests on HSE06. Another hybrid can give another gap, which the error bars don't cover.

The exciton's radius is too small for the hydrogen model, so its binding is only a rough size.

Local fields differ between the axes, so they can change the birefringence by far more than its error bar here. A self-consistent response to a field includes them, and this spectrum doesn't.

Gaussians at a few k-points give the absorption just above the edge as separate bumps, and what they spill under the least direct gap is cut from ε₂ but kept in ε₁. So the onset and any thin film's efficiency are rough.



Further known sources of error: the limited number of empty bands.

## Carrier masses, polarons and mobility of Ag4B2OF8 (S38)

The bands are VASP's, in r²SCAN, with a Hubbard U where the polymorph has one.

The values are those of state S38, which stands for the polymorph.

### The bands

The cell, in Å, is the one relaxed in r²SCAN+rVV10, with 30 atoms. Tensors below are in its Cartesian frame, directions in square brackets are the nearest short multiples of its vectors, within 8°, and k-points are fractions of its reciprocal vectors.

```
    6.6767    -0.1290     0.0025
   -2.8177     6.0459    -0.0905
   -0.9931    -1.5295     9.2028
```

The density was found in r²SCAN without spin–orbit coupling, in VASP, with plane waves to 500 eV on a 5×5×3 mesh. rVV10, which serves the forces, is left out.

VASP printed these iterations, with the energy, its change and the residuals:

```
       N       E                     dE             d eps       ncg     rms          rms(c)
DAV:   1    -0.305912067611E+03   -0.30591E+03   -0.63763E+00 18104   0.147E+01    0.252E+00
DAV:   2    -0.305827424941E+03    0.84643E-01   -0.44133E-01 18744   0.627E+00    0.129E+00
DAV:   3    -0.305824351208E+03    0.30737E-02   -0.99256E-02 18712   0.172E+00    0.690E-01
DAV:   4    -0.305823628493E+03    0.72272E-03   -0.10375E-02 20184   0.784E-01    0.252E-01
DAV:   5    -0.305822928476E+03    0.70002E-03   -0.27136E-03 21416   0.416E-01    0.554E-02
DAV:   6    -0.305823065505E+03   -0.13703E-03   -0.82882E-04 14752   0.211E-01    0.341E-02
DAV:   7    -0.305823054726E+03    0.10779E-04   -0.68174E-05  8816   0.103E-01    0.159E-02
DAV:   8    -0.305823048859E+03    0.58674E-05   -0.34981E-05  9040   0.684E-02
   1 F= -.30582305E+03 E0= -.30582305E+03  d E =-.234256E-16
```

Transport needs the bands' slopes within a few kT of each edge, which a uniform mesh smooths over where a valley is narrow. So the levels were found on an 8×8×6 mesh, and its spacing was then halved, up to three times, wherever a band bends sharply near an edge. That gave 267 distinct k-points, 196 of them on the uniform mesh. 13 valence and 1 conduction bands come within 1.2 eV of the edges, and BoltzTraP2 fitted each by a Fourier series that reaches 102 Å in real space.

These are the levels in eV that VASP returned at the 160 k-points that come nearest to either edge, with the nearest first. V1 is the highest valence level and C1 the lowest conduction level.

| k | V3 | V2 | V1 | C1 |
| --- | --- | --- | --- | --- |
| (0, 0, 0) | 2.0141 | 2.0863 | 2.3945 | 3.8270 |
| (0, 0, 0.5) | 1.9420 | 2.1267 | 2.3968 | 4.2199 |
| (0, 0, 0.333) | 1.9561 | 2.1204 | 2.3961 | 4.0933 |
| (0, 0, 0.25) | 1.9720 | 2.1125 | 2.3956 | 3.9916 |
| (0, 0, 0.167) | 1.9904 | 2.1021 | 2.3950 | 3.9045 |
| (0, 0, 0.083) | 2.0068 | 2.0915 | 2.3947 | 3.8470 |
| (0, 0.062, −0.25) | 1.9635 | 2.1239 | 2.3908 | 3.9955 |
| (0, 0.062, −0.167) | 1.9797 | 2.1147 | 2.3902 | 3.9146 |
| (0, 0.062, 0.167) | 2.0027 | 2.0916 | 2.3897 | 3.9460 |
| (0, 0.062, −0.083) | 1.9972 | 2.1024 | 2.3897 | 3.8652 |
| (0, 0.062, 0) | 2.0112 | 2.0903 | 2.3895 | 3.8539 |
| (0, 0.062, 0.083) | 2.0141 | 2.0855 | 2.3895 | 3.8819 |
| (0.062, 0, −0.25) | 1.9871 | 2.1139 | 2.3851 | 3.9974 |
| (0.062, 0, 0.167) | 1.9916 | 2.1031 | 2.3847 | 3.9504 |
| (0.062, 0, −0.167) | 2.0038 | 2.1034 | 2.3847 | 3.9170 |
| (0.062, 0, 0.083) | 2.0097 | 2.0933 | 2.3844 | 3.8861 |
| (0.062, 0, −0.083) | 2.0171 | 2.0927 | 2.3844 | 3.8683 |
| (0.062, 0, 0) | 2.0205 | 2.0880 | 2.3843 | 3.8576 |
| (0.062, −0.062, 0.25) | 1.9684 | 2.1253 | 2.3825 | 4.0276 |
| (0.062, −0.062, 0.167) | 1.9828 | 2.1176 | 2.3820 | 3.9415 |
| (0.062, −0.062, 0.083) | 1.9999 | 2.1073 | 2.3815 | 3.8844 |
| (0.062, −0.062, −0.167) | 2.0145 | 2.0964 | 2.3813 | 3.9394 |
| (0.062, −0.062, 0) | 2.0150 | 2.0968 | 2.3812 | 3.8642 |
| (0.062, −0.062, −0.083) | 2.0212 | 2.0918 | 2.3811 | 3.8833 |
| (0.062, 0.062, −0.25) | 1.9760 | 2.1236 | 2.3782 | 4.0196 |
| (0.062, 0.062, −0.167) | 1.9920 | 2.1136 | 2.3778 | 3.9467 |
| (0.062, 0.062, −0.083) | 2.0079 | 2.1002 | 2.3774 | 3.9065 |
| (0.062, 0.062, 0.083) | 2.0180 | 2.0826 | 2.3773 | 3.9402 |
| (0.062, 0.062, 0) | 2.0193 | 2.0870 | 2.3772 | 3.9043 |
| (0, 0.125, 0.5) | 1.9562 | 2.1302 | 2.3765 | 4.2995 |
| (0, 0.125, −0.333) | 1.9536 | 2.1391 | 2.3764 | 4.1434 |
| (0, 0.125, −0.25) | 1.9607 | 2.1364 | 2.3759 | 4.0495 |
| (0, 0.125, 0.333) | 1.9813 | 2.1079 | 2.3756 | 4.2260 |
| (0, 0.125, −0.167) | 1.9726 | 2.1285 | 2.3753 | 3.9769 |
| (0, 0.125, −0.083) | 1.9880 | 2.1158 | 2.3749 | 3.9366 |
| (0, 0.125, 0.167) | 2.0134 | 2.0852 | 2.3747 | 4.0378 |
| (0, 0.125, 0) | 2.0040 | 2.1004 | 2.3746 | 3.9339 |
| (0, 0.125, 0.083) | 2.0154 | 2.0872 | 2.3745 | 3.9691 |
| (0.062, −0.125, 0.167) | 1.9787 | 2.1325 | 2.3694 | 3.9839 |
| (0.062, −0.125, 0.083) | 1.9919 | 2.1224 | 2.3687 | 3.9355 |
| (0.062, −0.125, 0) | 2.0072 | 2.1097 | 2.3682 | 3.9239 |
| (0.062, −0.125, −0.083) | 2.0197 | 2.0981 | 2.3680 | 3.9507 |
| (0.062, 0.125, −0.25) | 1.9671 | 2.1347 | 2.3613 | 4.0925 |
| (0.062, 0.125, −0.167) | 1.9804 | 2.1256 | 2.3610 | 4.0285 |
| (0.062, 0.125, 0) | 2.0100 | 2.0938 | 2.3609 | 4.0034 |
| (0.062, 0.125, −0.083) | 1.9956 | 2.1113 | 2.3609 | 3.9975 |
| (0.125, 0, 0.5) | 1.9797 | 2.1272 | 2.3552 | 4.3082 |
| (0.125, 0, 0.333) | 1.9750 | 2.1215 | 2.3550 | 4.2374 |
| (0.125, 0, −0.333) | 2.0039 | 2.1228 | 2.3547 | 4.1521 |
| (0.125, 0, −0.25) | 2.0182 | 2.1158 | 2.3545 | 4.0594 |
| (0.125, 0, 0.167) | 2.0019 | 2.1084 | 2.3544 | 4.0516 |
| (0.125, 0, 0) | 2.0358 | 2.0947 | 2.3542 | 3.9475 |
| (0.125, 0, −0.167) | 2.0313 | 2.1062 | 2.3542 | 3.9882 |
| (0.125, 0, 0.083) | 2.0208 | 2.1003 | 2.3542 | 3.9831 |
| (0.125, 0, −0.083) | 2.0393 | 2.0970 | 2.3542 | 3.9492 |
| (0.125, −0.062, 0.083) | 2.0110 | 2.1169 | 2.3532 | 3.9630 |
| (0.125, −0.062, 0) | 2.0268 | 2.1084 | 2.3528 | 3.9349 |
| (0.125, −0.062, −0.167) | 2.0365 | 2.1045 | 2.3526 | 3.9915 |
| (0.125, −0.062, −0.083) | 2.0370 | 2.1030 | 2.3526 | 3.9448 |
| (0, 0.188, −0.25) | 1.9640 | 2.1493 | 2.3516 | 4.1535 |
| (0, 0.188, −0.167) | 1.9701 | 2.1424 | 2.3512 | 4.0905 |
| (0, 0.188, −0.083) | 1.9807 | 2.1298 | 2.3510 | 4.0599 |
| (0, 0.188, 0) | 1.9951 | 2.1131 | 2.3509 | 4.0653 |
| (0.062, −0.188, 0.25) | 1.9772 | 2.1516 | 2.3478 | 4.1476 |
| (0.062, −0.188, 0.167) | 1.9800 | 2.1471 | 2.3471 | 4.0773 |
| (0.062, −0.188, 0.083) | 1.9875 | 2.1375 | 2.3464 | 4.0382 |
| (0.125, 0.062, −0.25) | 2.0064 | 2.1228 | 2.3461 | 4.0997 |
| (0.062, −0.188, 0) | 1.9997 | 2.1240 | 2.3460 | 4.0352 |
| (0.125, 0.062, 0) | 2.0372 | 2.0866 | 2.3459 | 4.0123 |
| (0.125, 0.062, −0.167) | 2.0196 | 2.1128 | 2.3459 | 4.0365 |
| (0.125, 0.062, −0.083) | 2.0313 | 2.0993 | 2.3459 | 4.0061 |
| (0.125, −0.125, 0.333) | 1.9871 | 2.1420 | 2.3443 | 4.2277 |
| (0.125, −0.125, 0.5) | 2.0002 | 2.1332 | 2.3441 | 4.3458 |
| (0.125, −0.125, 0.167) | 1.9927 | 2.1390 | 2.3431 | 4.0491 |
| (0.125, −0.125, 0.083) | 2.0033 | 2.1323 | 2.3424 | 3.9942 |
| (0.125, −0.125, −0.333) | 2.0233 | 2.1173 | 2.3423 | 4.2237 |
| (0.125, −0.125, 0) | 2.0169 | 2.1228 | 2.3417 | 3.9744 |
| (0.125, −0.125, −0.167) | 2.0366 | 2.1078 | 2.3412 | 4.0455 |
| (0.125, −0.125, −0.083) | 2.0299 | 2.1132 | 2.3412 | 3.9922 |
| (0.125, 0.125, 0.167) | 2.0158 | 2.0767 | 2.3293 | 4.2490 |
| (0.125, 0.125, 0.333) | 1.9777 | 2.1013 | 2.3292 | 4.4172 |
| (0.125, 0.125, 0) | 2.0245 | 2.0894 | 2.3291 | 4.1282 |
| (0.125, 0.125, 0.5) | 1.9666 | 2.1253 | 2.3287 | 4.4318 |
| (0.125, 0.125, −0.167) | 2.0028 | 2.1225 | 2.3285 | 4.1363 |
| (0.125, 0.125, −0.333) | 1.9808 | 2.1352 | 2.3283 | 4.2692 |
| (0, 0.25, 0.333) | 2.0096 | 2.1082 | 2.3227 | 4.5238 |
| (0.125, −0.188, 0.083) | 1.9991 | 2.1464 | 2.3223 | 4.0761 |
| (0, 0.25, 0.167) | 2.0166 | 2.0944 | 2.3221 | 4.3609 |
| (0, 0.25, 0.5) | 1.9868 | 2.1426 | 2.3217 | 4.5386 |
| (0.125, −0.188, 0) | 2.0087 | 2.1365 | 2.3215 | 4.0648 |
| (0, 0.25, 0) | 1.9873 | 2.1260 | 2.3206 | 4.2445 |
| (0, 0.25, −0.333) | 1.9751 | 2.1617 | 2.3202 | 4.3820 |
| (0, 0.25, −0.167) | 1.9731 | 2.1554 | 2.3195 | 4.2532 |
| (0.188, 0, 0) | 2.0504 | 2.1102 | 2.3069 | 4.0919 |
| (0.188, −0.062, 0.083) | 2.0233 | 2.1323 | 2.3068 | 4.0962 |
| (0.188, 0, −0.083) | 2.0622 | 2.1082 | 2.3067 | 4.0856 |
| (0.188, −0.062, 0) | 2.0391 | 2.1268 | 2.3065 | 4.0620 |
| (0.188, 0, −0.167) | 2.0632 | 2.1121 | 2.3064 | 4.1146 |
| (0.188, 0, −0.25) | 2.0554 | 2.1191 | 2.3062 | 4.1755 |
| (0.188, −0.062, −0.083) | 2.0522 | 2.1213 | 2.3061 | 4.0634 |
| (0.188, −0.062, −0.167) | 2.0585 | 2.1191 | 2.3058 | 4.1001 |
| (0.125, −0.25, 0.333) | 2.0086 | 2.1616 | 2.2969 | 4.3954 |
| (0.188, −0.125, 0) | 2.0279 | 2.1399 | 2.2969 | 4.0827 |
| (0.125, −0.25, 0.5) | 2.0245 | 2.1413 | 2.2967 | 4.5371 |
| (0.188, −0.125, −0.083) | 2.0406 | 2.1326 | 2.2962 | 4.0916 |
| (0.125, −0.25, 0.167) | 1.9994 | 2.1652 | 2.2952 | 4.2439 |
| (0.125, −0.25, −0.333) | 2.0415 | 2.1177 | 2.2949 | 4.4687 |
| (0.125, −0.25, 0) | 2.0029 | 2.1492 | 2.2935 | 4.2039 |
| (0.125, −0.25, −0.167) | 2.0292 | 2.1234 | 2.2935 | 4.2971 |
| (0.125, 0.25, 0.167) | 2.0014 | 2.0736 | 2.2825 | 4.6197 |
| (0.125, 0.25, 0.333) | 1.9818 | 2.0970 | 2.2812 | 4.7494 |
| (0.188, −0.188, 0.083) | 2.0104 | 2.1564 | 2.2798 | 4.1714 |
| (0.125, 0.25, 0) | 1.9833 | 2.1040 | 2.2791 | 4.4992 |
| (0.188, −0.188, 0) | 2.0183 | 2.1502 | 2.2786 | 4.1527 |
| (0.125, 0.25, 0.5) | 1.9613 | 2.1344 | 2.2766 | 4.7186 |
| (0.125, 0.25, −0.167) | 1.9669 | 2.1400 | 2.2740 | 4.4805 |
| (0.125, 0.25, −0.333) | 1.9595 | 2.1520 | 2.2726 | 4.5742 |
| (0, 0.375, 0.333) | 2.0252 | 2.1309 | 2.2585 | 4.9572 |
| (0, 0.375, 0.167) | 2.0097 | 2.1251 | 2.2579 | 4.8379 |
| (0, 0.375, 0.5) | 2.0147 | 2.1638 | 2.2527 | 4.9269 |
| (0, 0.375, 0) | 1.9833 | 2.1512 | 2.2519 | 4.7254 |
| (0.25, 0, 0) | 2.0583 | 2.1328 | 2.2467 | 4.2833 |
| (0.25, 0, −0.167) | 2.0816 | 2.1283 | 2.2458 | 4.2905 |
| (0.25, 0, 0.167) | 2.0254 | 2.1368 | 2.2457 | 4.3962 |
| (0, 0.375, −0.167) | 1.9918 | 2.1771 | 2.2450 | 4.7073 |
| (0, 0.375, −0.333) | 2.0048 | 2.1840 | 2.2449 | 4.7934 |
| (0.25, 0, −0.333) | 2.0742 | 2.1324 | 2.2442 | 4.4149 |
| (0.25, 0, 0.333) | 2.0161 | 2.1379 | 2.2441 | 4.5541 |
| (0.25, 0, 0.5) | 2.0447 | 2.1369 | 2.2435 | 4.5682 |
| (0.25, −0.125, 0.167) | 2.0172 | 2.1607 | 2.2394 | 4.3353 |
| (0.25, −0.125, 0.333) | 2.0211 | 2.1544 | 2.2394 | 4.5012 |
| (0.25, −0.125, 0) | 2.0351 | 2.1577 | 2.2381 | 4.2426 |
| (0.125, 0.375, 0.167) | 1.9881 | 2.0996 | 2.2375 | 5.1218 |
| (0.25, −0.125, 0.5) | 2.0412 | 2.1465 | 2.2369 | 4.5645 |
| (0.25, −0.125, −0.167) | 2.0574 | 2.1472 | 2.2361 | 4.2778 |
| (0.125, 0.375, 0.333) | 1.9914 | 2.1172 | 2.2355 | 5.2021 |
| (0.25, −0.125, −0.333) | 2.0600 | 2.1423 | 2.2349 | 4.4237 |
| (0.125, −0.375, −0.333) | 2.0438 | 2.1309 | 2.2310 | 4.8609 |
| (0.125, −0.375, 0.5) | 2.0355 | 2.1572 | 2.2301 | 4.8737 |
| (0.125, 0.375, 0) | 1.9656 | 2.1194 | 2.2286 | 5.0180 |
| (0.125, −0.375, −0.167) | 2.0183 | 2.1425 | 2.2286 | 4.7164 |
| (0.125, −0.375, 0.333) | 2.0229 | 2.1828 | 2.2259 | 4.7346 |
| (0.125, −0.375, 0) | 1.9964 | 2.1699 | 2.2251 | 4.6133 |
| (0.25, 0.125, 0.167) | 2.0344 | 2.0874 | 2.2240 | 4.6337 |
| (0.125, −0.375, 0.167) | 2.0092 | 2.1867 | 2.2236 | 4.6207 |
| (0.125, 0.375, 0.5) | 1.9799 | 2.1490 | 2.2235 | 5.1479 |
| (0.25, 0.125, 0) | 2.0668 | 2.0897 | 2.2235 | 4.5154 |
| (0.25, 0.125, 0.333) | 2.0192 | 2.0965 | 2.2220 | 4.7634 |
| (0.25, 0.125, −0.167) | 2.0698 | 2.1125 | 2.2210 | 4.4977 |
| (0.25, 0.125, 0.5) | 2.0448 | 2.1111 | 2.2197 | 4.7347 |
| (0.25, 0.125, −0.333) | 2.0622 | 2.1212 | 2.2191 | 4.5911 |
| (0.125, 0.375, −0.167) | 1.9658 | 2.1498 | 2.2142 | 4.9834 |
| (0, 0.5, 0.333) | 2.0250 | 2.1766 | 2.2107 | 5.3095 |
| (0.125, 0.375, −0.333) | 1.9739 | 2.1645 | 2.2100 | 5.0384 |
| (0.125, 0.5, 0.167) | 2.0043 | 2.1495 | 2.2083 | 5.1439 |
| (0, 0.5, 0.167) | 2.0069 | 2.1737 | 2.2075 | 5.2746 |
| (0, 0.5, 0.5) | 2.0266 | 2.1879 | 2.2058 | 5.3480 |
| (0.25, −0.25, 0.333) | 2.0282 | 2.1537 | 2.2058 | 4.6081 |
| (0.125, 0.5, 0.333) | 2.0154 | 2.1588 | 2.2053 | 5.2147 |
| (0.25, −0.25, 0.167) | 2.0152 | 2.1667 | 2.2041 | 4.4542 |

BoltzTraP2 returned 2.3968 eV for the valence band's top and 3.8270 eV for the conduction band's bottom. Their difference is a gap of 1.430 eV, against 1.379 eV in the run that relaxed the cell, which had rVV10 and other settings. A semilocal gap is too narrow, and a hybrid functional widens it by mixing in exact exchange. In separate runs in our DFT code, the dielectric-dependent hybrid of r²SCAN made this state's gap 3.369 eV wider than r²SCAN did, so for transport the two sides were moved that much further apart. That matters only for carriers that heat excites across it, and leaves the masses as they are.

A series can swing between its points, so 32 further k-points beside the edges were calculated and kept out of the fit:

| k | V1 calculated | V1 fitted | C1 calculated | C1 fitted |
| --- | --- | --- | --- | --- |
| (0.009, −0.004, 0.007) | 2.3944 | 2.3943 | 3.8278 | 3.8278 |
| (0.006, 0.02, −0.019) | 2.3940 | 2.3939 | 3.8309 | 3.8309 |
| (−0.024, 0.012, 0.047) | 2.3932 | 2.3931 | 3.8364 | 3.8364 |
| (−0.044, 0.051, −0.038) | 2.3873 | 2.3873 | 3.8525 | 3.8524 |
| (0.009, −0.004, 0.174) | 2.3948 | 2.3948 | 3.9130 | 3.9131 |
| (0.006, 0.02, 0.148) | 2.3943 | 2.3941 | 3.8981 | 3.8982 |
| (−0.024, 0.012, 0.214) | 2.3938 | 2.3937 | 3.9506 | 3.9506 |
| (−0.044, 0.051, 0.129) | 2.3873 | 2.3872 | 3.8960 | 3.8960 |
| (0.009, −0.004, 0.341) | 2.3959 | 2.3960 | 4.1044 | 4.1044 |
| (0.006, 0.02, 0.315) | 2.3952 | 2.3953 | 4.0826 | 4.0823 |
| (−0.024, 0.012, 0.381) | 2.3947 | 2.3951 | 4.1470 | 4.1473 |
| (−0.044, 0.051, 0.295) | 2.3881 | 2.3889 | 4.0679 | 4.0676 |
| (0.009, −0.004, −0.493) | 2.3966 | 2.3966 | 4.2199 | 4.2199 |
| (0.006, 0.02, 0.481) | 2.3960 | 2.3962 | 4.2220 | 4.2215 |
| (−0.024, 0.012, −0.453) | 2.3952 | 2.3954 | 4.2125 | 4.2122 |
| (−0.044, 0.051, 0.462) | 2.3893 | 2.3900 | 4.2307 | 4.2296 |
| (0.009, 0.121, 0.007) | 2.3749 | 2.3750 | 3.9356 | 3.9356 |
| (0.006, 0.145, −0.019) | 2.3675 | 2.3674 | 3.9714 | 3.9710 |
| (−0.024, 0.137, 0.047) | 2.3706 | 2.3706 | 3.9574 | 3.9574 |
| (−0.044, 0.176, −0.038) | 2.3544 | 2.3542 | 4.0091 | 4.0090 |
| (0.009, 0.121, −0.493) | 2.3768 | 2.3768 | 4.2953 | 4.2953 |
| (0.006, 0.145, 0.481) | 2.3692 | 2.3692 | 4.3362 | 4.3369 |
| (−0.024, 0.137, −0.453) | 2.3731 | 2.3735 | 4.2830 | 4.2845 |
| (−0.044, 0.176, 0.462) | 2.3564 | 2.3571 | 4.3748 | 4.3752 |
| (0.134, −0.004, 0.007) | 2.3486 | 2.3488 | 3.9642 | 3.9642 |
| (0.131, 0.02, −0.019) | 2.3484 | 2.3485 | 3.9717 | 3.9717 |
| (0.101, 0.012, 0.047) | 2.3671 | 2.3669 | 3.9286 | 3.9287 |
| (0.081, 0.051, −0.038) | 2.3720 | 2.3719 | 3.9125 | 3.9126 |
| (0.134, −0.129, 0.007) | 2.3355 | 2.3358 | 3.9904 | 3.9903 |
| (0.131, −0.105, −0.019) | 2.3422 | 2.3423 | 3.9657 | 3.9657 |
| (0.101, −0.113, 0.047) | 2.3576 | 2.3572 | 3.9406 | 3.9407 |
| (0.081, −0.074, −0.038) | 2.3732 | 2.3731 | 3.8880 | 3.8880 |

Over all the bands, weighted by how near each level is to its edge, the root mean square miss is 0.4 meV. The series doesn't overshoot the calculated edges.

### Valleys and band edges

A valley is a minimum of a band's distance from the gap. Minima with a barrier of under 15 meV between them count as one valley, which is placed at a point of symmetry if it holds one, and its depth is that of its lowest point. These lie within 0.3 eV of their edge. Copies are those that symmetry makes, less any that are joined in that way, and more copies or bands hold more carriers at the same energy.

| Carriers | k | Depth (eV) | Copies | Bands |
| --- | --- | --- | --- | --- |
| holes | (0, 0, 0.5) | 0.000 | 1 | 1 |
| holes | (0, 0.5, 0.5) | 0.207 | 1 | 1 |
| electrons | (0, 0, 0) | 0.000 | 1 | 1 |

The highest valence band is 0.32 eV wide among the calculated points, and the lowest conduction band 2.06 eV.

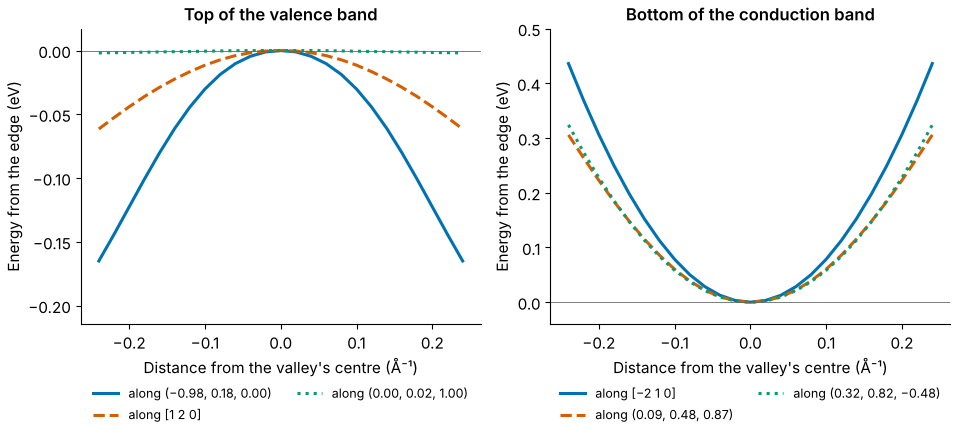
The interpolated bands of Ag4B2OF8 (S38) near each edge, in r²SCAN, along the three principal axes of that side's conductivity. Thick lines are the band at the edge, and thin ones any of the next three that come into view. The two panels have their own scales.

The band at the holes' edge, in eV from that edge, through k = (0, 0, 0.5):

| Distance (Å⁻¹) | Along (−0.98, 0.18, 0.00) | Along [1 2 0] | Along (0.00, 0.02, 1.00) |
| --- | --- | --- | --- |
| −0.24 | −0.1650 | −0.0615 | −0.0019 |
| −0.22 | −0.1442 | −0.0526 | −0.0017 |
| −0.20 | −0.1226 | −0.0441 | −0.0015 |
| −0.18 | −0.1010 | −0.0361 | −0.0013 |
| −0.16 | −0.0803 | −0.0289 | −0.0011 |
| −0.14 | −0.0612 | −0.0224 | −0.0009 |
| −0.12 | −0.0444 | −0.0166 | −0.0008 |
| −0.10 | −0.0302 | −0.0115 | −0.0005 |
| −0.08 | −0.0188 | −0.0073 | −0.0003 |
| −0.06 | −0.0103 | −0.0040 | −0.0001 |
| −0.04 | −0.0045 | −0.0017 | 0.0000 |
| −0.02 | −0.0011 | −0.0004 | 0.0000 |
| 0.00 | 0.0000 | 0.0000 | 0.0000 |
| 0.02 | −0.0011 | −0.0004 | 0.0000 |
| 0.04 | −0.0045 | −0.0017 | 0.0000 |
| 0.06 | −0.0103 | −0.0040 | −0.0001 |
| 0.08 | −0.0188 | −0.0073 | −0.0003 |
| 0.10 | −0.0302 | −0.0115 | −0.0005 |
| 0.12 | −0.0444 | −0.0166 | −0.0008 |
| 0.14 | −0.0612 | −0.0224 | −0.0009 |
| 0.16 | −0.0803 | −0.0289 | −0.0011 |
| 0.18 | −0.1010 | −0.0361 | −0.0013 |
| 0.20 | −0.1226 | −0.0441 | −0.0015 |
| 0.22 | −0.1442 | −0.0526 | −0.0017 |
| 0.24 | −0.1650 | −0.0615 | −0.0019 |

Its rise is its mean move away from the gap at ±0.04 Å⁻¹, and a parabola has m/mₑ = 3.81 eV Å² × k² over that rise. These masses are the fitted series' at this one point, and the next section's average over all the warm carriers.

| Along | Rise (meV) | Mass (mₑ) |
| --- | --- | --- |
| (−0.98, 0.18, 0.00) | 4.50 | 1.4 |
| [1 2 0] | 1.70 | 3.6 |
| (0.00, 0.02, 1.00) | 0.00 | flat |

The band at the electrons' edge, in eV from that edge, through k = (0, 0, 0):

| Distance (Å⁻¹) | Along [−2 1 0] | Along (0.09, 0.48, 0.87) | Along (0.32, 0.82, −0.48) |
| --- | --- | --- | --- |
| −0.24 | 0.4362 | 0.3058 | 0.3241 |
| −0.22 | 0.3689 | 0.2637 | 0.2739 |
| −0.20 | 0.3066 | 0.2229 | 0.2278 |
| −0.18 | 0.2498 | 0.1842 | 0.1857 |
| −0.16 | 0.1985 | 0.1483 | 0.1475 |
| −0.14 | 0.1527 | 0.1154 | 0.1135 |
| −0.12 | 0.1127 | 0.0860 | 0.0837 |
| −0.10 | 0.0785 | 0.0603 | 0.0583 |
| −0.08 | 0.0503 | 0.0389 | 0.0374 |
| −0.06 | 0.0284 | 0.0220 | 0.0211 |
| −0.04 | 0.0126 | 0.0098 | 0.0094 |
| −0.02 | 0.0032 | 0.0025 | 0.0024 |
| 0.00 | 0.0000 | 0.0000 | 0.0000 |
| 0.02 | 0.0032 | 0.0025 | 0.0024 |
| 0.04 | 0.0126 | 0.0098 | 0.0094 |
| 0.06 | 0.0284 | 0.0220 | 0.0211 |
| 0.08 | 0.0503 | 0.0389 | 0.0374 |
| 0.10 | 0.0785 | 0.0603 | 0.0583 |
| 0.12 | 0.1127 | 0.0860 | 0.0837 |
| 0.14 | 0.1527 | 0.1154 | 0.1135 |
| 0.16 | 0.1985 | 0.1483 | 0.1475 |
| 0.18 | 0.2498 | 0.1842 | 0.1857 |
| 0.20 | 0.3066 | 0.2229 | 0.2278 |
| 0.22 | 0.3689 | 0.2637 | 0.2739 |
| 0.24 | 0.4362 | 0.3058 | 0.3241 |

Its rises and masses are found in the same way.

| Along | Rise (meV) | Mass (mₑ) |
| --- | --- | --- |
| [−2 1 0] | 12.60 | 0.48 |
| (0.09, 0.48, 0.87) | 9.80 | 0.62 |
| (0.32, 0.82, −0.48) | 9.40 | 0.65 |

### Effective masses

The mass that counts for conduction averages over every valley and band that the carriers occupy. With one time τ between collisions, σ = ne²τ/m, so the calculated σ/τ and n give the tensor 1/m without any knowledge of τ.

For holes at 300 K, BoltzTraP2 returned these densities and conductivities, with σ/τ in 10¹⁶ S/(m s):

| Fermi level into the band (eV) | Holes per cm³ | xx | xy | xz | yy | yz | zz |
| --- | --- | --- | --- | --- | --- | --- | --- |
| −0.260 | 1.03×10¹⁶ | 0.0221 | −0.0026 | 0.0000 | 0.0081 | −0.0001 | 0.0000 |
| −0.240 | 2.23×10¹⁶ | 0.0479 | −0.0056 | 0.0001 | 0.0175 | −0.0003 | 0.0001 |
| −0.220 | 4.84×10¹⁶ | 0.1039 | −0.0122 | 0.0002 | 0.0378 | −0.0006 | 0.0001 |
| −0.200 | 1.05×10¹⁷ | 0.2251 | −0.0265 | 0.0005 | 0.0820 | −0.0012 | 0.0002 |
| −0.180 | 2.27×10¹⁷ | 0.4878 | −0.0575 | 0.0010 | 0.1778 | −0.0027 | 0.0005 |
| −0.160 | 4.92×10¹⁷ | 1.0568 | −0.1245 | 0.0022 | 0.3851 | −0.0059 | 0.0011 |
| −0.140 | 1.07×10¹⁸ | 2.2881 | −0.2696 | 0.0047 | 0.8337 | −0.0127 | 0.0024 |
| −0.120 | 2.30×10¹⁸ | 4.9475 | −0.5829 | 0.0102 | 1.8025 | −0.0274 | 0.0053 |
| −0.100 | 4.97×10¹⁸ | 10.6675 | −1.2573 | 0.0219 | 3.8853 | −0.0591 | 0.0114 |
| −0.080 | 1.07×10¹⁹ | 22.8617 | −2.6962 | 0.0470 | 8.3210 | −0.1264 | 0.0243 |
| −0.060 | 2.26×10¹⁹ | 48.3827 | −5.7138 | 0.0997 | 17.5853 | −0.2670 | 0.0514 |
| −0.040 | 4.66×10¹⁹ | 99.8688 | −11.8269 | 0.2066 | 36.1951 | −0.5488 | 0.1058 |
| −0.020 | 9.21×10¹⁹ | 196.9720 | −23.4542 | 0.4109 | 70.9963 | −1.0741 | 0.2091 |

Between those rows, the 1.0×10¹⁷ holes per cm³ of a net doping of 10¹⁷ have this σ/τ, in the same unit:

```
    0.2147    -0.0253     0.0004
   -0.0253     0.0782    -0.0012
    0.0004    -0.0012     0.0002
```

Dividing by ne²/mₑ = 0.2818, also in that unit, gives 1/m in 1/mₑ:

```
    0.762    -0.090     0.002
   -0.090     0.278    -0.004
    0.002    -0.004     0.001
```

Its principal masses are 1.3 along (0.98, −0.18, 0.00), 3.8 along [1 2 0] and over 30 along (0.00, 0.02, 1.00). The conductivity mass of grains side by side is their harmonic mean, 2.88 mₑ. The Fermi level lies 0.201 eV from the edge, inside the gap, where one parabolic band of free electrons would hold 1.05×10¹⁶ per cm³. The density-of-states mass is therefore (1.00×10¹⁷/1.05×10¹⁶)^(2/3) = 4.51 mₑ.

With four different tenths of the k-points left out of the fit, though never the two at the edges, the conductivity mass is 2.871, 2.877, 2.881 and 2.880. Its largest change, 0.012 mₑ, is taken as the error from the sampling.

For electrons at 300 K, BoltzTraP2 returned these densities and conductivities, with σ/τ in 10¹⁶ S/(m s):

| Fermi level into the band (eV) | Electrons per cm³ | xx | xy | xz | yy | yz | zz |
| --- | --- | --- | --- | --- | --- | --- | --- |
| −0.180 | 1.06×10¹⁶ | 0.0594 | −0.0048 | 0.0013 | 0.0472 | 0.0001 | 0.0463 |
| −0.160 | 2.31×10¹⁶ | 0.1287 | −0.0104 | 0.0027 | 0.1023 | 0.0002 | 0.1003 |
| −0.140 | 5.00×10¹⁶ | 0.2787 | −0.0226 | 0.0059 | 0.2215 | 0.0004 | 0.2173 |
| −0.120 | 1.08×10¹⁷ | 0.6030 | −0.0489 | 0.0129 | 0.4793 | 0.0009 | 0.4701 |
| −0.100 | 2.33×10¹⁷ | 1.3020 | −0.1057 | 0.0278 | 1.0348 | 0.0019 | 1.0149 |
| −0.080 | 5.02×10¹⁷ | 2.7987 | −0.2272 | 0.0597 | 2.2244 | 0.0041 | 2.1812 |
| −0.060 | 1.07×10¹⁸ | 5.9599 | −0.4840 | 0.1270 | 4.7372 | 0.0088 | 4.6433 |
| −0.040 | 2.23×10¹⁸ | 12.4572 | −1.0124 | 0.2652 | 9.9031 | 0.0183 | 9.6985 |
| −0.020 | 4.52×10¹⁸ | 25.1567 | −2.0471 | 0.5343 | 20.0043 | 0.0368 | 19.5587 |
| 0.000 | 8.64×10¹⁸ | 48.0462 | −3.9181 | 1.0166 | 38.2221 | 0.0696 | 37.2619 |
| +0.020 | 1.53×10¹⁹ | 85.0847 | −6.9611 | 1.7888 | 67.7249 | 0.1183 | 65.7225 |
| +0.040 | 2.50×10¹⁹ | 138.5390 | −11.3849 | 2.8838 | 110.3400 | 0.1734 | 106.3950 |
| +0.060 | 3.78×10¹⁹ | 208.4680 | −17.2270 | 4.2743 | 166.1470 | 0.2143 | 158.9000 |
| +0.080 | 5.34×10¹⁹ | 293.5800 | −24.4094 | 5.8971 | 234.1780 | 0.2269 | 221.7610 |
| +0.100 | 7.16×10¹⁹ | 392.2440 | −32.8079 | 7.6936 | 313.2440 | 0.2180 | 293.2340 |
| +0.120 | 9.23×10¹⁹ | 503.0440 | −42.3037 | 9.6274 | 402.3510 | 0.2237 | 371.6920 |

Between those rows, the 1.0×10¹⁷ electrons per cm³ of a net doping of 10¹⁷ have this σ/τ, in the same unit:

```
    0.5577    -0.0453     0.0119
   -0.0453     0.4432     0.0008
    0.0119     0.0008     0.4348
```

Dividing by ne²/mₑ = 0.2818, also in that unit, gives 1/m in 1/mₑ:

```
    1.979    -0.161     0.042
   -0.161     1.573     0.003
    0.042     0.003     1.543
```

Its principal masses are 0.49 along [2 −1 0], 0.65 along [1 2 2] and 0.66 along (0.32, 0.82, −0.46). The conductivity mass of grains side by side is their harmonic mean, 0.589 mₑ. The Fermi level lies 0.122 eV from the edge, inside the gap, where one parabolic band of free electrons would hold 2.23×10¹⁷ per cm³. The density-of-states mass is therefore (1.00×10¹⁷/2.23×10¹⁷)^(2/3) = 0.586 mₑ.

With four different tenths of the k-points left out of the fit, though never the two at the edges, the conductivity mass is 0.5888, 0.5888, 0.5887 and 0.5884. Its largest change, 4.0×10⁻⁴ mₑ, is taken as the error from the sampling. BoltzTraP2's four fits and sums, for both carriers, took 23 s on 4 CPUs (AMD EPYC).

Hotter carriers reach further from the edge, where a band is no longer a parabola and other valleys begin:

| Carriers | T (K) | Lightest | Middle | Heaviest | Conductivity mass | Density-of-states mass |
| --- | --- | --- | --- | --- | --- | --- |
| holes | 300 | 1.29 | 3.82 | over 30 | 2.88 | 4.51 |
| holes | 600 | 1.59 | 5.25 | over 30 | 3.65 | 4.00 |
| holes | 900 | 2.27 | 8.01 | over 30 | 5.23 | 4.10 |
| electrons | 300 | 0.491 | 0.646 | 0.663 | 0.589 | 0.586 |
| electrons | 600 | 0.499 | 0.667 | 0.697 | 0.608 | 0.595 |
| electrons | 900 | 0.508 | 0.679 | 0.764 | 0.632 | 0.607 |

### Polarons

A carrier in a polar crystal polarises the ions round it, and drags that cloud along. The coupling comes from the gap between the electronic permittivity ε∞ and the static one ε₀, which were calculated with the infrared response:

```
    2.917     0.021     0.004
    0.021     2.905     0.012
    0.004     0.012     2.753
```

```
    9.180     5.182    -1.285
    5.182    19.748    -2.117
   -1.285    -2.117     7.283
```

For long waves along x, y and z the longitudinal modes are the zeros of ε(ω), and each contributes a part of 1/ε∞ − 1/ε₀, here divided by three for the mean over the directions. The strongest are:

| Wave along | Energy (meV) | Frequency (THz) | Part of 1/ε∞ − 1/ε₀ |
| --- | --- | --- | --- |
| y | 24.4 | 5.91 | 0.0185 |
| x | 19.9 | 4.81 | 0.0143 |
| z | 34.7 | 8.38 | 0.0104 |
| y | 3.1 | 0.74 | 0.0099 |
| x | 22.0 | 5.32 | 0.0091 |
| z | 45.3 | 10.95 | 0.0082 |
| y | 25.9 | 6.27 | 0.0081 |
| y | 146.0 | 35.31 | 0.0081 |
| z | 145.0 | 35.06 | 0.0076 |
| x | 126.2 | 30.51 | 0.0066 |
| z | 7.2 | 1.75 | 0.0065 |
| y | 15.2 | 3.67 | 0.0065 |
| x | 44.8 | 10.82 | 0.0065 |
| x | 2.5 | 0.59 | 0.0063 |
| z | 134.2 | 32.45 | 0.0063 |
| x | 42.1 | 10.19 | 0.0057 |
| y | 3.7 | 0.88 | 0.0054 |
| x | 144.3 | 34.90 | 0.0051 |
| y | 7.4 | 1.80 | 0.0049 |
| z | 23.3 | 5.63 | 0.0044 |
| z | 31.3 | 7.56 | 0.0041 |
| z | 16.0 | 3.87 | 0.0038 |
| y | 33.6 | 8.13 | 0.0036 |
| y | 119.3 | 28.85 | 0.0035 |
| z | 19.7 | 4.77 | 0.0034 |
| y | 8.0 | 1.94 | 0.0028 |
| y | 8.3 | 2.01 | 0.0027 |
| y | 17.6 | 4.25 | 0.0026 |
| x | 7.2 | 1.73 | 0.0026 |
| z | 10.5 | 2.54 | 0.0024 |

All of them add up to 0.2511. They are replaced by the one phonon that a slow carrier would absorb as often, which is 17.7 meV at 300 K.

For holes, with their conductivity mass at 300 K, Fröhlich's coupling is α = (1/ε∞ − 1/ε₀) √(m Ry/ħω) = 0.2511 × √(2.88 × 13.606/0.0177) = 11.81. Feynman's model ties the carrier by a spring to a second particle that stands for the cloud, and chooses its two frequencies v and w, in units of ω, to make the energy least. At 0 K they are 18.01 and 1.14, which binds the polaron by 313 meV. At 300 K the free energy is least for 25.43 and 4.44. The length √(ħ/mω) is 12.2 Å, so the radius is 12.2 × √(3v/(2(v² − w²))) = 3.0 Å. That is under 5 Å, no more than a few bonds, so the continuum fails: its binding isn't to be believed, and its mass and mobility aren't given. Such a carrier is likely to trap itself on one site and move by hopping.

For electrons, with their conductivity mass at 300 K, Fröhlich's coupling is α = (1/ε∞ − 1/ε₀) √(m Ry/ħω) = 0.2511 × √(0.589 × 13.606/0.0177) = 5.34. Feynman's model ties the carrier by a spring to a second particle that stands for the cloud, and chooses its two frequencies v and w, in units of ω, to make the energy least. At 0 K they are 4.21 and 2.05, which binds the polaron by 104 meV. At 300 K the free energy is least for 13.33 and 7.56. The length √(ħ/mω) is 27.0 Å, so the radius is 27.0 × √(3v/(2(v² − w²))) = 11 Å. That spans many atoms, so the continuum applies. The mass rises by a factor of about (v/w)² = 3.11, and Hellwarth and Biaggio's formula gives a mobility of 4.9 cm²/(V s).

| Carriers | T (K) | Phonon (meV) | α | v | w | Radius (Å) | Mobility (cm²/(V s)) |
| --- | --- | --- | --- | --- | --- | --- | --- |
| holes | 300 | 17.7 | 11.81 | 25.43 | 4.44 | 3.0 | none |
| holes | 600 | 18.4 | 11.59 | 33.28 | 11.35 | 2.7 | none |
| holes | 900 | 18.4 | 11.59 | 43.06 | 19.19 | 2.5 | none |
| electrons | 300 | 17.7 | 5.34 | 13.33 | 7.56 | 11 | 4.9 |
| electrons | 600 | 18.4 | 5.24 | 22.74 | 15.59 | 9.4 | 4.3 |
| electrons | 900 | 18.4 | 5.24 | 32.52 | 24.10 | 8.5 | 3.9 |

The model takes one round, parabolic band, with its mass at 300 K in every row, and one phonon, and leaves out the short-range pull of the lattice, which can trap a carrier even where the radius is large. Unlike the Boltzmann solver below, it allows for a collision that only deflects a carrier slightly, and doesn't follow hot carriers into other parts of the bands.

### Deformation potentials

A sound wave scatters a carrier by moving its level. So the cell was stretched and sheared by 1% in each of the six ways, which takes 6 distinct runs, and every level was followed on a 4×4×3 mesh, without spin–orbit coupling. The atoms shift with each strain, as they would in a sound wave, by the linear response of the potential PET-MAD, at most 0.034 Å here. Without rVV10 the cell isn't quite at rest, so a strain can lower the energy. A periodic cell has no vacuum to measure from, so levels are measured from the mean electrostatic potential at the atoms' cores. The table has the highest valence and lowest conduction levels on that mesh.

For the unstrained cell VASP printed:

```
       N       E                     dE             d eps       ncg     rms          rms(c)
DAV:   1    -0.305913597099E+03   -0.30591E+03   -0.63693E+00 12384   0.147E+01    0.252E+00
DAV:   2    -0.305828837042E+03    0.84760E-01   -0.44278E-01 12888   0.627E+00    0.129E+00
DAV:   3    -0.305825716415E+03    0.31206E-02   -0.98199E-02 12776   0.172E+00    0.690E-01
DAV:   4    -0.305824991402E+03    0.72501E-03   -0.10144E-02 13864   0.774E-01    0.252E-01
DAV:   5    -0.305824302401E+03    0.68900E-03   -0.26697E-03 14656   0.411E-01    0.553E-02
DAV:   6    -0.305824437826E+03   -0.13542E-03   -0.81922E-04 10032   0.210E-01    0.335E-02
DAV:   7    -0.305824426277E+03    0.11549E-04   -0.66413E-05  5976   0.103E-01    0.154E-02
DAV:   8    -0.305824421241E+03    0.50365E-05   -0.35460E-05  6192   0.659E-02
   1 F= -.30582442E+03 E0= -.30582442E+03  d E =-.932273E-17
```

Its potentials at the cores, in eV, are B −31.9937, B −31.9396, B −31.9344, B −31.9973, O −121.5069, O −121.5104, F −120.3419, F −120.1647, F −120.1662, F −120.3388, F −118.7935, F −118.7506, F −120.2093, F −120.2365, F −120.2323, F −120.2106, F −120.2730, F −120.1185, F −120.1151, F −120.2723, F −118.7422, F −118.7828, Ag −94.4188, Ag −94.4220, Ag −94.7458, Ag −94.5280, Ag −94.4983, Ag −94.5723, Ag −94.5698 and Ag −94.5038. A shift in the table is the change in a level less the change in their mean.

| Strain | Energy change (meV) | Core potential (eV) | Valence top (eV) | Conduction bottom (eV) | Top's shift (meV) | Bottom's shift (meV) |
| --- | --- | --- | --- | --- | --- | --- |
| none | 0.0 | −101.4963 | 2.3959 | 3.8269 | 0.0 | 0.0 |
| +xx | −17.7 | −101.5715 | 2.2568 | 3.7034 | −63.9 | −48.3 |
| +yy | −18.0 | −101.5736 | 2.2831 | 3.7273 | −35.5 | −22.3 |
| +zz | −26.4 | −101.5740 | 2.2543 | 3.7012 | −63.9 | −48.0 |
| +yz | 0.3 | −101.4962 | 2.3993 | 3.8279 | +3.3 | +0.9 |
| +xz | −0.5 | −101.4956 | 2.3936 | 3.8236 | −3.0 | −4.0 |
| +xy | 2.3 | −101.4964 | 2.4042 | 3.8328 | +8.4 | +6.0 |

A deformation potential is the size of a level's shift over the strain. AMSET takes each level's own. To sum them up, each level counts by exp(−ΔE/30 meV), where ΔE is its distance from the edge. These levels have 99% of the weight at the holes' edge, with their potentials in eV:

| Level | k | ΔE (meV) | Weight | xx | yy | zz | yz | xz | xy |
| --- | --- | --- | --- | --- | --- | --- | --- | --- | --- |
| V1 | (0, 0, 0.333) | 0 | 0.284 | 6.39 | 3.55 | 6.39 | 0.33 | 0.30 | 0.84 |
| V1 | (0, 0, −0.333) | 0 | 0.284 | 6.39 | 3.55 | 6.39 | 0.33 | 0.30 | 0.84 |
| V1 | (0, 0, 0) | 2 | 0.270 | 6.32 | 3.49 | 6.31 | 0.28 | 0.33 | 0.91 |
| V1 | (0, 0.25, 0.333) | 73 | 0.025 | 5.98 | 3.50 | 5.90 | 0.19 | 0.21 | 0.83 |
| V1 | (0, −0.25, −0.333) | 73 | 0.025 | 5.98 | 3.50 | 5.90 | 0.19 | 0.21 | 0.83 |
| V1 | (0, 0.25, 0) | 75 | 0.023 | 6.00 | 3.47 | 5.91 | 0.22 | 0.21 | 0.85 |
| V1 | (0, −0.25, 0) | 75 | 0.023 | 6.00 | 3.47 | 5.91 | 0.22 | 0.21 | 0.85 |
| V1 | (0, 0.25, −0.333) | 76 | 0.023 | 6.01 | 3.50 | 5.89 | 0.24 | 0.19 | 0.84 |
| V1 | (0, −0.25, 0.333) | 76 | 0.023 | 6.01 | 3.50 | 5.89 | 0.24 | 0.19 | 0.84 |
| V1 | (0.25, 0, 0) | 149 | 0.002 | 5.55 | 3.55 | 6.18 | 0.06 | 0.28 | 1.04 |
| V1 | (−0.25, 0, 0) | 149 | 0.002 | 5.55 | 3.55 | 6.18 | 0.06 | 0.28 | 1.04 |
| V1 | (0.25, 0, 0.333) | 152 | 0.002 | 5.68 | 3.62 | 6.34 | 0.17 | 0.24 | 1.00 |
| V1 | (0.25, 0, −0.333) | 152 | 0.002 | 5.66 | 3.55 | 6.26 | 0.11 | 0.23 | 1.01 |
| V1 | (−0.25, 0, 0.333) | 152 | 0.002 | 5.66 | 3.55 | 6.26 | 0.11 | 0.23 | 1.01 |
| V1 | (−0.25, 0, −0.333) | 152 | 0.002 | 5.68 | 3.62 | 6.34 | 0.17 | 0.24 | 1.00 |

The mean over all the levels is:

```
    6.29     0.86     0.29
    0.86     3.52     0.30
    0.29     0.30     6.28
```

These levels have 100% of the weight at the electrons' edge, with their potentials in eV:

| Level | k | ΔE (meV) | Weight | xx | yy | zz | yz | xz | xy |
| --- | --- | --- | --- | --- | --- | --- | --- | --- | --- |
| C1 | (0, 0, 0) | 0 | 1.000 | 4.83 | 2.23 | 4.80 | 0.09 | 0.40 | 0.60 |

### Mobility from the Boltzmann equation

AMSET 0.6.0 sums each state's rate of scattering into all the others, weighted by the overlaps of their orbitals (from the strained runs' mesh, without spin–orbit coupling), and then solves the Boltzmann equation with each state's own time. It counts polar optical phonons, from the permittivities and the one effective phonon above; sound waves, from the deformation potentials and the elastic constants; and ionised dopants, screened by the carriers. The carriers aren't allowed to screen the phonons' fields. To shorten its table of energies, AMSET is given a gap of 25 kT at most, which shows in the Fermi levels that it prints and lets heat excite too many carriers. That can spoil the conductivity and the Seebeck coefficient of the lightest doping, of which only the mobility is used. The elastic constants from the calculation of the elasticity, in GPa, were:

```
   90.0    42.9    54.2     0.9     0.8    -3.2
   42.9    71.6    39.4    -0.4     0.0     1.7
   54.2    39.4    91.1     1.6     1.9    -3.1
    0.9    -0.4     1.6     9.6     0.2    -0.6
    0.8     0.0     1.9     0.2     7.5     0.0
   -3.2     1.7    -3.1    -0.6     0.0     3.7
```

For holes at 300 K the rates were summed on a 19×19×13 mesh. Its first doping is so light that it stands for the pure crystal, and a negative one means electrons. AMSET printed:

```
DOS parameters:
  ├── emin: -0.55 eV
  ├── emax: 1.12 eV
  ├── dos weight: 2
  └── n points: 388
Generating tetrahedral DOS:
  └── time: 0.6262 s
Intrinsic DOS Fermi level: 0.3231 eV
Calculated Fermi levels:
  conc [cm⁻³]    temp [K]    E_fermi [eV]
-------------  ----------  --------------
     1.00e+15         300          0.3182
     3.00e+17         300          0.1714
     1.00e+18         300          0.1402
     3.00e+18         300          0.1117
     1.00e+19         300          0.0802
     3.00e+19         300          0.0508
     1.00e+20         300          0.0160
     3.00e+20         300         -0.0234
     1.00e+21         300         -0.0959
Calculated Fermi–Dirac cut-offs:
  ├── min: -0.332 eV
  └── max: 0.812 eV
Scattering mechanisms to be calculated: ADP, IMP, POP
Initializing deformation potential interpolator
Inverse screening length (β) and impurity concentration (Nᵢᵢ):
  conc [cm⁻³]    temp [K]    β² [a₀⁻²]    Nᵢᵢ [cm⁻³]
-------------  ----------  -----------  ------------
     1.00e+15         300     1.71e-07      1.00e+15
     3.00e+17         300     4.87e-05      3.00e+17
     1.00e+18         300     1.62e-04      1.00e+18
     3.00e+18         300     4.84e-04      3.00e+18
     1.00e+19         300     1.59e-03      1.00e+19
     3.00e+19         300     4.60e-03      3.00e+19
     1.00e+20         300     1.35e-02      1.00e+20
     3.00e+20         300     2.93e-02      3.00e+20
     1.00e+21         300     5.09e-02      1.00e+21
Initializing POP scattering
  ├── average N_po: 1.0172
  ├── ω_po: 26.89 2π THz
  └── ħω: 0.0177 eV
Forking 16 processes to calculate scattering
  └── time: 0.6998 s
Scattering information:
  └── # ir k-points: 2347
Calculating rates for spin-up band 1
  ├── # k-points within Fermi–Dirac cut-offs: 0
  └── time: 0.0020 s
Calculating rates for spin-up band 2
  ├── # k-points within Fermi–Dirac cut-offs: 0
  └── time: 0.0016 s
Calculating rates for spin-up band 3
  ├── # k-points within Fermi–Dirac cut-offs: 1630
  └── time: 268.9938 s
Calculating rates for spin-up band 4
  ├── # k-points within Fermi–Dirac cut-offs: 4671
  └── time: 773.6977 s
Calculating rates for spin-up band 5
  ├── # k-points within Fermi–Dirac cut-offs: 4693
  └── time: 552.8309 s
Calculating rates for spin-up band 6
  ├── # k-points within Fermi–Dirac cut-offs: 185
  └── time: 4.2199 s
Interpolating missing scattering rates
  └── time: 0.1228 s
Filling scattering rates [s⁻¹] outside FD cutoffs with:
  conc [cm⁻³]    temp [K]       ADP       IMP       POP
-------------  ----------  --------  --------  --------
     1.00e+15         300  1.97e+14  3.35e+11  1.74e+15
     3.00e+17         300  1.97e+14  6.70e+12  1.74e+15
     1.00e+18         300  1.97e+14  1.30e+13  1.74e+15
     3.00e+18         300  1.97e+14  2.40e+13  1.74e+15
     1.00e+19         300  1.97e+14  4.48e+13  1.74e+15
     3.00e+19         300  1.97e+14  7.15e+13  1.74e+15
     1.00e+20         300  1.97e+14  1.06e+14  1.74e+15
     3.00e+20         300  1.97e+14  1.54e+14  1.74e+15
     1.00e+21         300  1.97e+14  2.79e+14  1.74e+15
Calculating conductivity, Seebeck, and electronic thermal conductivity
  └── time: 0.4574 s
Calculating overall mobility
  └── time: 0.4504 s
Average conductivity (σ), Seebeck (S) and mobility (μ) results:
  conc [cm⁻³]    temp [K]    σ [S/m]    S [µV/K]    μ [cm²/Vs]
-------------  ----------  ---------  ----------  ------------
     1.00e+15         300   1.01e-02   -2.17e+01           0.4
     3.00e+17         300   2.10e+00    7.60e+02           0.4
     1.00e+18         300   6.92e+00    6.59e+02           0.4
     3.00e+18         300   2.05e+01    5.66e+02           0.4
     1.00e+19         300   6.67e+01    4.66e+02           0.4
     3.00e+19         300   1.95e+02    3.76e+02           0.4
     1.00e+20         300   6.29e+02    2.84e+02           0.4
     3.00e+20         300   1.82e+03    2.14e+02           0.4
     1.00e+21         300   5.35e+03    1.25e+02           0.3
```

Without the dopants' scattering, the mobility that it returned for the pure crystal is, in cm²/(V s):

```
    0.96    -0.13     0.00
   -0.13     0.36    -0.01
    0.00    -0.01     0.00
```

Its mean is 0.441, and a coarser mesh of 15×15×9 gives 0.484. Single entries are less sure, and any that symmetry forbids come from the mesh. By how much the mobility falls as each cause's rates rise, the scattering is 88% by polar optical phonons and 12% by sound waves' deformation of the bands. With a mass of 2.88 mₑ the time between collisions is τ = μm/e = 0.72 fs. The thermal speed √(3kT/m) is 0.69 Å/fs, so the free path is 0.50 Å. That is no more than an atomic spacing, so the Boltzmann equation has failed here, and the value shows only that the mobility is low. AMSET's two meshes together took 2031 s on 16 CPUs (Intel Xeon).

| Holes per cm³ | Fermi level into the band (eV) | μ xx | μ yy | μ zz | Mean μ | Mean without the dopants' scattering |
| --- | --- | --- | --- | --- | --- | --- |
| 3×10¹⁷ | −0.171 | 0.955 | 0.352 | 0.00111 | 0.436 | 0.441 |
| 10¹⁸ | −0.140 | 0.947 | 0.348 | 0.00110 | 0.432 | 0.441 |
| 3×10¹⁸ | −0.112 | 0.933 | 0.343 | 0.00107 | 0.426 | 0.440 |
| 10¹⁹ | −0.080 | 0.911 | 0.336 | 0.00104 | 0.416 | 0.438 |
| 3×10¹⁹ | −0.051 | 0.889 | 0.328 | 0.00100 | 0.406 | 0.434 |
| 10²⁰ | −0.016 | 0.863 | 0.315 | 9.57×10⁻⁴ | 0.393 | 0.422 |
| 3×10²⁰ | +0.023 | 0.838 | 0.296 | 0.00100 | 0.378 | 0.407 |
| 10²¹ | +0.096 | 0.755 | 0.245 | 0.00236 | 0.334 | 0.370 |

For holes at 600 K the rates were summed on a 17×17×11 mesh. Its first doping is so light that it stands for the pure crystal, and a negative one means electrons. AMSET printed:

```
Average conductivity (σ), Seebeck (S) and mobility (μ) results:
  conc [cm⁻³]    temp [K]    σ [S/m]    S [µV/K]    μ [cm²/Vs]
-------------  ----------  ---------  ----------  ------------
     1.00e+15         600   1.19e-02   -7.13e+02           0.2
     3.00e+17         600   8.16e-01    8.69e+02           0.2
     1.00e+18         600   2.71e+00    7.68e+02           0.2
     3.00e+18         600   8.10e+00    6.73e+02           0.2
     1.00e+19         600   2.67e+01    5.70e+02           0.2
     3.00e+19         600   7.88e+01    4.76e+02           0.2
     1.00e+20         600   2.55e+02    3.72e+02           0.2
     3.00e+20         600   7.19e+02    2.76e+02           0.1
     1.00e+21         600   1.94e+03    1.66e+02           0.1
```

Without the dopants' scattering, the mobility that it returned for the pure crystal is, in cm²/(V s):

```
    0.38    -0.05     0.00
   -0.05     0.13     0.00
    0.00     0.00     0.00
```

Its mean is 0.170, and a coarser mesh of 13×13×9 gives 0.176. By how much the mobility falls as each cause's rates rise, the scattering is 89% by polar optical phonons and 11% by sound waves' deformation of the bands. With a mass of 3.65 mₑ the time between collisions is τ = μm/e = 0.35 fs. The thermal speed √(3kT/m) is 0.87 Å/fs, so the free path is 0.31 Å. That is no more than an atomic spacing, so the Boltzmann equation has failed here, and the value shows only that the mobility is low. AMSET's two meshes together took 1552 s on 16 CPUs (Intel Xeon @ 2.80GHz).

| Holes per cm³ | Fermi level into the band (eV) | μ xx | μ yy | μ zz | Mean μ | Mean without the dopants' scattering |
| --- | --- | --- | --- | --- | --- | --- |
| 3×10¹⁷ | −0.388 | 0.381 | 0.127 | 0.00203 | 0.170 | 0.170 |
| 10¹⁸ | −0.326 | 0.380 | 0.126 | 0.00202 | 0.169 | 0.170 |
| 3×10¹⁸ | −0.269 | 0.378 | 0.125 | 0.00201 | 0.168 | 0.170 |
| 10¹⁹ | −0.206 | 0.374 | 0.124 | 0.00199 | 0.167 | 0.170 |
| 3×10¹⁹ | −0.149 | 0.368 | 0.122 | 0.00199 | 0.164 | 0.169 |
| 10²⁰ | −0.084 | 0.357 | 0.118 | 0.00203 | 0.159 | 0.166 |
| 3×10²⁰ | −0.020 | 0.336 | 0.110 | 0.00224 | 0.150 | 0.157 |
| 10²¹ | +0.067 | 0.275 | 0.0863 | 0.00311 | 0.121 | 0.128 |

For holes at 900 K the rates were summed on a 15×15×9 mesh. Its first doping is so light that it stands for the pure crystal, and a negative one means electrons. AMSET printed:

```
Average conductivity (σ), Seebeck (S) and mobility (μ) results:
  conc [cm⁻³]    temp [K]    σ [S/m]    S [µV/K]    μ [cm²/Vs]
-------------  ----------  ---------  ----------  ------------
     1.00e+15         900   1.80e-02   -9.98e+02           0.1
     3.00e+17         900   3.72e-01    8.86e+02           0.1
     1.00e+18         900   1.24e+00    7.87e+02           0.1
     3.00e+18         900   3.70e+00    6.93e+02           0.1
     1.00e+19         900   1.22e+01    5.89e+02           0.1
     3.00e+19         900   3.62e+01    4.95e+02           0.1
     1.00e+20         900   1.17e+02    3.91e+02           0.1
     3.00e+20         900   3.29e+02    2.95e+02           0.1
     1.00e+21         900   9.10e+02    1.89e+02           0.1
```

Without the dopants' scattering, the mobility that it returned for the pure crystal is, in cm²/(V s):

```
    0.18    -0.03     0.00
   -0.03     0.05     0.00
    0.00     0.00     0.00
```

Its mean is 0.0775, and a coarser mesh of 11×11×7 gives 0.0765. By how much the mobility falls as each cause's rates rise, the scattering is 89% by polar optical phonons and 11% by sound waves' deformation of the bands. With a mass of 5.23 mₑ the time between collisions is τ = μm/e = 0.23 fs. The thermal speed √(3kT/m) is 0.88 Å/fs, so the free path is 0.20 Å. That is no more than an atomic spacing, so the Boltzmann equation has failed here, and the value shows only that the mobility is low. AMSET's two meshes together took 911 s on 16 CPUs (AMD EPYC).

| Holes per cm³ | Fermi level into the band (eV) | μ xx | μ yy | μ zz | Mean μ | Mean without the dopants' scattering |
| --- | --- | --- | --- | --- | --- | --- |
| 3×10¹⁷ | −0.633 | 0.175 | 0.0544 | 0.00239 | 0.0773 | 0.0775 |
| 10¹⁸ | −0.539 | 0.175 | 0.0542 | 0.00238 | 0.0772 | 0.0775 |
| 3×10¹⁸ | −0.454 | 0.174 | 0.0540 | 0.00237 | 0.0769 | 0.0774 |
| 10¹⁹ | −0.361 | 0.173 | 0.0536 | 0.00235 | 0.0763 | 0.0773 |
| 3×10¹⁹ | −0.275 | 0.170 | 0.0528 | 0.00233 | 0.0752 | 0.0769 |
| 10²⁰ | −0.180 | 0.165 | 0.0513 | 0.00233 | 0.0729 | 0.0754 |
| 3×10²⁰ | −0.090 | 0.155 | 0.0481 | 0.00240 | 0.0685 | 0.0715 |
| 10²¹ | +0.019 | 0.128 | 0.0394 | 0.00269 | 0.0568 | 0.0597 |

For electrons at 300 K the rates were summed on a 39×39×25 mesh. Its first doping is so light that it stands for the pure crystal, and a negative one means electrons. AMSET printed:

```
DOS parameters:
  ├── emin: -0.32 eV
  ├── emax: 1.38 eV
  ├── dos weight: 2
  └── n points: 395
Generating tetrahedral DOS:
  └── time: 1.5331 s
Intrinsic DOS Fermi level: 0.3231 eV
Calculated Fermi levels:
  conc [cm⁻³]    temp [K]    E_fermi [eV]
-------------  ----------  --------------
    -1.00e+15         300          0.4079
    -3.00e+17         300          0.5547
    -1.00e+18         300          0.5864
    -3.00e+18         300          0.6164
    -1.00e+19         300          0.6531
    -3.00e+19         300          0.6966
    -1.00e+20         300          0.7750
    -3.00e+20         300          0.9101
Calculated Fermi–Dirac cut-offs:
  ├── min: -0.056 eV
  └── max: 1.158 eV
Scattering mechanisms to be calculated: ADP, IMP, POP
Initializing deformation potential interpolator
Inverse screening length (β) and impurity concentration (Nᵢᵢ):
  conc [cm⁻³]    temp [K]    β² [a₀⁻²]    Nᵢᵢ [cm⁻³]
-------------  ----------  -----------  ------------
    -1.00e+15         300     1.73e-07      1.00e+15
    -3.00e+17         300     4.83e-05      3.00e+17
    -1.00e+18         300     1.58e-04      1.00e+18
    -3.00e+18         300     4.46e-04      3.00e+18
    -1.00e+19         300     1.25e-03      1.00e+19
    -3.00e+19         300     2.63e-03      3.00e+19
    -1.00e+20         300     4.75e-03      1.00e+20
    -3.00e+20         300     7.65e-03      3.00e+20
Initializing POP scattering
  ├── average N_po: 1.0172
  ├── ω_po: 26.89 2π THz
  └── ħω: 0.0177 eV
Forking 16 processes to calculate scattering
  └── time: 1.0942 s
Scattering information:
  └── # ir k-points: 19013
Calculating rates for spin-up band 1
  ├── # k-points within Fermi–Dirac cut-offs: 7277
  └── time: 659.9096 s
Calculating rates for spin-up band 2
  ├── # k-points within Fermi–Dirac cut-offs: 7531
  └── time: 825.6573 s
Interpolating missing scattering rates
  └── time: 0.0942 s
Filling scattering rates [s⁻¹] outside FD cutoffs with:
  conc [cm⁻³]    temp [K]       ADP       IMP       POP
-------------  ----------  --------  --------  --------
    -1.00e+15         300  4.38e+13  5.26e+10  7.23e+14
    -3.00e+17         300  4.38e+13  1.48e+12  7.23e+14
    -1.00e+18         300  4.38e+13  3.39e+12  7.23e+14
    -3.00e+18         300  4.38e+13  7.26e+12  7.23e+14
    -1.00e+19         300  4.38e+13  1.62e+13  7.23e+14
    -3.00e+19         300  4.38e+13  3.36e+13  7.22e+14
    -1.00e+20         300  4.38e+13  7.79e+13  7.21e+14
    -3.00e+20         300  4.38e+13  1.66e+14  7.20e+14
Calculating conductivity, Seebeck, and electronic thermal conductivity
  └── time: 0.6035 s
Calculating overall mobility
  └── time: 0.3874 s
Average conductivity (σ), Seebeck (S) and mobility (μ) results:
  conc [cm⁻³]    temp [K]    σ [S/m]    S [µV/K]    μ [cm²/Vs]
-------------  ----------  ---------  ----------  ------------
    -1.00e+15         300   9.80e-02   -9.92e+02           5.9
    -3.00e+17         300   2.78e+01   -5.13e+02           5.8
    -1.00e+18         300   9.10e+01   -4.12e+02           5.7
    -3.00e+18         300   2.66e+02   -3.21e+02           5.5
    -1.00e+19         300   8.52e+02   -2.28e+02           5.3
    -3.00e+19         300   2.47e+03   -1.51e+02           5.1
    -1.00e+20         300   8.12e+03   -8.38e+01           5.1
    -3.00e+20         300   2.33e+04   -4.04e+01           4.8
```

Without the dopants' scattering, the mobility that it returned for the pure crystal is, in cm²/(V s):

```
    6.89    -0.62     0.34
   -0.62     5.43    -0.06
    0.34    -0.06     5.40
```

Its mean is 5.91, and a coarser mesh of 29×29×19 gives 6.24. By how much the mobility falls as each cause's rates rise, the scattering is 99% by polar optical phonons and 1% by sound waves' deformation of the bands. With a mass of 0.589 mₑ the time between collisions is τ = μm/e = 2.0 fs. The thermal speed √(3kT/m) is 1.5 Å/fs, so the free path is 3.0 Å. That is only a few atomic spacings, so band transport is doubtful here. AMSET's two meshes together took 1867 s on 16 CPUs (AMD EPYC).

| Electrons per cm³ | Fermi level into the band (eV) | μ xx | μ yy | μ zz | Mean μ | Mean without the dopants' scattering |
| --- | --- | --- | --- | --- | --- | --- |
| 3×10¹⁷ | −0.092 | 6.74 | 5.31 | 5.29 | 5.78 | 5.89 |
| 10¹⁸ | −0.060 | 6.63 | 5.22 | 5.19 | 5.68 | 5.85 |
| 3×10¹⁸ | −0.030 | 6.46 | 5.10 | 5.05 | 5.54 | 5.77 |
| 10¹⁹ | +0.007 | 6.21 | 4.92 | 4.82 | 5.32 | 5.58 |
| 3×10¹⁹ | +0.050 | 6.02 | 4.80 | 4.59 | 5.14 | 5.45 |
| 10²⁰ | +0.129 | 6.00 | 4.86 | 4.34 | 5.07 | 5.53 |
| 3×10²⁰ | +0.264 | 5.92 | 4.95 | 3.64 | 4.84 | 5.53 |

For electrons at 600 K the rates were summed on a 29×29×19 mesh. Its first doping is so light that it stands for the pure crystal, and a negative one means electrons. AMSET printed:

```
Average conductivity (σ), Seebeck (S) and mobility (μ) results:
  conc [cm⁻³]    temp [K]    σ [S/m]    S [µV/K]    μ [cm²/Vs]
-------------  ----------  ---------  ----------  ------------
    -1.00e+15         600   5.56e-02   -1.03e+03           2.8
    -3.00e+17         600   1.35e+01   -6.17e+02           2.8
    -1.00e+18         600   4.48e+01   -5.14e+02           2.8
    -3.00e+18         600   1.33e+02   -4.21e+02           2.8
    -1.00e+19         600   4.39e+02   -3.20e+02           2.7
    -3.00e+19         600   1.29e+03   -2.32e+02           2.7
    -1.00e+20         600   4.22e+03   -1.44e+02           2.6
    -3.00e+20         600   1.19e+04   -7.65e+01           2.5
```

Without the dopants' scattering, the mobility that it returned for the pure crystal is, in cm²/(V s):

```
    3.36    -0.30     0.14
   -0.30     2.66    -0.02
    0.14    -0.02     2.44
```

Its mean is 2.82, and a coarser mesh of 23×23×15 gives 2.93. By how much the mobility falls as each cause's rates rise, the scattering is 98% by polar optical phonons and 2% by sound waves' deformation of the bands. With a mass of 0.608 mₑ the time between collisions is τ = μm/e = 0.97 fs. The thermal speed √(3kT/m) is 2.1 Å/fs, so the free path is 2.1 Å. That is no more than an atomic spacing, so the Boltzmann equation has failed here, and the value shows only that the mobility is low. AMSET's two meshes together took 767 s on 16 CPUs (AMD EPYC).

| Electrons per cm³ | Fermi level into the band (eV) | μ xx | μ yy | μ zz | Mean μ | Mean without the dopants' scattering |
| --- | --- | --- | --- | --- | --- | --- |
| 3×10¹⁷ | −0.239 | 3.34 | 2.64 | 2.43 | 2.81 | 2.82 |
| 10¹⁸ | −0.176 | 3.33 | 2.63 | 2.42 | 2.79 | 2.82 |
| 3×10¹⁸ | −0.118 | 3.30 | 2.62 | 2.40 | 2.77 | 2.81 |
| 10¹⁹ | −0.052 | 3.27 | 2.60 | 2.36 | 2.74 | 2.80 |
| 3×10¹⁹ | +0.015 | 3.22 | 2.57 | 2.29 | 2.69 | 2.77 |
| 10²⁰ | +0.112 | 3.18 | 2.58 | 2.14 | 2.63 | 2.75 |
| 3×10²⁰ | +0.255 | 3.10 | 2.57 | 1.76 | 2.48 | 2.65 |

For electrons at 900 K the rates were summed on a 25×25×15 mesh. Its first doping is so light that it stands for the pure crystal, and a negative one means electrons. AMSET printed:

```
Average conductivity (σ), Seebeck (S) and mobility (μ) results:
  conc [cm⁻³]    temp [K]    σ [S/m]    S [µV/K]    μ [cm²/Vs]
-------------  ----------  ---------  ----------  ------------
    -1.00e+15         900   4.54e-02   -1.03e+03           1.8
    -3.00e+17         900   8.84e+00   -6.71e+02           1.8
    -1.00e+18         900   2.94e+01   -5.68e+02           1.8
    -3.00e+18         900   8.79e+01   -4.74e+02           1.8
    -1.00e+19         900   2.91e+02   -3.72e+02           1.8
    -3.00e+19         900   8.61e+02   -2.80e+02           1.8
    -1.00e+20         900   2.79e+03   -1.85e+02           1.7
    -3.00e+20         900   7.86e+03   -1.08e+02           1.6
```

Without the dopants' scattering, the mobility that it returned for the pure crystal is, in cm²/(V s):

```
    2.24    -0.21     0.08
   -0.21     1.80    -0.02
    0.08    -0.02     1.49
```

Its mean is 1.84, and a coarser mesh of 19×19×13 gives 1.91. By how much the mobility falls as each cause's rates rise, the scattering is 97% by polar optical phonons and 3% by sound waves' deformation of the bands. With a mass of 0.632 mₑ the time between collisions is τ = μm/e = 0.66 fs. The thermal speed √(3kT/m) is 2.5 Å/fs, so the free path is 1.7 Å. That is no more than an atomic spacing, so the Boltzmann equation has failed here, and the value shows only that the mobility is low. AMSET's two meshes together took 419 s on 16 CPUs (AMD EPYC).

| Electrons per cm³ | Fermi level into the band (eV) | μ xx | μ yy | μ zz | Mean μ | Mean without the dopants' scattering |
| --- | --- | --- | --- | --- | --- | --- |
| 3×10¹⁷ | −0.408 | 2.24 | 1.79 | 1.49 | 1.84 | 1.84 |
| 10¹⁸ | −0.314 | 2.23 | 1.79 | 1.48 | 1.84 | 1.84 |
| 3×10¹⁸ | −0.228 | 2.22 | 1.78 | 1.48 | 1.83 | 1.84 |
| 10¹⁹ | −0.132 | 2.21 | 1.78 | 1.46 | 1.81 | 1.84 |
| 3×10¹⁹ | −0.038 | 2.19 | 1.76 | 1.42 | 1.79 | 1.82 |
| 10²⁰ | +0.083 | 2.16 | 1.75 | 1.32 | 1.74 | 1.80 |
| 3×10²⁰ | +0.239 | 2.10 | 1.74 | 1.07 | 1.63 | 1.71 |

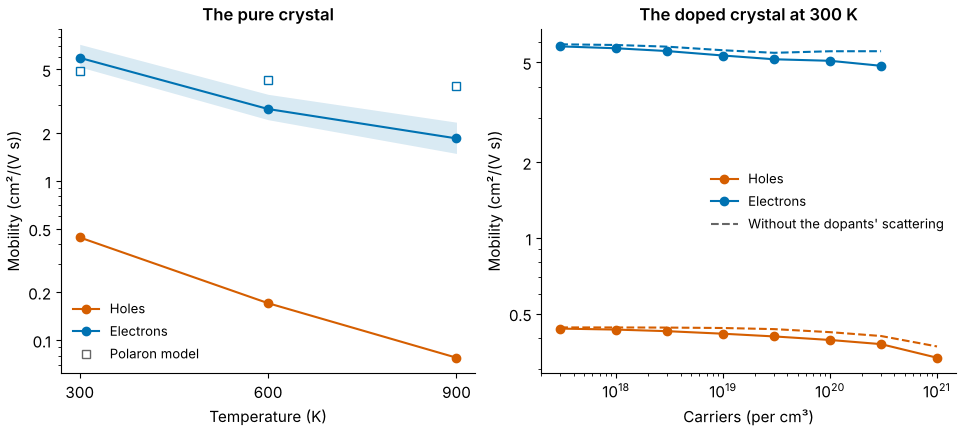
The mobility of holes and electrons in Ag4B2OF8 (S38), from the Boltzmann equation with calculated scattering rates. Lines are means over the three directions, and the shading on the left runs from the worst direction to the best. The holes have no shading, as their mass is over 3 along two axes. Open squares are the polaron model's values, which count polar phonons alone and keep the mass at 300 K. On the right each carrier comes from one singly charged dopant. The free path is too short for the Boltzmann equation for holes at 300, 600 and 900 K, and for electrons at 600 and 900 K.

### Rates of scattering

A carrier can emit a polar phonon only once it has that much energy, so that rate steps up there. Dopants scatter slow carriers most.

At 300 K AMSET returned these rates for holes, per ps, averaged over the states in each range of energy. The dopants' are for 10¹⁹ per cm³.

| Energy from the edge (eV) | States | Deformation | Dopants | Polar phonons |
| --- | --- | --- | --- | --- |
| 0.006 | 73 | 148 | 234 | 749 |
| 0.014 | 84 | 158 | 132 | 709 |
| 0.024 | 40 | 168 | 66.7 | 1660 |
| 0.034 | 144 | 161 | 49.2 | 1770 |
| 0.043 | 36 | 155 | 23.4 | 1640 |
| 0.053 | 98 | 141 | 34.8 | 1540 |
| 0.066 | 98 | 160 | 18.7 | 1450 |
| 0.073 | 90 | 150 | 17.8 | 1430 |
| 0.084 | 84 | 127 | 21.1 | 1360 |
| 0.091 | 72 | 133 | 18.5 | 1360 |
| 0.103 | 72 | 134 | 16.2 | 1310 |
| 0.113 | 118 | 134 | 12.4 | 1280 |
| 0.121 | 110 | 141 | 13.2 | 1280 |
| 0.131 | 126 | 129 | 11.1 | 1250 |
| 0.140 | 68 | 98.6 | 18.8 | 1290 |
| 0.150 | 128 | 114 | 13.3 | 1280 |
| 0.161 | 132 | 129 | 9.32 | 1320 |
| 0.170 | 186 | 127 | 40.4 | 1400 |
| 0.180 | 174 | 132 | 53.9 | 1290 |
| 0.190 | 158 | 135 | 93.7 | 1320 |
| 0.199 | 272 | 151 | 68.9 | 1450 |
| 0.208 | 348 | 243 | 172 | 1220 |
| 0.218 | 404 | 216 | 93.4 | 1530 |
| 0.228 | 362 | 198 | 77.4 | 1670 |

At 300 K AMSET returned these rates for electrons, per ps, averaged over the states in each range of energy. The dopants' are for 10¹⁹ per cm³.

| Energy from the edge (eV) | States | Deformation | Dopants | Polar phonons |
| --- | --- | --- | --- | --- |
| 0.006 | 13 | 1.44 | 74.1 | 300 |
| 0.015 | 22 | 2.58 | 61.5 | 284 |
| 0.023 | 34 | 3.63 | 53.6 | 446 |
| 0.033 | 30 | 4.21 | 37.5 | 572 |
| 0.043 | 54 | 5.14 | 33.9 | 593 |
| 0.053 | 46 | 5.81 | 26.2 | 603 |
| 0.063 | 50 | 6.40 | 23.8 | 598 |
| 0.073 | 62 | 6.98 | 20.6 | 588 |
| 0.083 | 66 | 7.87 | 18.1 | 586 |
| 0.093 | 58 | 8.35 | 16.2 | 581 |
| 0.102 | 66 | 8.76 | 15.2 | 572 |
| 0.112 | 68 | 9.31 | 13.6 | 564 |
| 0.121 | 88 | 10.2 | 12.5 | 561 |
| 0.131 | 82 | 10.6 | 11.5 | 556 |
| 0.141 | 56 | 11.3 | 11.0 | 548 |
| 0.150 | 94 | 11.3 | 9.93 | 543 |
| 0.160 | 110 | 12.5 | 9.43 | 539 |
| 0.170 | 84 | 12.9 | 8.81 | 534 |
| 0.179 | 88 | 13.9 | 8.37 | 530 |
| 0.190 | 96 | 13.5 | 7.87 | 525 |
| 0.199 | 106 | 14.6 | 7.47 | 522 |
| 0.208 | 98 | 14.8 | 7.12 | 518 |
| 0.218 | 108 | 15.8 | 6.76 | 514 |
| 0.228 | 128 | 16.4 | 6.56 | 512 |

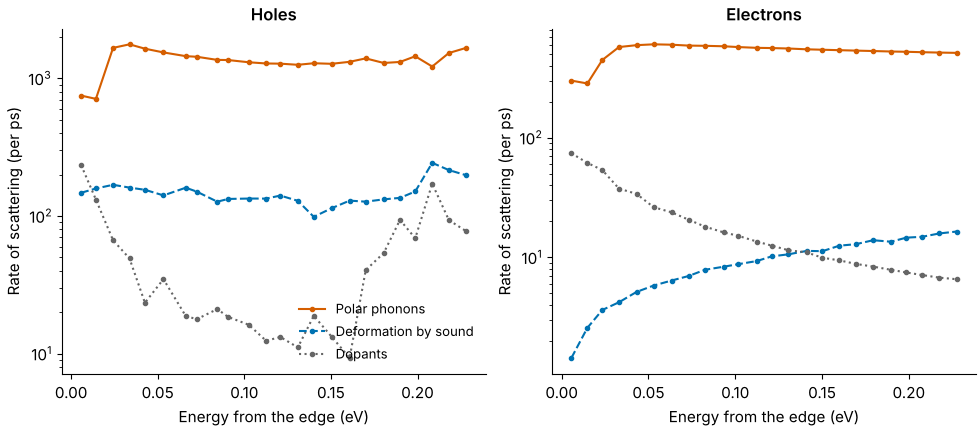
The rates at which holes and electrons in Ag4B2OF8 (S38) are scattered at 300 K, by cause, averaged over the states at each energy. The dopants' rate is for the doping that the table gives.

### The undoped crystal, and its dopants

A band holds carriers as N = 2(m kT/2πħ²)^(3/2) levels at its edge would, with m the density-of-states mass above. Heat then excites nᵢ = √(N_c N_v) exp(−E_g/2kT) of each kind. The gap is 1.430 + 3.369 = 4.799 eV, with the correction from the dielectric-dependent hybrid of r²SCAN, and is kept at its value for atoms at rest. The conductivity is nᵢe times the sum of the two mobilities. Hybrids differ in how much exact exchange they mix in, and so in the gap. In the calculation of this polymorph's optics, HSE06 widens it by 2.810 − 1.379 = 1.431 eV. That would multiply nᵢ at 300 K by exp((3.369 − 1.431) eV/2kT), which is about 1.9×10¹⁶, and shows how uncertain nᵢ is.

| T (K) | N_c (per cm³) | N_v (per cm³) | E_g/2kT | nᵢ (per cm³) | Fermi level above the valence top (eV) | Conductivity (S/cm) |
| --- | --- | --- | --- | --- | --- | --- |
| 300 | 1.13×10¹⁹ | 2.40×10²⁰ | 92.82 | 2.54×10⁻²¹ | 2.439 | 2.58×10⁻³⁹ |
| 600 | 3.26×10¹⁹ | 5.67×10²⁰ | 46.41 | 0.950 | 2.473 | 4.55×10⁻¹⁹ |
| 900 | 6.16×10¹⁹ | 1.08×10²¹ | 30.94 | 9.44×10⁶ | 2.511 | 2.91×10⁻¹² |

A singly charged acceptor that kept the band's shape would hold one of its holes as a hydrogen atom does. With the mean static permittivity of 12.07, it is bound by 13.606 eV × 2.88/12.07² = 269 meV, at a radius of 0.529 Å × 12.07/2.88 = 2.2 Å. That is under 5 Å, too small for this picture, so the real level depends on the dopant and is likely to be deep.

A singly charged donor that kept the band's shape would hold one of its electrons as a hydrogen atom does. With the mean static permittivity of 12.07, it is bound by 13.606 eV × 0.589/12.07² = 55.0 meV, at a radius of 0.529 Å × 12.07/0.589 = 11 Å.

Doping fills the band, which moves the absorption edge up once the Fermi level is inside it, and the free carriers reflect light below their plasma energy ħ√((σ/τ)/(ε_vac ε∞)), where ε_vac is the vacuum's permittivity. Carriers with a mass over 3 are left out. With a mean ε∞ of 2.86, at 300 K:

| Carriers | Per cm³ | Fermi level into the band (eV) | Mean σ/τ (10¹⁶ S/(m s)) | Plasma energy (eV) |
| --- | --- | --- | --- | --- |
| holes | 10¹⁸ | −0.142 | 0.977 | 0.0129 |
| holes | 10¹⁹ | −0.082 | 9.77 | 0.0409 |
| holes | 10²⁰ | −0.017 | 97.0 | 0.129 |
| holes | 10²¹ | +0.095 | 822 | 0.375 |
| electrons | 10¹⁸ | −0.062 | 4.78 | 0.0286 |
| electrons | 10¹⁹ | +0.005 | 47.6 | 0.0903 |
| electrons | 10²⁰ | +0.127 | 460 | 0.281 |

### The Hall effect

With one kind of carrier alone, a Hall measurement gives n/r in place of the carriers' density n. With one time between collisions, the factor r is 1 for a single parabolic band, and departs from it where bands are warped or where light and heavy carriers conduct together. The sums were taken on a mesh of 81×99×55. For each carrier, S is the sum of v²(−∂f/∂E) along an axis, in 1/mₑ, and A is that of the slopes times the band's curvature in the plane of two axes, in 1/mₑ². For a field along axis 3, r₃ = A₁₂/(S₁S₂), and likewise for the others. None is given where the carriers would have to move along an axis with a mass over 3, since they would hop. A time that changes with energy would raise r.

For electrons, axes 1, 2 and 3 lie along [−2 1 0], (0.09, 0.47, 0.88) and (0.32, 0.82, −0.47).

| T (K) | Per cm³ | S₁ | S₂ | S₃ | A₂₃ | A₁₃ | A₁₂ | r₁ | r₂ | r₃ |
| --- | --- | --- | --- | --- | --- | --- | --- | --- | --- | --- |
| 300 | 10¹⁷ | 2.038 | 1.548 | 1.508 | 2.336 | 3.075 | 3.157 | 1.00 | 1.00 | 1.00 |
| 300 | 10¹⁹ | 2.033 | 1.537 | 1.503 | 2.312 | 3.056 | 3.127 | 1.00 | 1.00 | 1.00 |
| 300 | 10²⁰ | 1.991 | 1.444 | 1.459 | 2.109 | 2.906 | 2.878 | 1.00 | 1.00 | 1.00 |
| 600 | 10¹⁷ | 2.003 | 1.464 | 1.470 | 2.157 | 2.946 | 2.937 | 1.00 | 1.00 | 1.00 |
| 600 | 10¹⁹ | 1.999 | 1.455 | 1.466 | 2.138 | 2.933 | 2.915 | 1.00 | 1.00 | 1.00 |
| 600 | 10²⁰ | 1.968 | 1.377 | 1.432 | 1.976 | 2.820 | 2.717 | 1.00 | 1.00 | 1.00 |
| 900 | 10¹⁷ | 1.965 | 1.358 | 1.425 | 1.947 | 2.808 | 2.686 | 1.01 | 1.00 | 1.01 |
| 900 | 10¹⁹ | 1.962 | 1.349 | 1.422 | 1.931 | 2.797 | 2.666 | 1.01 | 1.00 | 1.01 |
| 900 | 10²⁰ | 1.936 | 1.275 | 1.391 | 1.784 | 2.701 | 2.490 | 1.01 | 1.00 | 1.01 |

### Limits

A mass's error bar is its largest change when a tenth of the k-points is left out of the fit. An error bar on a value with calculated scattering is its change on a coarser mesh. That covers the sampling alone, and not the functional or the model. The holes' coupling to polar phonons is α = 11.8, and AMSET's rates are only of the first order in it, so their mobility from the Boltzmann equation is rough. The electrons' coupling to polar phonons is α = 5.3, and AMSET's rates are only of the first order in it, so their mobility from the Boltzmann equation is rough. Along [1 2 0] and (0.00, 0.02, 1.00) the holes' mass is over 3, so their motion that way would be by hopping, and band transport's values along it aren't to be believed. At 300, 600 and 900 K the holes' free path is no more than an atomic spacing, so the Boltzmann equation fails there, with all that rests on it. At 600 and 900 K the electrons' free path is no more than an atomic spacing, so the Boltzmann equation fails there, with all that rests on it. Spin–orbit coupling is left out of S38, though heavy elements make up much of a band edge in the run that relaxed the cell, so that side's mass is uncertain. Scattering by optical phonons' short-range forces, by other defects and by grain boundaries is left out, which makes a mobility too high. AMSET counts each collision with a polar phonon in full, though most only deflect a carrier slightly, which makes it too low. These mobilities are of carriers that stay in their bands. One that traps itself on a site hops in every direction, and its band's mobility then doesn't apply. AMSET can't tell whether that happens. Whether the crystal can be doped is a question for its defects.

Further known sources of error: a numerical error that none of the above covers.

## The gap against temperature of Ag4B2OF8 in polymorph S38

Structure: S38 (P1), 30 atoms

Atoms move even at 0 K, and that moves the band edges. The shift is found here by freezing the motion. In a supercell every phonon is given its root mean square amplitude at a temperature, with a random sign, and DFT gives the levels of that one arrangement. Each pattern of signs is calculated forward and reversed, which cancels every term that is odd in the displacements, and several patterns show how much is left of the cross terms between modes. The same signs serve at every temperature. Freezing the atoms is sound between levels that lie far more than a phonon's energy apart, and is rough for closer ones.

The levels are from VASP with r²SCAN+rVV10 at a cutoff of 500 eV. The density is summed at the one wave vector (¼, ¼, ¼) of the supercell, which can split degenerate levels a little, and the wave vectors of the band edges are added with no weight. The weighted point alone sets the Fermi level, so the occupations that VASP prints at the others mean nothing, and the edges are found by counting bands. Only differences from the same supercell at rest are used. A single edge's shift is measured from the cell's mean electrostatic potential, and only the gap's is free of that reference.

### The supercells and their phonons

A displaced supercell samples only the phonons whose waves fit it, so it should be wide in every direction. Among the multiples of the cell of its size, the roundest was taken, and a smaller one to show how much the size matters.

| Supercell | Atoms | Rows, in the cell's vectors | Lengths (Å) | Volume (Å³) |
| --- | --- | --- | --- | --- |
| Main | 150 | 2 1 0; 0 −1 1; −1 −2 −1 | 12.02, 12.13, 13.79 | 1836 |
| Small | 60 | −1 −1 0; 0 −1 −1; 1 0 1 | 7.06, 10.86, 10.94 | 734 |

The phonons come from PET-MAD, a potential learned from r²SCAN, which is the one meant here unless another is named, by displacements of 0.02 Å at DFT's lattice. Its atoms were first relaxed, and moved by at most 0.075 Å. The modes are then laid on DFT's own positions. The main supercell has 447 modes besides the translations, all real. Their frequencies in THz are:

```
0.61 0.61 0.65 0.65 0.71 0.80 0.80 0.87 0.87 0.94 0.97 0.97 1.02 1.02 1.06 1.08
1.08 1.15 1.15 1.20 1.20 1.22 1.22 1.23 1.23 1.25 1.27 1.27 1.27 1.27 1.31 1.31
1.31 1.39 1.39 1.42 1.42 1.44 1.47 1.47 1.48 1.49 1.49 1.52 1.52 1.53 1.53 1.55
1.62 1.62 1.64 1.64 1.65 1.65 1.65 1.68 1.70 1.70 1.73 1.73 1.74 1.75 1.75 1.79
1.79 1.83 1.88 1.88 1.88 1.88 1.88 1.92 1.94 1.97 1.97 2.02 2.02 2.06 2.06 2.11
2.11 2.12 2.12 2.17 2.17 2.17 2.19 2.19 2.19 2.28 2.28 2.30 2.30 2.35 2.35 2.36
2.39 2.39 2.43 2.49 2.49 2.53 2.56 2.57 2.57 2.57 2.58 2.58 2.59 2.59 2.68 2.68
2.75 2.75 2.77 2.77 2.89 2.91 2.91 2.92 2.92 3.00 3.00 3.01 3.01 3.07 3.07 3.09
3.09 3.15 3.15 3.17 3.18 3.18 3.25 3.25 3.39 3.40 3.40 3.49 3.49 3.52 3.52 3.55
3.58 3.59 3.59 3.59 3.59 3.68 3.68 3.71 3.71 3.76 3.76 3.81 3.81 3.81 3.84 3.85
3.85 4.02 4.02 4.03 4.03 4.04 4.06 4.06 4.08 4.08 4.14 4.18 4.23 4.23 4.25 4.25
4.25 4.40 4.40 4.43 4.43 4.44 4.44 4.44 4.47 4.55 4.55 4.61 4.61 4.63 4.65 4.66
4.66 4.66 4.66 4.74 4.74 4.74 4.74 4.82 4.85 4.85 4.87 4.87 4.89 4.99 4.99 5.06
5.19 5.19 5.33 5.33 5.40 5.43 5.43 5.58 5.58 5.73 5.73 5.74 5.79 5.79 5.89 5.89
6.07 6.11 6.11 7.31 7.31 7.37 7.37 7.42 7.75 7.75 7.87 7.88 7.88 7.93 7.93 8.04
8.06 8.06 8.20 8.44 8.44 8.52 8.52 8.57 8.92 8.92 8.98 8.98 8.98 8.98 9.09 9.11
9.13 9.13 9.15 9.15 9.16 9.16 9.17 9.25 9.25 9.30 9.30 9.30 9.38 9.38 9.40 9.40
9.48 9.48 9.51 9.51 9.51 9.63 9.63 9.66 9.66 9.67 9.76 9.76 9.83 9.97 9.97 10.04
10.04 10.16 10.31 10.31 10.59 10.59 10.76 10.78 10.78 11.54 11.54 11.56 11.56 11.67 11.71 11.72
11.72 11.77 11.77 13.14 13.14 13.16 13.16 13.24 13.28 13.30 13.30 13.32 13.32 14.08 14.13 14.13
14.14 14.14 14.18 14.18 14.25 14.27 14.27 14.57 14.57 14.61 14.61 14.61 14.61 14.66 14.66 14.67
14.73 16.48 16.51 16.51 16.54 16.54 16.58 16.60 16.60 16.65 16.65 16.92 16.95 16.95 16.96 17.00
17.00 17.00 17.00 17.05 17.05 18.25 18.25 18.29 18.29 18.29 18.29 18.34 18.35 18.35 18.37 21.92
21.92 21.94 21.94 21.95 21.97 21.97 21.97 21.97 22.00 23.75 23.78 23.84 23.84 23.87 23.87 23.89
23.89 23.97 23.97 27.70 27.81 27.81 27.92 27.94 27.94 27.98 28.03 28.03 28.06 28.06 28.25 28.25
28.26 28.26 28.49 28.57 28.57 28.74 28.74 29.32 29.34 29.34 29.42 29.54 29.54 29.79 29.79 30.19
30.19 30.66 30.66 30.97 31.09 31.09 31.11 31.11 31.70 31.70 31.73 33.16 33.16 33.17 33.22 33.24
33.24 33.35 33.35 33.42 33.42 33.98 34.01 34.01 34.04 34.37 34.37 34.53 34.53 34.83 34.83
```

A mode of angular frequency ω has the mean square amplitude σ² = (ħ/2ω) coth(ħω/2kT), in coordinates weighted by the square root of the mass. Summed over the modes, that gives each element's root mean square displacement along one axis, in pm:

| T (K) | B | O | F | Ag |
| --- | --- | --- | --- | --- |
| 0 | 5.7 | 6.1 | 7.1 | 5.1 |
| 75 | 6.7 | 7.2 | 8.9 | 8.0 |
| 150 | 8.2 | 9.0 | 11.5 | 11.0 |
| 300 | 10.8 | 12.0 | 15.6 | 15.4 |
| 600 | 14.9 | 16.6 | 21.9 | 21.7 |

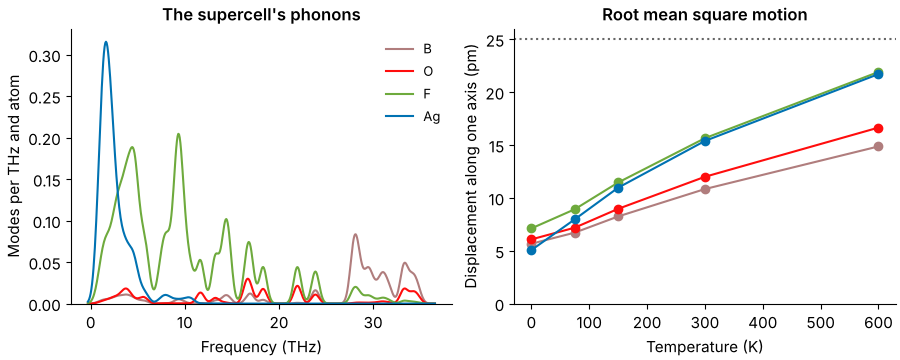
The phonons from which the supercell of 150 atoms is displaced, divided among the elements by their shares of each mode's kinetic energy (left), and each element's harmonic motion (right). Temperatures at which any element passes the dotted line aren't used.

Harmonic motion is taken as a guide only up to 25 pm, and the supercells are displaced as at 0, 300 and 600 K.

### The main supercell, of 150 atoms

At rest its 1440 electrons fill 720 bands. VASP's settings, its cycles and its levels round the gap were:

```
ENCUT = 500
EDIFF = 4.4999999999999996e-05
NBANDS = 855
ISMEAR = 0
SIGMA = 0.02
METAGGA = R2SCAN
LUSE_VDW = True
BPARAM = 11.95
CPARAM = 0.0093
ISYM = -1
```

```
       N       E                     dE             d eps       ncg     rms          rms(c)
DAV:   1    -0.148463022963E+04   -0.14846E+04   -0.33646E+01  6780   0.150E+01    0.526E+00
DAV:   2    -0.148427847716E+04    0.35175E+00   -0.18536E+00  7560   0.512E+00    0.287E+00
DAV:   3    -0.148425051827E+04    0.27959E-01   -0.55683E-01  7380   0.176E+00    0.134E+00
DAV:   4    -0.148424574714E+04    0.47711E-02   -0.67247E-02  7620   0.844E-01    0.527E-01
DAV:   5    -0.148424302878E+04    0.27184E-02   -0.10181E-02  7560   0.256E-01    0.978E-02
DAV:   6    -0.148424337722E+04   -0.34844E-03   -0.23106E-03  7065   0.170E-01    0.636E-02
DAV:   7    -0.148424345626E+04   -0.79044E-04   -0.30308E-04  5670   0.624E-02    0.356E-02
DAV:   8    -0.148424346053E+04   -0.42637E-05   -0.12802E-04  4125   0.482E-02    0.184E-02
DAV:   9    -0.148424345396E+04    0.65685E-05   -0.37626E-05  3270   0.222E-02    0.794E-03
DAV:  10    -0.148424346310E+04   -0.91357E-05   -0.27253E-05  3105   0.199E-02    0.239E-03
DAV:  11    -0.148424346282E+04    0.27407E-06   -0.13404E-05  3030   0.105E-02    0.255E-03
DAV:  12    -0.148424346224E+04    0.58569E-06   -0.79476E-06  2970   0.107E-02
   1 F= -.14842435E+04 E0= -.14842435E+04  d E =-.111666E-20
```

```
 k-point     2 :       0.0000   -0.5000   -0.5000
  band No.  band energies     occupation
    715       2.1149      2.00000
    716       2.1525      2.00000
    717       2.1525      2.00000
    718       2.1719      2.00000
    719       2.1719      2.00000
    720       2.3821      2.00000
    721       4.1577      0.00000
    722       4.6702      0.00000
    723       4.6702      0.00000
    724       5.2083      0.00000
    725       5.2854      0.00000
    726       5.2854      0.00000
 k-point     3 :       0.0000    0.0000    0.0000
  band No.  band energies     occupation
    715       2.1123      2.00000
    716       2.1140      2.00000
    717       2.1140      2.00000
    718       2.1686      2.00000
    719       2.1686      2.00000
    720       2.3798      2.00000
    721       3.7613      0.00000
    722       4.9466      0.00000
    723       4.9466      0.00000
    724       5.3545      0.00000
    725       5.3545      0.00000
    726       5.7795      0.00000
```

In the supercell's zone the valence edge lies at (0, −0.5, −0.5), and the conduction edge at Γ. The gap at rest is 3.7613 − 2.3821 = 1.3792 eV, the energy is −1484.2435 eV, and the root mean square force 0.009 eV/Å.

Vibrations mix levels that are closer than a phonon's energy, which here reaches 144 meV. So each edge is followed as the mean of a group of levels, cut off at the widest spacing that starts within 100 meV of the edge and ends beyond 35 meV. That is one level for the valence edge, at 2.3821 eV, and one level for the conduction edge, at 3.7613 eV. Their separation at rest is 1.3792 eV, and its change is taken as the gap's shift.

#### Main supercell at 0 K

Pattern 1, forward: 12 cycles, energy −1479.4579 eV, root mean square force 0.788 eV/Å.

```
 k-point     2 :       0.0000   -0.5000   -0.5000
  band No.  band energies     occupation
    715       2.1966      2.00000
    716       2.2432      2.00000
    717       2.2815      2.00000
    718       2.3142      2.00000
    719       2.4192      2.00000
    720       2.4740      2.00000
    721       4.1128      0.00000
    722       4.5860      0.00000
    723       4.6369      0.00000
    724       5.1656      0.00000
    725       5.2085      0.00000
    726       5.3011      0.00000
 k-point     3 :       0.0000    0.0000    0.0000
  band No.  band energies     occupation
    715       2.1887      2.00000
    716       2.2314      2.00000
    717       2.2788      2.00000
    718       2.2978      2.00000
    719       2.4177      2.00000
    720       2.4697      2.00000
    721       3.7219      0.00000
    722       4.8359      0.00000
    723       4.9180      0.00000
    724       5.2567      0.00000
    725       5.3727      0.00000
    726       5.6832      0.00000
```

Pattern 1, reversed: 12 cycles, energy −1479.4012 eV, root mean square force 0.821 eV/Å.

```
 k-point     2 :       0.0000   -0.5000   -0.5000
  band No.  band energies     occupation
    715       2.2110      2.00000
    716       2.2309      2.00000
    717       2.2745      2.00000
    718       2.3382      2.00000
    719       2.4214      2.00000
    720       2.5530      2.00000
    721       4.1599      0.00000
    722       4.6186      0.00000
    723       4.6932      0.00000
    724       5.1298      0.00000
    725       5.2702      0.00000
    726       5.3643      0.00000
 k-point     3 :       0.0000    0.0000    0.0000
  band No.  band energies     occupation
    715       2.1996      2.00000
    716       2.2319      2.00000
    717       2.2776      2.00000
    718       2.3159      2.00000
    719       2.4180      2.00000
    720       2.5487      2.00000
    721       3.7584      0.00000
    722       4.8923      0.00000
    723       4.9689      0.00000
    724       5.3466      0.00000
    725       5.4247      0.00000
    726       5.6482      0.00000
```

Pattern 2, forward: 12 cycles, energy −1479.5254 eV, root mean square force 0.786 eV/Å.

```
 k-point     2 :       0.0000   -0.5000   -0.5000
  band No.  band energies     occupation
    715       2.1608      2.00000
    716       2.2046      2.00000
    717       2.2585      2.00000
    718       2.3084      2.00000
    719       2.4409      2.00000
    720       2.5104      2.00000
    721       4.1126      0.00000
    722       4.6009      0.00000
    723       4.6374      0.00000
    724       5.1650      0.00000
    725       5.2311      0.00000
    726       5.3057      0.00000
 k-point     3 :       0.0000    0.0000    0.0000
  band No.  band energies     occupation
    715       2.1480      2.00000
    716       2.2186      2.00000
    717       2.2428      2.00000
    718       2.2953      2.00000
    719       2.4216      2.00000
    720       2.5115      2.00000
    721       3.7260      0.00000
    722       4.8535      0.00000
    723       4.9120      0.00000
    724       5.2822      0.00000
    725       5.3988      0.00000
    726       5.5425      0.00000
```

Pattern 2, reversed: 12 cycles, energy −1479.2801 eV, root mean square force 0.808 eV/Å.

```
 k-point     2 :       0.0000   -0.5000   -0.5000
  band No.  band energies     occupation
    715       2.2487      2.00000
    716       2.2915      2.00000
    717       2.3350      2.00000
    718       2.3826      2.00000
    719       2.4143      2.00000
    720       2.5070      2.00000
    721       4.1334      0.00000
    722       4.6185      0.00000
    723       4.6886      0.00000
    724       5.1686      0.00000
    725       5.2252      0.00000
    726       5.2932      0.00000
 k-point     3 :       0.0000    0.0000    0.0000
  band No.  band energies     occupation
    715       2.2516      2.00000
    716       2.2778      2.00000
    717       2.3285      2.00000
    718       2.3800      2.00000
    719       2.4075      2.00000
    720       2.5056      2.00000
    721       3.7462      0.00000
    722       4.9085      0.00000
    723       4.9341      0.00000
    724       5.2693      0.00000
    725       5.3723      0.00000
    726       5.6143      0.00000
```

Pattern 3, forward: 12 cycles, energy −1479.4165 eV, root mean square force 0.828 eV/Å.

```
 k-point     2 :       0.0000   -0.5000   -0.5000
  band No.  band energies     occupation
    715       2.1975      2.00000
    716       2.2444      2.00000
    717       2.2721      2.00000
    718       2.3372      2.00000
    719       2.3598      2.00000
    720       2.4988      2.00000
    721       4.1494      0.00000
    722       4.5906      0.00000
    723       4.6993      0.00000
    724       5.1132      0.00000
    725       5.2372      0.00000
    726       5.2598      0.00000
 k-point     3 :       0.0000    0.0000    0.0000
  band No.  band energies     occupation
    715       2.2090      2.00000
    716       2.2403      2.00000
    717       2.2507      2.00000
    718       2.3352      2.00000
    719       2.3470      2.00000
    720       2.4922      2.00000
    721       3.7443      0.00000
    722       4.8516      0.00000
    723       5.0176      0.00000
    724       5.2641      0.00000
    725       5.3569      0.00000
    726       5.6525      0.00000
```

Pattern 3, reversed: 12 cycles, energy −1479.3298 eV, root mean square force 0.804 eV/Å.

```
 k-point     2 :       0.0000   -0.5000   -0.5000
  band No.  band energies     occupation
    715       2.2203      2.00000
    716       2.2399      2.00000
    717       2.3269      2.00000
    718       2.3732      2.00000
    719       2.4058      2.00000
    720       2.4532      2.00000
    721       4.1203      0.00000
    722       4.5751      0.00000
    723       4.7034      0.00000
    724       5.2297      0.00000
    725       5.2783      0.00000
    726       5.2909      0.00000
 k-point     3 :       0.0000    0.0000    0.0000
  band No.  band energies     occupation
    715       2.2172      2.00000
    716       2.2489      2.00000
    717       2.2994      2.00000
    718       2.3624      2.00000
    719       2.4038      2.00000
    720       2.4498      2.00000
    721       3.7399      0.00000
    722       4.8110      0.00000
    723       4.9797      0.00000
    724       5.2988      0.00000
    725       5.3996      0.00000
    726       5.6721      0.00000
```

| Pattern | Separation, forward (eV) | Reversed (eV) | Their mean (eV) | Less that at rest (meV) | Valence edge's shift (meV) | Conduction edge's shift (meV) |
| --- | --- | --- | --- | --- | --- | --- |
| 1 | 1.2479 | 1.2054 | 1.2267 | −152.5 | +131.4 | −21.2 |
| 2 | 1.2156 | 1.2392 | 1.2274 | −151.8 | +126.6 | −25.2 |
| 3 | 1.2455 | 1.2867 | 1.2661 | −113.1 | +93.9 | −19.2 |

The mean shift of the gap is −139.2 meV, with a standard error of 13.0 meV over the 3 patterns.

#### Main supercell at 300 K

Pattern 1, forward: 12 cycles, energy −1475.9001 eV, root mean square force 0.859 eV/Å.

```
 k-point     2 :       0.0000   -0.5000   -0.5000
  band No.  band energies     occupation
    715       2.2513      2.00000
    716       2.3418      2.00000
    717       2.4265      2.00000
    718       2.5113      2.00000
    719       2.5245      2.00000
    720       2.5760      2.00000
    721       4.1278      0.00000
    722       4.5709      0.00000
    723       4.6036      0.00000
    724       5.0928      0.00000
    725       5.1947      0.00000
    726       5.3091      0.00000
 k-point     3 :       0.0000    0.0000    0.0000
  band No.  band energies     occupation
    715       2.2518      2.00000
    716       2.3420      2.00000
    717       2.4121      2.00000
    718       2.5030      2.00000
    719       2.5238      2.00000
    720       2.5812      2.00000
    721       3.7180      0.00000
    722       4.8459      0.00000
    723       4.8820      0.00000
    724       5.2201      0.00000
    725       5.3910      0.00000
    726       5.6158      0.00000
```

Pattern 1, reversed: 12 cycles, energy −1476.0293 eV, root mean square force 0.852 eV/Å.

```
 k-point     2 :       0.0000   -0.5000   -0.5000
  band No.  band energies     occupation
    715       2.3026      2.00000
    716       2.3347      2.00000
    717       2.3706      2.00000
    718       2.4613      2.00000
    719       2.5293      2.00000
    720       2.6230      2.00000
    721       4.1426      0.00000
    722       4.5788      0.00000
    723       4.6599      0.00000
    724       5.0361      0.00000
    725       5.2360      0.00000
    726       5.4055      0.00000
 k-point     3 :       0.0000    0.0000    0.0000
  band No.  band energies     occupation
    715       2.2911      2.00000
    716       2.3350      2.00000
    717       2.3738      2.00000
    718       2.4599      2.00000
    719       2.5213      2.00000
    720       2.6202      2.00000
    721       3.7406      0.00000
    722       4.8360      0.00000
    723       4.9438      0.00000
    724       5.2761      0.00000
    725       5.4063      0.00000
    726       5.5446      0.00000
```

Pattern 2, forward: 12 cycles, energy −1476.1112 eV, root mean square force 0.810 eV/Å.

```
 k-point     2 :       0.0000   -0.5000   -0.5000
  band No.  band energies     occupation
    715       2.2483      2.00000
    716       2.2797      2.00000
    717       2.3122      2.00000
    718       2.3557      2.00000
    719       2.4645      2.00000
    720       2.6303      2.00000
    721       4.0787      0.00000
    722       4.5309      0.00000
    723       4.6148      0.00000
    724       5.0567      0.00000
    725       5.1916      0.00000
    726       5.2939      0.00000
 k-point     3 :       0.0000    0.0000    0.0000
  band No.  band energies     occupation
    715       2.2498      2.00000
    716       2.2794      2.00000
    717       2.2978      2.00000
    718       2.3551      2.00000
    719       2.4506      2.00000
    720       2.6310      2.00000
    721       3.6967      0.00000
    722       4.7479      0.00000
    723       4.9133      0.00000
    724       5.2431      0.00000
    725       5.3253      0.00000
    726       5.4833      0.00000
```

Pattern 2, reversed: 12 cycles, energy −1474.5565 eV, root mean square force 0.927 eV/Å.

```
 k-point     2 :       0.0000   -0.5000   -0.5000
  band No.  band energies     occupation
    715       2.3873      2.00000
    716       2.4061      2.00000
    717       2.4571      2.00000
    718       2.5134      2.00000
    719       2.5433      2.00000
    720       2.9264      2.00000
    721       4.1674      0.00000
    722       4.5964      0.00000
    723       4.7332      0.00000
    724       5.1250      0.00000
    725       5.2265      0.00000
    726       5.3382      0.00000
 k-point     3 :       0.0000    0.0000    0.0000
  band No.  band energies     occupation
    715       2.3805      2.00000
    716       2.4036      2.00000
    717       2.4485      2.00000
    718       2.5124      2.00000
    719       2.5486      2.00000
    720       2.9250      2.00000
    721       3.7742      0.00000
    722       4.9220      0.00000
    723       4.9421      0.00000
    724       5.2311      0.00000
    725       5.4025      0.00000
    726       5.5542      0.00000
```

Pattern 3, forward: 12 cycles, energy −1475.8325 eV, root mean square force 0.834 eV/Å.

```
 k-point     2 :       0.0000   -0.5000   -0.5000
  band No.  band energies     occupation
    715       2.2286      2.00000
    716       2.2604      2.00000
    717       2.3566      2.00000
    718       2.3983      2.00000
    719       2.5881      2.00000
    720       2.6542      2.00000
    721       4.1558      0.00000
    722       4.5619      0.00000
    723       4.6547      0.00000
    724       5.0163      0.00000
    725       5.1734      0.00000
    726       5.3100      0.00000
 k-point     3 :       0.0000    0.0000    0.0000
  band No.  band energies     occupation
    715       2.2244      2.00000
    716       2.2677      2.00000
    717       2.3504      2.00000
    718       2.4034      2.00000
    719       2.5828      2.00000
    720       2.6509      2.00000
    721       3.7307      0.00000
    722       4.8120      0.00000
    723       5.0118      0.00000
    724       5.2004      0.00000
    725       5.3755      0.00000
    726       5.5655      0.00000
```

Pattern 3, reversed: 12 cycles, energy −1474.8389 eV, root mean square force 0.912 eV/Å.

```
 k-point     2 :       0.0000   -0.5000   -0.5000
  band No.  band energies     occupation
    715       2.3121      2.00000
    716       2.3592      2.00000
    717       2.3987      2.00000
    718       2.4547      2.00000
    719       2.5048      2.00000
    720       2.5593      2.00000
    721       4.1147      0.00000
    722       4.5064      0.00000
    723       4.7260      0.00000
    724       5.1014      0.00000
    725       5.3016      0.00000
    726       5.3325      0.00000
 k-point     3 :       0.0000    0.0000    0.0000
  band No.  band energies     occupation
    715       2.3208      2.00000
    716       2.3504      2.00000
    717       2.3796      2.00000
    718       2.4402      2.00000
    719       2.5200      2.00000
    720       2.5428      2.00000
    721       3.7330      0.00000
    722       4.7092      0.00000
    723       5.0221      0.00000
    724       5.2179      0.00000
    725       5.4431      0.00000
    726       5.5882      0.00000
```

| Pattern | Separation, forward (eV) | Reversed (eV) | Their mean (eV) | Less that at rest (meV) | Valence edge's shift (meV) | Conduction edge's shift (meV) |
| --- | --- | --- | --- | --- | --- | --- |
| 1 | 1.1420 | 1.1176 | 1.1298 | −249.4 | +217.4 | −32.0 |
| 2 | 1.0664 | 0.8478 | 0.9571 | −422.1 | +396.3 | −25.8 |
| 3 | 1.0765 | 1.1737 | 1.1251 | −254.1 | +224.7 | −29.4 |

The mean shift of the gap is −308.5 meV, with a standard error of 56.8 meV over the 3 patterns.

#### Main supercell at 600 K

Pattern 1, forward: 12 cycles, energy −1468.7915 eV, root mean square force 1.088 eV/Å.

```
 k-point     2 :       0.0000   -0.5000   -0.5000
  band No.  band energies     occupation
    715       2.4397      2.00000
    716       2.4958      2.00000
    717       2.5803      2.00000
    718       2.6078      2.00000
    719       2.8678      2.00000
    720       2.8948      2.00000
    721       4.1333      0.00000
    722       4.5229      0.00000
    723       4.5782      0.00000
    724       5.0228      0.00000
    725       5.1815      0.00000
    726       5.2933      0.00000
 k-point     3 :       0.0000    0.0000    0.0000
  band No.  band energies     occupation
    715       2.4445      2.00000
    716       2.4930      2.00000
    717       2.5717      2.00000
    718       2.6031      2.00000
    719       2.8676      2.00000
    720       2.8956      2.00000
    721       3.7076      0.00000
    722       4.8156      0.00000
    723       4.8591      0.00000
    724       5.1771      0.00000
    725       5.3818      0.00000
    726       5.5096      0.00000
```

Pattern 1, reversed: 12 cycles, energy −1468.9574 eV, root mean square force 1.056 eV/Å.

```
 k-point     2 :       0.0000   -0.5000   -0.5000
  band No.  band energies     occupation
    715       2.4580      2.00000
    716       2.5133      2.00000
    717       2.5214      2.00000
    718       2.6347      2.00000
    719       2.6976      2.00000
    720       2.8001      2.00000
    721       4.0996      0.00000
    722       4.5427      0.00000
    723       4.6070      0.00000
    724       4.9314      0.00000
    725       5.2064      0.00000
    726       5.4321      0.00000
 k-point     3 :       0.0000    0.0000    0.0000
  band No.  band energies     occupation
    715       2.4348      2.00000
    716       2.5171      2.00000
    717       2.5286      2.00000
    718       2.6295      2.00000
    719       2.6941      2.00000
    720       2.7979      2.00000
    721       3.7132      0.00000
    722       4.7688      0.00000
    723       4.8889      0.00000
    724       5.1735      0.00000
    725       5.3686      0.00000
    726       5.4515      0.00000
```

Pattern 2, forward: 12 cycles, energy −1468.5917 eV, root mean square force 1.051 eV/Å.

```
 k-point     2 :       0.0000   -0.5000   -0.5000
  band No.  band energies     occupation
    715       2.3779      2.00000
    716       2.3966      2.00000
    717       2.4344      2.00000
    718       2.5216      2.00000
    719       2.5517      2.00000
    720       2.8570      2.00000
    721       4.0317      0.00000
    722       4.4701      0.00000
    723       4.5971      0.00000
    724       4.9490      0.00000
    725       5.1641      0.00000
    726       5.2905      0.00000
 k-point     3 :       0.0000    0.0000    0.0000
  band No.  band energies     occupation
    715       2.3709      2.00000
    716       2.3778      2.00000
    717       2.4410      2.00000
    718       2.5177      2.00000
    719       2.5487      2.00000
    720       2.8570      2.00000
    721       3.6719      0.00000
    722       4.6358      0.00000
    723       4.9068      0.00000
    724       5.1779      0.00000
    725       5.2357      0.00000
    726       5.4562      0.00000
```

Pattern 2, reversed: 12 cycles, energy −1464.3170 eV, root mean square force 1.363 eV/Å.

```
 k-point     2 :       0.0000   -0.5000   -0.5000
  band No.  band energies     occupation
    715       2.5411      2.00000
    716       2.6198      2.00000
    717       2.6859      2.00000
    718       2.7589      2.00000
    719       2.8337      2.00000
    720       3.3838      2.00000
    721       4.2112      0.00000
    722       4.5503      0.00000
    723       4.7752      0.00000
    724       5.0536      0.00000
    725       5.2116      0.00000
    726       5.3712      0.00000
 k-point     3 :       0.0000    0.0000    0.0000
  band No.  band energies     occupation
    715       2.5362      2.00000
    716       2.6248      2.00000
    717       2.6835      2.00000
    718       2.7606      2.00000
    719       2.8350      2.00000
    720       3.3830      2.00000
    721       3.8082      0.00000
    722       4.8972      0.00000
    723       4.9451      0.00000
    724       5.1670      0.00000
    725       5.4063      0.00000
    726       5.5375      0.00000
```

Pattern 3, forward: 12 cycles, energy −1468.1337 eV, root mean square force 1.034 eV/Å.

```
 k-point     2 :       0.0000   -0.5000   -0.5000
  band No.  band energies     occupation
    715       2.4081      2.00000
    716       2.5132      2.00000
    717       2.5479      2.00000
    718       2.5937      2.00000
    719       2.8191      2.00000
    720       2.9915      2.00000
    721       4.1464      0.00000
    722       4.5269      0.00000
    723       4.5886      0.00000
    724       4.9380      0.00000
    725       5.1121      0.00000
    726       5.3291      0.00000
 k-point     3 :       0.0000    0.0000    0.0000
  band No.  band energies     occupation
    715       2.4045      2.00000
    716       2.5104      2.00000
    717       2.5512      2.00000
    718       2.5935      2.00000
    719       2.8171      2.00000
    720       2.9900      2.00000
    721       3.7110      0.00000
    722       4.7700      0.00000
    723       4.9624      0.00000
    724       5.1294      0.00000
    725       5.3343      0.00000
    726       5.5011      0.00000
```

Pattern 3, reversed: 12 cycles, energy −1465.6390 eV, root mean square force 1.237 eV/Å.

```
 k-point     2 :       0.0000   -0.5000   -0.5000
  band No.  band energies     occupation
    715       2.4376      2.00000
    716       2.4934      2.00000
    717       2.5669      2.00000
    718       2.6116      2.00000
    719       2.6358      2.00000
    720       2.7093      2.00000
    721       4.0712      0.00000
    722       4.4374      0.00000
    723       4.7179      0.00000
    724       4.9810      0.00000
    725       5.2764      0.00000
    726       5.3374      0.00000
 k-point     3 :       0.0000    0.0000    0.0000
  band No.  band energies     occupation
    715       2.4404      2.00000
    716       2.4890      2.00000
    717       2.5676      2.00000
    718       2.6033      2.00000
    719       2.6425      2.00000
    720       2.6979      2.00000
    721       3.7098      0.00000
    722       4.5913      0.00000
    723       5.0120      0.00000
    724       5.1283      0.00000
    725       5.4654      0.00000
    726       5.5209      0.00000
```

| Pattern | Separation, forward (eV) | Reversed (eV) | Their mean (eV) | Less that at rest (meV) | Valence edge's shift (meV) | Conduction edge's shift (meV) |
| --- | --- | --- | --- | --- | --- | --- |
| 1 | 0.8128 | 0.9131 | 0.8629 | −516.3 | +465.4 | −50.9 |
| 2 | 0.8149 | 0.4244 | 0.6196 | −759.6 | +738.3 | −21.2 |
| 3 | 0.7195 | 1.0005 | 0.8600 | −519.2 | +468.3 | −50.9 |

The mean shift of the gap is −598.3 meV, with a standard error of 80.6 meV over the 3 patterns.

### The small supercell, of 60 atoms

At rest its 576 electrons fill 288 bands. VASP's settings, its cycles and its levels round the gap were:

```
ENCUT = 500
EDIFF = 1.8e-05
NBANDS = 342
ISMEAR = 0
SIGMA = 0.02
METAGGA = R2SCAN
LUSE_VDW = True
BPARAM = 11.95
CPARAM = 0.0093
ISYM = -1
```

```
       N       E                     dE             d eps       ncg     rms          rms(c)
DAV:   1    -0.593816306682E+03   -0.59382E+03   -0.13484E+01  2820   0.147E+01    0.340E+00
DAV:   2    -0.593659347846E+03    0.15696E+00   -0.77191E-01  3060   0.526E+00    0.181E+00
DAV:   3    -0.593651836009E+03    0.75118E-02   -0.23899E-01  3015   0.181E+00    0.852E-01
DAV:   4    -0.593651437837E+03    0.39817E-03   -0.24663E-02  3030   0.780E-01    0.349E-01
DAV:   5    -0.593650156885E+03    0.12810E-02   -0.36841E-03  3195   0.290E-01    0.596E-02
DAV:   6    -0.593650388383E+03   -0.23150E-03   -0.94045E-04  2685   0.162E-01    0.351E-02
DAV:   7    -0.593650407260E+03   -0.18877E-04   -0.14385E-04  2550   0.632E-02    0.197E-02
DAV:   8    -0.593650412411E+03   -0.51507E-05   -0.43230E-05  1740   0.442E-02    0.951E-03
DAV:   9    -0.593650398186E+03    0.14224E-04   -0.10086E-05  1305   0.217E-02    0.345E-03
DAV:  10    -0.593650397987E+03    0.19908E-06   -0.86877E-06  1305   0.155E-02    0.170E-03
DAV:  11    -0.593650399227E+03   -0.12400E-05   -0.47375E-06  1305   0.116E-02    0.101E-03
DAV:  12    -0.593650397839E+03    0.13881E-05   -0.28220E-06  1305   0.904E-03
   1 F= -.59365040E+03 E0= -.59365040E+03  d E =-.191854-129
```

```
 k-point     2 :       0.0000   -0.5000   -0.5000
  band No.  band energies     occupation
    283       1.9312      2.00000
    284       1.9799      2.00000
    285       2.0329      2.00000
    286       2.0650      2.00000
    287       2.1160      2.00000
    288       2.3840      2.00000
    289       4.1575      0.00000
    290       5.2093      0.00000
    291       5.5829      0.00000
    292       5.6456      0.00000
    293       6.8751      0.00000
    294       7.0234      0.00000
 k-point     3 :       0.0000    0.0000    0.0000
  band No.  band energies     occupation
    283       1.9477      2.00000
    284       1.9794      2.00000
    285       2.0053      2.00000
    286       2.0743      2.00000
    287       2.0839      2.00000
    288       2.3817      2.00000
    289       3.7611      0.00000
    290       5.7953      0.00000
    291       5.8316      0.00000
    292       6.1799      0.00000
    293       6.4049      0.00000
    294       6.4540      0.00000
```

In the supercell's zone the valence edge lies at (0, −0.5, −0.5), and the conduction edge at Γ. The gap at rest is 3.7611 − 2.3840 = 1.3771 eV, the energy is −593.6504 eV, and the root mean square force 0.009 eV/Å.

Vibrations mix levels that are closer than a phonon's energy, which here reaches 143 meV. So each edge is followed as the mean of a group of levels, cut off at the widest spacing that starts within 100 meV of the edge and ends beyond 35 meV. That is one level for the valence edge, at 2.3840 eV, and one level for the conduction edge, at 3.7611 eV. Their separation at rest is 1.3771 eV, and its change is taken as the gap's shift.

#### Small supercell at 300 K

Pattern 1, forward: 12 cycles, energy −590.3862 eV, root mean square force 0.923 eV/Å.

```
 k-point     2 :       0.0000   -0.5000   -0.5000
  band No.  band energies     occupation
    283       1.9939      2.00000
    284       2.0191      2.00000
    285       2.0442      2.00000
    286       2.2051      2.00000
    287       2.3575      2.00000
    288       2.5929      2.00000
    289       4.1742      0.00000
    290       5.1193      0.00000
    291       5.5528      0.00000
    292       5.6984      0.00000
    293       6.7884      0.00000
    294       7.0227      0.00000
 k-point     3 :       0.0000    0.0000    0.0000
  band No.  band energies     occupation
    283       1.9738      2.00000
    284       2.0000      2.00000
    285       2.0563      2.00000
    286       2.2038      2.00000
    287       2.3459      2.00000
    288       2.5885      2.00000
    289       3.7707      0.00000
    290       5.6098      0.00000
    291       5.8423      0.00000
    292       6.2154      0.00000
    293       6.4393      0.00000
    294       6.5089      0.00000
```

Pattern 1, reversed: 12 cycles, energy −590.4336 eV, root mean square force 0.773 eV/Å.

```
 k-point     2 :       0.0000   -0.5000   -0.5000
  band No.  band energies     occupation
    283       2.0300      2.00000
    284       2.0892      2.00000
    285       2.1686      2.00000
    286       2.2462      2.00000
    287       2.4342      2.00000
    288       2.4993      2.00000
    289       4.0878      0.00000
    290       5.0219      0.00000
    291       5.3230      0.00000
    292       5.7946      0.00000
    293       6.7079      0.00000
    294       6.7917      0.00000
 k-point     3 :       0.0000    0.0000    0.0000
  band No.  band energies     occupation
    283       2.0117      2.00000
    284       2.1046      2.00000
    285       2.1722      2.00000
    286       2.2309      2.00000
    287       2.4508      2.00000
    288       2.4848      2.00000
    289       3.6889      0.00000
    290       5.4771      0.00000
    291       5.6830      0.00000
    292       6.1803      0.00000
    293       6.2778      0.00000
    294       6.4472      0.00000
```

Pattern 2, forward: 12 cycles, energy −590.2189 eV, root mean square force 0.895 eV/Å.

```
 k-point     2 :       0.0000   -0.5000   -0.5000
  band No.  band energies     occupation
    283       1.9539      2.00000
    284       2.0341      2.00000
    285       2.1027      2.00000
    286       2.1738      2.00000
    287       2.4244      2.00000
    288       2.5236      2.00000
    289       4.1473      0.00000
    290       5.1858      0.00000
    291       5.3532      0.00000
    292       5.7648      0.00000
    293       6.7651      0.00000
    294       6.9571      0.00000
 k-point     3 :       0.0000    0.0000    0.0000
  band No.  band energies     occupation
    283       1.9862      2.00000
    284       2.0155      2.00000
    285       2.0950      2.00000
    286       2.1465      2.00000
    287       2.4162      2.00000
    288       2.5272      2.00000
    289       3.7542      0.00000
    290       5.4907      0.00000
    291       6.0073      0.00000
    292       6.1413      0.00000
    293       6.3899      0.00000
    294       6.4374      0.00000
```

Pattern 2, reversed: 12 cycles, energy −590.3365 eV, root mean square force 0.826 eV/Å.

```
 k-point     2 :       0.0000   -0.5000   -0.5000
  band No.  band energies     occupation
    283       1.9917      2.00000
    284       2.0583      2.00000
    285       2.1077      2.00000
    286       2.1896      2.00000
    287       2.2645      2.00000
    288       2.5379      2.00000
    289       3.9964      0.00000
    290       5.0924      0.00000
    291       5.3888      0.00000
    292       5.6505      0.00000
    293       6.6178      0.00000
    294       6.8209      0.00000
 k-point     3 :       0.0000    0.0000    0.0000
  band No.  band energies     occupation
    283       1.9700      2.00000
    284       2.0504      2.00000
    285       2.1298      2.00000
    286       2.1690      2.00000
    287       2.2768      2.00000
    288       2.5354      2.00000
    289       3.6287      0.00000
    290       5.5041      0.00000
    291       5.8127      0.00000
    292       5.9546      0.00000
    293       6.3938      0.00000
    294       6.4209      0.00000
```

| Pattern | Separation, forward (eV) | Reversed (eV) | Their mean (eV) | Less that at rest (meV) | Valence edge's shift (meV) | Conduction edge's shift (meV) |
| --- | --- | --- | --- | --- | --- | --- |
| 1 | 1.1778 | 1.1896 | 1.1837 | −193.4 | +162.1 | −31.3 |
| 2 | 1.2306 | 1.0908 | 1.1607 | −216.4 | +146.8 | −69.7 |

The mean shift of the gap is −204.9 meV, with a standard error of 11.5 meV over the 2 patterns.

### Wider groups of levels

Displacements also make the edge's levels repel those a little further out. That narrows the gap in the real crystal too, but a supercell holds only a few of those levels, and one that happens to lie close can push far too hard. In a flat band the outermost level is also just that of the site which the displacements favour most. The mean of a wider group, cut off at the widest spacing between 0.15 and 0.35 eV from the edge, has none of these effects among its own levels, real or not, though it keeps those with deeper ones, and may take in other bands that move differently. Its difference from the edge's own shift is counted as an error. In the main supercell the wide groups have 1 and 1 of the valence and conduction levels, whose means lie 1.3792 eV apart at rest. In the small supercell the wide groups have 1 and 1 of the valence and conduction levels, whose means lie 1.3771 eV apart at rest.

| Supercell | T (K) | Pattern | Separation, forward (eV) | Reversed (eV) | Their mean less that at rest (meV) |
| --- | --- | --- | --- | --- | --- |
| Main | 0 | 1 | 1.2479 | 1.2054 | −152.5 |
| Main | 0 | 2 | 1.2156 | 1.2392 | −151.8 |
| Main | 0 | 3 | 1.2455 | 1.2867 | −113.1 |
| Main | 300 | 1 | 1.1420 | 1.1176 | −249.4 |
| Main | 300 | 2 | 1.0664 | 0.8478 | −422.1 |
| Main | 300 | 3 | 1.0765 | 1.1737 | −254.1 |
| Main | 600 | 1 | 0.8128 | 0.9131 | −516.3 |
| Main | 600 | 2 | 0.8149 | 0.4244 | −759.6 |
| Main | 600 | 3 | 0.7195 | 1.0005 | −519.2 |
| Small | 300 | 1 | 1.1778 | 1.1896 | −193.4 |
| Small | 300 | 2 | 1.2306 | 1.0908 | −216.4 |

### The amplitudes against DFT's forces

The displaced supercells also test the amplitudes. DFT's forces F do the work W = −F·u against the displacements u, which for harmonic motion is twice the energy E above rest. So 2E − W/2 is the quadratic part of DFT's energy, which should equal the potential's harmonic energy, and W/2 − E is the quartic part.

| T (K) | Pattern | Potential's harmonic energy (eV) | E, mean of the pair (eV) | W, mean of the pair (eV) | Quadratic part (eV) | Quartic part (eV) |
| --- | --- | --- | --- | --- | --- | --- |
| 0 | 1 | 4.829 | 4.814 | 9.687 | 4.784 | 0.029 |
| 0 | 2 | 4.829 | 4.841 | 9.746 | 4.808 | 0.032 |
| 0 | 3 | 4.829 | 4.870 | 9.832 | 4.824 | 0.046 |
| 300 | 1 | 7.812 | 8.279 | 18.068 | 7.524 | 0.755 |
| 300 | 2 | 7.812 | 8.910 | 20.343 | 7.648 | 1.262 |
| 300 | 3 | 7.812 | 8.908 | 20.018 | 7.807 | 1.101 |
| 600 | 1 | 12.743 | 15.369 | 37.679 | 11.899 | 3.470 |
| 600 | 2 | 12.743 | 17.789 | 47.865 | 11.646 | 6.144 |
| 600 | 3 | 12.743 | 17.357 | 44.535 | 12.447 | 4.911 |

The mean work over twice the potential's mean harmonic energy is r = 1.010 at 0 K, r = 1.247 at 300 K and r = 1.701 at 600 K. A ratio above 1, from either part, means that DFT's own amplitudes would be smaller. Their squares, and with them the shift, go as 1/√r at 0 K and nearer to 1/r when warm.

### Polar waves longer than the supercell

A periodic supercell holds no wave longer than itself, and so misses the long-range field of those longitudinal optical phonons, which binds a free electron and a free hole. That part is added by Fröhlich's model, to lowest order, over a sphere of wave vectors with the volume of the supercell's zone. Its radius is q = (6π²/1836)^(1/3) = 0.3183 Å⁻¹. A phonon of energy ħω and strength s moves an edge of mass m into the gap by s (e²k/π) [(n + 1) arctan(q/k) + (n/2) ln|(q − k)/(q + k)|], where k = √(2mω/ħ), n is its Bose occupation and e² = 14.400 eV Å. The second term, for absorption, works against the first, so this part need not grow on warming. Its singularity at q = k is rounded off over a tenth of k.

The phonons and strengths are the poles of the inverse of the direction-averaged permittivity, from this structure's Born charges, modes at Γ and electronic permittivity, ε∞ = 2.859. Those three are taken from the calculation of the permittivity and Born charges, by perturbation theory and finite displacements. The strengths add up to 0.2669, which is 1/ε∞ less the inverse of the static permittivity. The bands' curvatures are second differences of VASP's r²SCAN levels in the relaxed structure, at each edge and 0.05 Å⁻¹ to either side of it:

| Inverse mass (1/mₑ) | Along x | Along y | Along z |
| --- | --- | --- | --- |
| Holes | 0.798 | 0.325 | 0.021 |
| Electrons | 2.016 | 1.585 | 1.627 |

The masses are the inverses of these, and are capped at 50 electron masses. An inverse mass under 0.1 means that the level moves by under 1 meV over that step, or the wrong way, so it shows little more than that the band is flat there. The formula is averaged over 400 directions d, along each of which the inverse mass is the sum of d²/m over x, y and z.

| Phonon (meV) | Strength s | Hole at 0 K (meV) | Electron at 0 K (meV) | Hole at 300 K (meV) | Electron at 300 K (meV) | Hole at 600 K (meV) | Electron at 600 K (meV) |
| --- | --- | --- | --- | --- | --- | --- | --- |
| 2.72 | 0.0336 | 10.9 | 4.7 | 95.1 | 45.3 | 183.7 | 88.1 |
| 3.54 | 0.0044 | 1.6 | 0.7 | 10.6 | 5.2 | 20.3 | 10.1 |
| 5.13 | 0.0001 | 0.0 | 0.0 | 0.2 | 0.1 | 0.4 | 0.2 |
| 6.13 | 0.0023 | 1.1 | 0.5 | 4.1 | 2.2 | 7.5 | 4.1 |
| 6.46 | 0.0002 | 0.1 | 0.0 | 0.3 | 0.2 | 0.6 | 0.3 |
| 6.70 | 0.0037 | 1.7 | 0.8 | 6.1 | 3.3 | 11.0 | 6.1 |
| 7.27 | 0.0149 | 7.3 | 3.3 | 23.6 | 12.8 | 42.3 | 23.8 |
| 7.91 | 0.0043 | 2.2 | 1.0 | 6.5 | 3.6 | 11.5 | 6.6 |
| 8.27 | 0.0021 | 1.1 | 0.5 | 3.1 | 1.7 | 5.4 | 3.1 |
| 8.92 | 0.0029 | 1.5 | 0.7 | 4.0 | 2.3 | 7.0 | 4.1 |
| 9.90 | 0.0029 | 1.6 | 0.7 | 3.8 | 2.2 | 6.5 | 4.0 |
| 10.42 | 0.0041 | 2.3 | 1.1 | 5.3 | 3.1 | 9.0 | 5.5 |
| 11.97 | 0.0022 | 1.3 | 0.6 | 2.7 | 1.6 | 4.4 | 2.8 |
| 14.16 | 0.0053 | 3.3 | 1.6 | 5.9 | 3.6 | 9.3 | 6.1 |
| 14.90 | 0.0066 | 4.2 | 2.0 | 7.2 | 4.4 | 11.2 | 7.5 |
| 15.67 | 0.0028 | 1.8 | 0.9 | 3.0 | 1.8 | 4.6 | 3.1 |
| 16.90 | 0.0024 | 1.6 | 0.8 | 2.5 | 1.5 | 3.7 | 2.5 |
| 17.51 | 0.0037 | 2.5 | 1.2 | 3.8 | 2.4 | 5.7 | 4.0 |
| 18.25 | 0.0158 | 10.8 | 5.4 | 16.1 | 10.0 | 23.6 | 16.5 |
| 19.57 | 0.0074 | 5.2 | 2.6 | 7.4 | 4.6 | 10.6 | 7.5 |
| 22.20 | 0.0099 | 7.2 | 3.6 | 9.6 | 6.0 | 13.1 | 9.5 |
| 23.36 | 0.0285 | 21.2 | 10.7 | 27.3 | 17.1 | 36.9 | 27.0 |
| 25.64 | 0.0026 | 2.0 | 1.0 | 2.4 | 1.5 | 3.2 | 2.4 |
| 30.68 | 0.0097 | 7.8 | 4.1 | 9.0 | 5.6 | 11.0 | 8.4 |
| 33.86 | 0.0137 | 11.4 | 6.1 | 12.7 | 7.9 | 15.1 | 11.5 |
| 37.77 | 0.0004 | 0.3 | 0.2 | 0.3 | 0.2 | 0.4 | 0.3 |
| 38.48 | 0.0002 | 0.2 | 0.1 | 0.2 | 0.1 | 0.2 | 0.2 |
| 40.23 | 0.0048 | 4.2 | 2.3 | 4.5 | 2.8 | 5.0 | 3.9 |
| 41.38 | 0.0090 | 7.9 | 4.3 | 8.3 | 5.2 | 9.3 | 7.2 |
| 44.67 | 0.0146 | 13.1 | 7.2 | 13.6 | 8.5 | 14.8 | 11.5 |
| 48.23 | 0.0005 | 0.5 | 0.3 | 0.5 | 0.3 | 0.5 | 0.4 |
| 55.17 | 0.0004 | 0.4 | 0.2 | 0.4 | 0.3 | 0.4 | 0.3 |
| 58.32 | 0.0006 | 0.6 | 0.3 | 0.6 | 0.4 | 0.6 | 0.5 |
| 68.39 | 0.0005 | 0.5 | 0.3 | 0.5 | 0.3 | 0.5 | 0.4 |
| 70.17 | 0.0020 | 2.1 | 1.2 | 2.0 | 1.3 | 2.0 | 1.5 |
| 76.42 | 0.0001 | 0.1 | 0.1 | 0.1 | 0.1 | 0.1 | 0.1 |
| 99.50 | 0.0027 | 2.9 | 1.8 | 2.9 | 1.9 | 2.8 | 2.0 |
| 116.54 | 0.0002 | 0.2 | 0.2 | 0.2 | 0.2 | 0.2 | 0.2 |
| 118.46 | 0.0046 | 5.2 | 3.3 | 5.1 | 3.3 | 5.0 | 3.5 |
| 123.45 | 0.0051 | 5.8 | 3.7 | 5.8 | 3.8 | 5.6 | 4.0 |
| 131.29 | 0.0106 | 12.1 | 7.9 | 12.0 | 7.9 | 11.7 | 8.3 |
| 140.28 | 0.0033 | 3.8 | 2.5 | 3.8 | 2.5 | 3.6 | 2.6 |
| 145.14 | 0.0212 | 24.6 | 16.3 | 24.6 | 16.4 | 23.9 | 16.9 |
| Sum | 0.2669 | 196.5 | 107.0 | 357.9 | 205.1 | 544.4 | 328.5 |

Both edges move into the gap, so its shift is minus their sum. A band isn't parabolic over the whole sphere, so the sum is repeated with every mass halved and doubled, and the larger change is its error bar.

| T (K) | Shift of the gap (meV) | With the masses halved | Doubled | Error bar |
| --- | --- | --- | --- | --- |
| 0 | −303.5 | −238.8 | −375.3 | 71.8 |
| 300 | −563.0 | −451.3 | −669.4 | 111.6 |
| 600 | −872.9 | −711.6 | −1009.4 | 161.3 |

Fröhlich's coupling constant, the sum of s e²k/2ħω averaged over directions, is 15.55 for holes and 6.12 for electrons with these masses. The carriers' calculation uses its own bands' thermally averaged masses and one effective phonon, so its constants differ.

### Thermal expansion

The supercells keep the static lattice. In the calculation of compression and biaxial strain, VASP's relaxations under pressure changed this polymorph's gap by dE/d ln V = 0.84 eV. The calculation of thermal expansion and heat capacity works to first order in the phonons' Grüneisen tensors, in the structure search's learned potential, which isn't PET-MAD. It gave the volume's expansion coefficient, in 10⁻⁶/K, as 53.7 at 100 K, 66.4 at 200 K, 70.8 at 300 K, 72.9 at 400 K and 74.9 at 600 K. That is joined by straight lines from zero at 0 K and integrated. This leaves out the expansion by zero-point motion, and takes the cell to swell in the shape in which it shrinks under pressure.

| T (K) | ΔV/V | Shift of the gap (meV) |
| --- | --- | --- |
| 300 | 0.01555 | 0.84 eV × 0.01555 = +13.0 |
| 600 | 0.03751 | 0.84 eV × 0.03751 = +31.3 |

### Error bars and the sum

The sampling error is the standard error over the patterns. The error from the choice of levels is the difference from the wide groups' mean shifts, of −139.2 meV at 0 K, −308.5 meV at 300 K and −598.3 meV at 600 K. The error from the size is the difference between the two supercells' wide groups at 300 K, |−308.5 − (−204.9)| = 103.6 meV, or that difference's standard error of 58.0 meV if it is more. It includes the smaller supercell's sampling noise and its coarser sum over the electrons' wave vectors, and tests no direction in which the two are equally long. At another temperature it is multiplied by the ratio of the wide groups' shifts, capped at 2. The error from the amplitudes is the shift times |1/√r − 1| at 0 K, and times |1/r − 1| above.

| T (K) | Sampling (meV) | Choice of levels (meV) | Supercell's size, by the wider groups (meV) | Amplitudes (meV) | In quadrature (meV) | DFT's restoring work over the harmonic one |
| --- | --- | --- | --- | --- | --- | --- |
| 0 | 13.0 | 0.0 | 46.7 | 0.7 | 48.5 | 1.01 |
| 300 | 56.8 | 0.0 | 103.6 | 61.0 | 133.0 | 1.25 |
| 600 | 80.6 | 0.0 | 201.0 | 246.7 | 328.2 | 1.70 |

The parts add up as follows, and their bars in quadrature.

| T (K) | In the supercell (meV) | By longer polar waves (meV) | By expansion (meV) | In all (meV) |
| --- | --- | --- | --- | --- |
| 0 | −139 ± 49 | −304 ± 72 | 0 | −443 ± 87 |
| 300 | −309 ± 133 | −563 ± 112 | +13 | −859 ± 174 |
| 600, with strained bonds | −598 ± 328 | −873 ± 161 | +31 | −1440 ± 366 |

Between 0 and 300 K the slope is (−859 − (−443))/300 = −1.387 meV/K. The patterns' own slopes in the supercell are −0.323, −0.901 and −0.470 meV/K, with a standard error of 0.173. The errors from the levels, the size and the amplitudes change between those temperatures by 0.000, 0.190 and 0.201 meV/K, and all four in quadrature give ±0.326 meV/K.

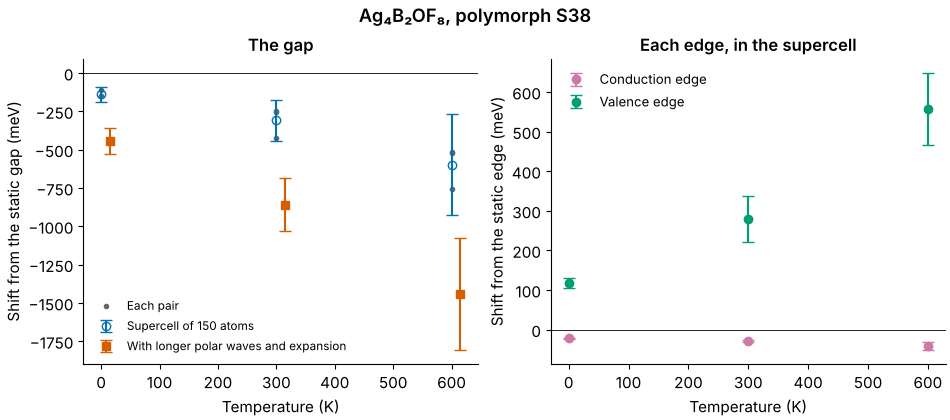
The gap's shift from its value with the atoms at rest, with its error bars (left), and each edge's shift in the main supercell, with its standard error (right). Points of one temperature are set a little apart. The harmonic points at 600 K have strained bonds.

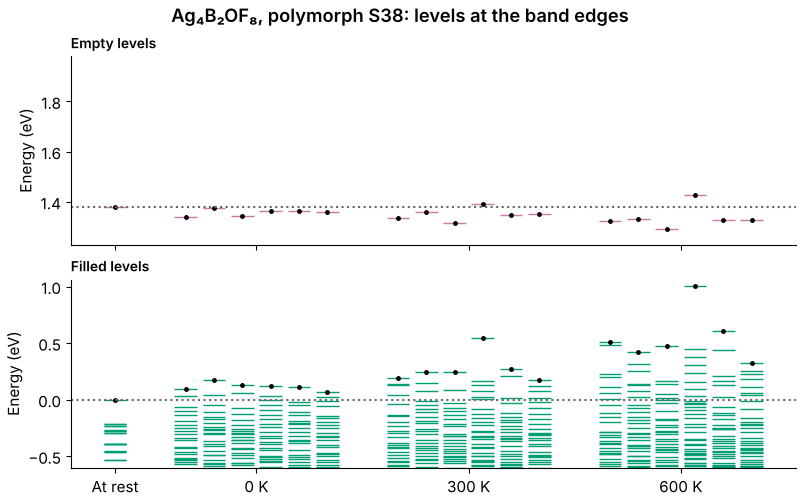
The levels at each band edge's wave vector in the main supercell, at rest and in each displaced arrangement that is used, measured from the highest filled level at rest. Black dots are the means that stand for the edges, and the dotted lines are those at rest.

### Limits

The whole shift at 600 K is larger than the gap at rest. The treatment assumes a shift that is small beside the gap, so such a value is only formal. It shows a strong coupling, and isn't a prediction that the gap closes.

No bar covers the functional's error in the coupling, or the error of the expansion's part. Self-trapping and spin–orbit coupling are left out. Each edge is followed at one wave vector, and another may pass it.

At 600 K DFT's restoring work is over 1.25 times the harmonic one. The amplitudes' error is then one-sided, towards a smaller shift. Rows where it is over 1.5 times are marked as strained. At 600 K the most shortened contact, F–Ag, closes from 3.25 to 1.87 Å.

Fröhlich's coupling constant is 15.6 for holes and 6.1 for electrons, from the masses at the very edges and summed over all polar phonons (thermally averaged masses and one effective phonon, as used for mobility, give other values). The longer polar waves are taken only to lowest order, which no bar covers.

The longer polar waves' part is for a free electron and a free hole, and would be smaller for a bound pair. Its bar is from halving and doubling the masses.

The expansion by zero-point motion is left out.

### Wall time and hardware

Phonons by finite displacements in PET-MAD, supercells of 150 and 60 atoms: 99 s of wall time on 16 virtual x86-64 CPUs (AMD EPYC), loading included

## NMR shieldings of Ag4B2OF8, polymorph S38

A magnetic field drives currents in the electrons, whose own field at a nucleus is −σB. The shielding tensor σ has principal values σ₁₁ ≤ σ₂₂ ≤ σ₃₃. Their mean is the isotropic shielding, which places a line under fast spinning. The span σ₃₃ − σ₁₁ and the skew, 3(mean − σ₂₂)/span, give the shape of a powder's line at rest. A spectrum shows shifts and not shieldings, δ = σ(reference) − σ, so each reference here is calculated too.

VASP finds the currents by linear response with gauge-including projectors (GIPAW), at a cutoff of 600 eV and with scalar relativity. It has that response neither for hybrids nor with the kinetic-energy density, so the functional is r²SCAN-L, the form of r²SCAN that takes the density's Laplacian in its place, on the structures as r²SCAN+rVV10 relaxed them. Its gaps are too narrow, which tends to stretch the differences between sites. The k-meshes are moved off Γ, which makes them converge faster, and each crystal is run on two. Their difference is the error bar, which leaves out the functional's error, vibrations and spin–orbit coupling.

VASP lists each atom's tensor without and with the field of the sample's own magnetisation. The first is used here, and that field is added for a sphere from the valence electrons' susceptibility, since spherical cores add nothing to another nucleus's isotropic shielding. VASP has two approximations to that susceptibility, and this is the one called vGv, whereas its own second column takes pGv. The tensors are then averaged over the crystal's symmetry, of which VASP may use only a part.

Polymorph S38 has the space group P1 and 30 atoms in its cell. Within 0.1 Å S38 has the symmetry P-1, so small splittings between sites which that makes alike may be left over from the relaxation.

For reference, AgBF4 and Ag2O are relaxed in the same way and put through the same calculation. They made up the lowest mixture of competing phases at 0 K in the learned potential of the structure search. DFT may favour another mixture, so a sample that split could hold other phases, with other spectra.

### Ag4B2OF8, polymorph S38

Within 0.02 Å its space group is P1, and its cell of 30 atoms has these vectors in Å, which fix x, y and z: a₁ = (6.6708, 0.0000, 0.0000); a₂ = (-2.9371, 5.9974, 0.0000); a₃ = (-1.0917, -1.6035, 9.1790). Each atom's number in VASP's tables for this cell (a supercell has its own), its site and its fractional coordinates are:

```
  1 B1    0.99474 0.20790 0.34188
  2 B2    0.31053 0.01368 0.65242
  3 B3    0.64500 0.86347 0.35918
  4 B4    0.96055 0.66941 0.66957
  5 O1    0.84974 0.05975 0.42399
  6 O2    0.10582 0.81742 0.58747
  7 F1    0.80885 0.46038 0.58009
  8 F2    0.58379 0.70723 0.45603
  9 F3    0.37180 0.17000 0.55555
 10 F4    0.14672 0.41660 0.43154
 11 F5    0.43585 0.23711 0.09087
 12 F6    0.89747 0.19786 0.90934
 13 F7    0.28669 0.12623 0.78315
 14 F8    0.87325 0.25551 0.22574
 15 F9    0.08186 0.62236 0.78622
 16 F10   0.66871 0.75099 0.22842
 17 F11   0.12832 0.12003 0.27662
 18 F12   0.49162 0.96164 0.69168
 19 F13   0.46406 0.91563 0.32003
 20 F14   0.82668 0.75741 0.73438
 21 F15   0.06008 0.68071 0.10257
 22 F16   0.52156 0.64150 0.92037
 23 Ag1   0.24738 0.46225 0.07389
 24 Ag2   0.71115 0.41844 0.93779
 25 Ag3   0.48326 0.94162 0.00634
 26 Ag4   0.98315 0.94097 0.00469
 27 Ag5   0.03866 0.71809 0.34208
 28 Ag6   0.38605 0.53464 0.67298
 29 Ag7   0.56818 0.34214 0.33869
 30 Ag8   0.91642 0.15950 0.66940
```

| Site | Atoms in the cell | Neighbours (within 1.2 times either atom's nearest, as they are or scaled by covalent radii, with no atom but hydrogen between; a cation among anions lists only those) |
| --- | --- | --- |
| B1 | 1 | 1 O at 1.41 Å; 3 F at 1.41–1.43 Å |
| B2 | 1 | 3 F at 1.41–1.43 Å; 1 O at 1.42 Å |
| B3 | 1 | 3 F at 1.41–1.43 Å; 1 O at 1.42 Å |
| B4 | 1 | 1 O at 1.41 Å; 3 F at 1.41–1.43 Å |
| O1 | 1 | 2 B at 1.41–1.42 Å; 1 Ag at 2.26 Å |
| O2 | 1 | 2 B at 1.41–1.42 Å; 1 Ag at 2.26 Å |
| F1 | 1 | 1 B at 1.41 Å; 2 Ag at 2.45–2.59 Å |
| F2 | 1 | 1 B at 1.41 Å; 2 Ag at 2.52–2.64 Å |
| F3 | 1 | 1 B at 1.41 Å; 2 Ag at 2.52–2.64 Å |
| F4 | 1 | 1 B at 1.41 Å; 2 Ag at 2.45–2.60 Å |
| F5 | 1 | 4 Ag at 2.22–2.43 Å |
| F6 | 1 | 4 Ag at 2.26–2.43 Å |
| F7 | 1 | 1 B at 1.43 Å; 2 Ag at 2.68–2.74 Å |
| F8 | 1 | 1 B at 1.43 Å; 1 Ag at 2.65 Å |
| F9 | 1 | 1 B at 1.43 Å; 1 Ag at 2.65 Å |
| F10 | 1 | 1 B at 1.43 Å; 2 Ag at 2.68–2.73 Å |
| F11 | 1 | 1 B at 1.42 Å; 3 Ag at 2.58–2.64 Å |
| F12 | 1 | 1 B at 1.42 Å; 2 Ag at 2.59–2.60 Å |
| F13 | 1 | 1 B at 1.42 Å; 2 Ag at 2.60 Å |
| F14 | 1 | 1 B at 1.42 Å; 3 Ag at 2.58–2.64 Å |
| F15 | 1 | 4 Ag at 2.26–2.43 Å |
| F16 | 1 | 4 Ag at 2.21–2.43 Å |
| Ag1 | 1 | 5 F at 2.32–2.73 Å |
| Ag2 | 1 | 5 F at 2.32–2.74 Å |
| Ag3 | 1 | 2 F at 2.21 Å |
| Ag4 | 1 | 4 F at 2.26–2.58 Å |
| Ag5 | 1 | 5 F at 2.26–2.68 Å; 1 O at 2.26 Å |
| Ag6 | 1 | 7 F at 2.31–2.65 Å |
| Ag7 | 1 | 7 F at 2.31–2.65 Å |
| Ag8 | 1 | 5 F at 2.26–2.68 Å; 1 O at 2.26 Å |

The main mesh makes the crystal repeat after at least 18.8 Å, with 18 k-points. On it r²SCAN-L's least direct gap is 1.73 eV. VASP's susceptibility, in 10⁻⁶ cm³ per mole of cells, and its tensors, in ppm, are:

```
Approximate magnetic susceptibility, vGv (10^-6 cm^3/mole)
     1       -220.542639          1.844427          0.385520
     2          1.892462       -218.478741          0.379233
     3          0.359188          0.074803       -221.508625

CSA tensor (J. Mason, Solid State Nucl. Magn. Reson. 2, 285 (1993))
  for chemical shielding  (including the isotropic core contribution)
  BDIR labels direction of applied magnetic field (i.e. B0)
  For BDIR==1, B0 along x-axis, etc.
  Induced field listed along cartesian directions for each BDIR
 ------------------------------------------------------------------------------------------
                 EXCLUDING G=0 CONTRIBUTION              INCLUDING G=0 CONTRIBUTION
 ------------------------------------------------------------------------------------------
  ion  BDIR            X           Y           Z                X           Y           Z
          (   iso_shield        span        skew ) (   iso_shield        span        skew )
 ------------------------------------------------------------------------------------------
    1     1      85.7550      2.3894     -3.6752          95.9975      2.3419     -3.7008
          2       2.6631     90.6670     -5.1595           2.6201    100.8242     -5.1845
          3      -2.4361     -2.2111     85.9003          -2.4465     -2.2105     96.2636
          (      87.4408     11.6461      0.5324 ) (      97.6951     11.5737      0.5310 )
    2     1      87.1670      1.6244      3.6498          97.4096      1.5769      3.6242
          2       2.4913     90.7874      2.7503           2.4483    100.9446      2.7253
          3       2.4119      0.6238     84.1148           2.4015      0.6243     94.4780
          (      87.3564     10.4672      0.0618 ) (      97.6107     10.2734      0.0598 )
    3     1      87.1531      1.6135      3.6519          97.3957      1.5660      3.6263
          2       2.4746     90.7919      2.7329           2.4316    100.9491      2.7079
          3       2.4146      0.5995     84.1572           2.4042      0.6001     94.5205
          (      87.3674     10.4237      0.0585 ) (      97.6217     10.2303      0.0564 )
    4     1      85.6972      2.3920     -3.6985          95.9398      2.3445     -3.7242
          2       2.6653     90.6622     -5.1378           2.6223    100.8194     -5.1628
          3      -2.4704     -2.1983     85.8813          -2.4808     -2.1977     96.2446
          (      87.4136     11.6866      0.5255 ) (      97.6679     11.6145      0.5239 )
    5     1     220.7556     19.3646      0.0121         230.9982     19.3171     -0.0136
          2      21.2957    259.5995     -2.4470          21.2527    269.7567     -2.4720
          3      -0.4670     -0.1508    215.3852          -0.4774     -0.1503    225.7485
          (     231.9134     56.2912      0.8811 ) (     242.1678     56.1649      0.8774 )
    6     1     220.8562     19.4836     -0.0804         231.0988     19.4361     -0.1060
          2      21.3421    259.5681     -2.3366          21.2991    269.7253     -2.3616
          3      -0.4666     -0.1648    215.2834          -0.4770     -0.1643    225.6467
          (     231.9026     56.3097      0.8860 ) (     242.1569     56.1840      0.8824 )
    7     1     247.5542      7.5564     20.9447         257.7967      7.5089     20.9191
          2      16.4739    312.3083     27.4957          16.4309    322.4655     27.4707
          3      19.0780     13.9676    279.7413          19.0676     13.9682    290.1046
          (     279.8679     89.4420      0.1855 ) (     290.1223     89.3381      0.1839 )
    8     1     258.5112     -3.4377    -15.2757         268.7537     -3.4852    -15.3013
          2       2.5364    312.2141    -29.8886           2.4933    322.3713    -29.9136
          3     -17.3131    -19.6367    290.4102         -17.3235    -19.6361    300.7734
          (     287.0452     79.7263      0.1910 ) (     297.2995     79.7224      0.1893 )
    9     1     258.5050     -3.5452    -15.2969         268.7476     -3.5927    -15.3226
          2       2.3946    312.0706    -29.9847           2.3515    322.2278    -30.0097
          3     -17.3048    -19.7470    290.3214         -17.3152    -19.7464    300.6847
          (     286.9657     79.7672      0.1914 ) (     297.2200     79.7638      0.1897 )
   10     1     247.6773      7.8084     20.8968         257.9199      7.7609     20.8712
          2      16.7056    312.2677     27.6730          16.6625    322.4249     27.6480
          3      18.9420     14.0250    279.7192          18.9316     14.0256    290.0825
          (     279.8881     89.4321      0.1943 ) (     290.1424     89.3281      0.1928 )
   11     1     495.0841     43.5934     20.8249         505.3267     43.5459     20.7993
          2      49.1224    474.0071    -22.5298          49.0794    484.1643    -22.5548
          3      16.2190    -14.4260    513.4748          16.2086    -14.4254    523.8381
          (     494.1887    103.7981     -0.7684 ) (     504.4430    103.7234     -0.7715 )
   12     1     492.6724     34.9789     -7.7721         502.9150     34.9314     -7.7978
          2      36.5588    494.7000     21.8849          36.5157    504.8572     21.8599
          3      -5.7767      5.3196    493.5237          -5.7871      5.3202    503.8870
          (     493.6321     77.4057     -0.1641 ) (     503.8864     77.3000     -0.1684 )
   13     1     267.9993    -22.2967     -7.6392         278.2419    -22.3442     -7.6648
          2     -26.8947    260.9023      9.3721         -26.9377    271.0595      9.3471
          3     -13.1239      4.4657    308.7480         -13.1343      4.4662    319.1113
          (     279.2165     75.2273     -0.1627 ) (     289.4709     75.4264     -0.1627 )
   14     1     287.4500    -24.9257      9.3419         297.6926    -24.9732      9.3162
          2     -33.2905    267.0563     -2.8557         -33.3336    277.2135     -2.8807
          3      21.7948     -0.5126    303.3795          21.7844     -0.5120    313.7427
          (     285.9619     74.5943     -0.2664 ) (     296.2163     74.7351     -0.2683 )
   15     1     286.7154    -25.0760      9.1159         296.9579    -25.1235      9.0903
          2     -33.8038    266.1786     -3.1319         -33.8469    276.3357     -3.1569
          3      21.4798     -0.7067    303.2551          21.4694     -0.7061    313.6184
          (     285.3830     75.1867     -0.2770 ) (     295.6374     75.3288     -0.2789 )
   16     1     268.0989    -22.4492     -7.4913         278.3415    -22.4967     -7.5169
          2     -27.1192    261.3009      9.5923         -27.1622    271.4581      9.5672
          3     -12.7391      4.8540    309.1134         -12.7495      4.8546    319.4766
          (     279.5044     75.4879     -0.1668 ) (     289.7587     75.6862     -0.1669 )
   17     1     308.8870    -11.4927    -11.9900         319.1295    -11.5402    -12.0156
          2      -7.2910    268.8248     -2.5632          -7.3340    278.9820     -2.5882
          3     -25.9597      4.2085    285.4010         -25.9702      4.2091    295.7642
          (     287.7043     55.0885      0.6144 ) (     297.9586     55.2356      0.6089 )
   18     1     326.0507     -6.7166      8.9966         336.2932     -6.7641      8.9710
          2      -4.0890    273.1206      1.5595          -4.1320    283.2778      1.5345
          3      18.7426     -0.1178    279.0596          18.7322     -0.1172    289.4229
          (     292.7436     58.7824      0.8315 ) (     302.9980     58.8337      0.8276 )
   19     1     325.5255     -6.6636      8.6873         335.7681     -6.7111      8.6617
          2      -4.0521    272.9556      1.6167          -4.0952    283.1127      1.5917
          3      18.6902     -0.1863    278.9738          18.6798     -0.1857    289.3371
          (     292.4850     58.3036      0.8288 ) (     302.7393     58.3573      0.8248 )
   20     1     307.9793    -11.6118    -11.6286         318.2218    -11.6593    -11.6543
          2      -7.4707    268.0048     -2.3915          -7.5137    278.1620     -2.4165
          3     -25.7192      4.4472    284.6496         -25.7296      4.4478    295.0129
          (     286.8779     54.8123      0.6092 ) (     297.1322     54.9608      0.6036 )
   21     1     493.9151     33.2720     -6.3440         504.1577     33.2245     -6.3697
          2      36.5587    494.3539     22.4058          36.5157    504.5110     22.3808
          3      -6.0529      5.8579    494.7533          -6.0633      5.8585    505.1166
          (     494.3408     75.9439     -0.1797 ) (     504.5951     75.8401     -0.1840 )
   22     1     496.6694     42.1232     19.3698         506.9119     42.0757     19.3442
          2      49.8431    473.6904    -23.4495          49.8000    483.8476    -23.4745
          3      15.6752    -15.6550    513.8937          15.6648    -15.6544    524.2570
          (     494.7512    103.2095     -0.7854 ) (     505.0055    103.1320     -0.7887 )
   23     1    4129.0077   -109.3828    -12.2607        4139.2503   -109.4303    -12.2863
          2    -105.4373   3924.8890    -17.6415        -105.4804   3935.0462    -17.6665
          3      -5.7214     -6.3740   3727.0824          -5.7318     -6.3734   3737.4457
          (    3926.9931    449.4754      0.3125 ) (    3937.2474    449.3801      0.3133 )
   24     1    4128.1013   -109.2510     -7.6965        4138.3439   -109.2985     -7.7221
          2    -105.2805   3926.1967    -16.9396        -105.3236   3936.3539    -16.9646
          3      -1.6293     -6.6527   3726.7832          -1.6397     -6.6521   3737.1465
          (    3927.0271    448.7096      0.3085 ) (    3937.2814    448.6129      0.3093 )
   25     1    3798.9768   -326.8086   -269.4510        3809.2194   -326.8561   -269.4766
          2    -319.8262   4040.7437    287.4923        -319.8692   4050.9009    287.4673
          3    -258.4100    233.9235   3518.9534        -258.4204    233.9241   3529.3167
          (    3786.2246   1062.1313      0.5489 ) (    3796.4790   1062.0502      0.5491 )
   26     1    3849.2519   -189.3394    212.7692        3859.4945   -189.3869    212.7436
          2    -192.6917   3980.9408   -246.5409        -192.7348   3991.0980   -246.5659
          3     205.7751   -206.3181   3761.9124         205.7647   -206.3176   3772.2757
          (    3864.0351    716.4575      0.5997 ) (    3874.2894    716.3786      0.6001 )
   27     1    3653.2523    116.3190    -76.8373        3663.4949    116.2715    -76.8629
          2     125.2199   3596.6836    -16.2222         125.1769   3606.8408    -16.2472
          3     -75.6505     -9.9956   4199.1279         -75.6609     -9.9951   4209.4912
          (    3816.3546    712.1287      0.3254 ) (    3826.6090    712.2588      0.3257 )
   28     1    3971.5597     76.1213     39.0373        3981.8022     76.0738     39.0117
          2      81.5772   3979.3621     83.1945          81.5342   3989.5193     83.1695
          3      31.0013     74.4593   4144.3774          30.9909     74.4599   4154.7407
          (    4031.7664    301.8215      0.2322 ) (    4042.0207    301.8676      0.2324 )
   29     1    3972.9299     74.2175     37.2957        3983.1725     74.1700     37.2701
          2      79.7057   3980.6878     81.5567          79.6627   3990.8450     81.5317
          3      29.1731     73.2109   4145.2076          29.1627     73.2115   4155.5709
          (    4032.9418    297.2875      0.2297 ) (    4043.1961    297.3355      0.2299 )
   30     1    3651.5759    117.5666    -75.9760        3661.8185    117.5191    -76.0016
          2     126.5353   3593.6356    -15.6381         126.4922   3603.7928    -15.6631
          3     -74.5490     -9.6392   4196.1977         -74.5594     -9.6387   4206.5610
          (    3813.8031    712.6410      0.3174 ) (    3824.0574    712.7713      0.3178 )
```

The susceptibility's mean is -220.2. For a cell of 367.2 Å³ that is -0.996×10⁻⁶ by volume, so the sample's own field adds −(8π/3) × (-0.996) = 8.34 ppm. Atom 1's tensor without that term has the diagonal 85.75, 90.67, 85.90, whose mean is 87.44. With the term, and averaged over like atoms, B1 has 95.78 ppm. Like atoms differ by at most 0.00 ppm before they are averaged.

| Site | σ₁₁ | σ₂₂ | σ₃₃ | Isotropic |
| --- | --- | --- | --- | --- |
| B1 | 91.0 | 93.8 | 102.6 | 95.8 |
| B2 | 90.6 | 95.5 | 100.9 | 95.7 |
| B3 | 90.6 | 95.6 | 100.9 | 95.7 |
| B4 | 90.9 | 93.8 | 102.6 | 95.8 |
| O1 | 220.4 | 223.8 | 276.6 | 240.3 |
| O2 | 220.5 | 223.7 | 276.6 | 240.2 |
| F1 | 246.3 | 282.7 | 335.6 | 288.2 |
| F2 | 258.0 | 290.4 | 337.8 | 295.4 |
| F3 | 257.9 | 290.3 | 337.7 | 295.3 |
| F4 | 246.4 | 282.5 | 335.8 | 288.2 |
| F5 | 437.4 | 529.2 | 541.1 | 502.5 |
| F6 | 461.2 | 506.3 | 538.5 | 502.0 |
| F7 | 247.8 | 291.7 | 323.2 | 287.6 |
| F8 | 253.6 | 301.0 | 328.3 | 294.3 |
| F9 | 252.6 | 300.7 | 327.9 | 293.7 |
| F10 | 247.9 | 292.1 | 323.5 | 287.8 |
| F11 | 274.0 | 284.8 | 329.3 | 296.0 |
| F12 | 279.8 | 284.8 | 338.6 | 301.1 |
| F13 | 279.7 | 284.8 | 338.1 | 300.8 |
| F14 | 273.3 | 284.1 | 328.2 | 295.2 |
| F15 | 462.5 | 507.3 | 538.3 | 502.7 |
| F16 | 438.0 | 530.2 | 541.1 | 503.1 |
| Ag1 | 3734.1 | 3888.4 | 4183.5 | 3935.3 |
| Ag2 | 3734.1 | 3889.1 | 4182.8 | 3935.4 |
| Ag3 | 3360.7 | 3600.2 | 4422.8 | 3794.6 |
| Ag4 | 3585.8 | 3729.1 | 4302.2 | 3872.4 |
| Ag5 | 3507.3 | 3747.4 | 4219.4 | 3824.7 |
| Ag6 | 3900.9 | 4016.7 | 4202.7 | 4040.1 |
| Ag7 | 3904.1 | 4018.5 | 4201.3 | 4041.3 |
| Ag8 | 3503.6 | 3746.6 | 4216.2 | 3822.1 |

The coarser mesh makes the crystal repeat after at least 13.3 Å, with 8 k-points. On it r²SCAN-L's least direct gap is 2.11 eV. VASP's susceptibility, in 10⁻⁶ cm³ per mole of cells, and its tensors, in ppm, are:

```
Approximate magnetic susceptibility, vGv (10^-6 cm^3/mole)
     1       -217.928081          2.512427          0.515551
     2          2.069865       -215.206729          0.110623
     3          0.414621         -0.428068       -225.148789

CSA tensor (J. Mason, Solid State Nucl. Magn. Reson. 2, 285 (1993))
  for chemical shielding  (including the isotropic core contribution)
  BDIR labels direction of applied magnetic field (i.e. B0)
  For BDIR==1, B0 along x-axis, etc.
  Induced field listed along cartesian directions for each BDIR
 ------------------------------------------------------------------------------------------
                 EXCLUDING G=0 CONTRIBUTION              INCLUDING G=0 CONTRIBUTION
 ------------------------------------------------------------------------------------------
  ion  BDIR            X           Y           Z                X           Y           Z
          (   iso_shield        span        skew ) (   iso_shield        span        skew )
 ------------------------------------------------------------------------------------------
    1     1      85.7791      2.4287     -3.6996          95.9449      2.3485     -3.7289
          2       2.6682     90.7261     -5.1978           2.6142    100.7766     -5.2181
          3      -2.3967     -2.1845     85.9613          -2.4054     -2.1793     96.3734
          (      87.4888     11.6589      0.5394 ) (      97.6983     11.5174      0.5410 )
    2     1      87.2012      1.6029      3.6511          97.3669      1.5228      3.6218
          2       2.4647     90.7847      2.7863           2.4107    100.8353      2.7660
          3       2.4045      0.6170     84.1898           2.3959      0.6222     94.6019
          (      87.3919     10.4051      0.0610 ) (      97.6014     10.1021      0.0620 )
    3     1      87.1891      1.5917      3.6532          97.3548      1.5115      3.6239
          2       2.4476     90.7882      2.7692           2.3936    100.8388      2.7489
          3       2.4071      0.5943     84.2317           2.3984      0.5995     94.6438
          (      87.4030     10.3616      0.0576 ) (      97.6125     10.0595      0.0583 )
    4     1      85.7211      2.4295     -3.7227          95.8868      2.3493     -3.7521
          2       2.6704     90.7172     -5.1759           2.6164    100.7678     -5.1961
          3      -2.4313     -2.1736     85.9410          -2.4400     -2.1684     96.3531
          (      87.4598     11.6983      0.5323 ) (      97.6693     11.5580      0.5334 )
    5     1     222.8662     23.7927     -0.6760         233.0319     23.7126     -0.7053
          2      23.4860    262.5962     -2.5895          23.4321    272.6468     -2.6098
          3      -0.7026      0.1615    216.0123          -0.7112      0.1667    226.4244
          (     233.8249     61.7923      0.8663 ) (     244.0344     61.6171      0.8589 )
    6     1     222.9449     23.8629     -0.7671         233.1106     23.7827     -0.7965
          2      23.5177    262.5608     -2.4738          23.4637    272.6114     -2.4940
          3      -0.7313      0.1291    215.9220          -0.7399      0.1343    226.3341
          (     233.8092     61.8015      0.8695 ) (     244.0187     61.6266      0.8621 )
    7     1     247.6280      8.2584     20.6267         257.7937      8.1783     20.5974
          2      16.1650    312.0328     27.1824          16.1110    322.0834     27.1622
          3      19.6076     13.5086    278.5678          19.5989     13.5138    288.9799
          (     279.4095     89.0446      0.1868 ) (     289.6190     88.9128      0.1839 )
    8     1     259.0689     -2.6329    -14.6552         269.2346     -2.7130    -14.6846
          2       3.3196    312.7077    -29.6621           3.2656    322.7583    -29.6823
          3     -17.3310    -19.5277    290.5911         -17.3396    -19.5225    301.0032
          (     287.4559     79.0904      0.2129 ) (     297.6654     79.0775      0.2100 )
    9     1     259.0860     -2.7376    -14.6660         269.2517     -2.8178    -14.6953
          2       3.1945    312.5775    -29.7392           3.1405    322.6281    -29.7595
          3     -17.3235    -19.6495    290.5198         -17.3322    -19.6443    300.9319
          (     287.3945     79.1084      0.2137 ) (     297.6039     79.0962      0.2108 )
   10     1     247.7574      8.5109     20.5663         257.9231      8.4308     20.5370
          2      16.3847    312.0239     27.3500          16.3307    322.0745     27.3298
          3      19.4589     13.5676    278.5615          19.4502     13.5728    288.9736
          (     279.4476     89.0359      0.1957 ) (     289.6571     88.9040      0.1929 )
   11     1     500.4709     44.7333     21.0618         510.6366     44.6532     21.0325
          2      52.2949    483.7659    -21.6333          52.2410    493.8165    -21.6536
          3      16.8492    -10.8669    514.6752          16.8405    -10.8617    525.0872
          (     499.6373    106.8738     -0.6157 ) (     509.8468    106.7461     -0.6211 )
   12     1     495.3927     35.8925     -7.6733         505.5584     35.8124     -7.7026
          2      39.3617    503.9131     21.7626          39.3077    513.9637     21.7424
          3      -7.3166      3.3355    493.5429          -7.3252      3.3407    503.9550
          (     497.6162     81.4767     -0.0279 ) (     507.8257     81.3078     -0.0347 )
   13     1     269.0145    -21.4008     -8.2793         279.1802    -21.4809     -8.3086
          2     -27.7069    262.5386      7.8552         -27.7609    272.5892      7.8350
          3     -13.2138      4.6268    310.2607         -13.2224      4.6320    320.6728
          (     280.6046     75.2217     -0.1651 ) (     290.8141     75.5664     -0.1646 )
   14     1     288.1549    -23.3696      9.5112         298.3206    -23.4498      9.4819
          2     -34.0420    268.8378     -2.2085         -34.0960    278.8884     -2.2288
          3      22.1190     -0.6195    305.2404          22.1103     -0.6143    315.6525
          (     287.4110     74.1654     -0.2672 ) (     297.6205     74.4042     -0.2702 )
   15     1     287.4867    -23.5447      9.3135         297.6525    -23.6248      9.2841
          2     -34.4911    267.8950     -2.4891         -34.5451    277.9456     -2.5093
          3      21.8306     -0.8083    305.0758          21.8219     -0.8031    315.4879
          (     286.8191     74.7730     -0.2758 ) (     297.0286     75.0140     -0.2788 )
   16     1     269.1192    -21.5792     -8.1727         279.2850    -21.6594     -8.2021
          2     -27.9181    262.8683      8.1007         -27.9721    272.9189      8.0805
          3     -12.8373      5.0059    310.5281         -12.8460      5.0111    320.9402
          (     280.8386     75.4475     -0.1693 ) (     291.0480     75.7913     -0.1687 )
   17     1     310.1813     -9.4762    -12.3583         320.3470     -9.5564    -12.3876
          2      -7.4913    271.5283     -1.1485          -7.5452    281.5789     -1.1688
          3     -25.8059      4.0237    286.2447         -25.8146      4.0289    296.6568
          (     289.3181     53.0137      0.7042 ) (     299.5276     53.2212      0.6944 )
   18     1     327.1298     -5.3101      8.9111         337.2955     -5.3903      8.8817
          2      -4.0572    275.1814      1.4089          -4.1112    285.2320      1.3886
          3      17.1079      0.7244    278.9209          17.0993      0.7296    289.3330
          (     293.7440     57.7135      0.8468 ) (     303.9535     57.7220      0.8433 )
   19     1     326.5984     -5.2778      8.6196         336.7641     -5.3579      8.5902
          2      -4.0485    274.9280      1.5069          -4.1024    284.9786      1.4866
          3      17.0000      0.6099    278.8448          16.9913      0.6151    289.2569
          (     293.4570     57.2523      0.8451 ) (     303.6665     57.2701      0.8409 )
   20     1     309.3066     -9.6545    -12.0708         319.4724     -9.7346    -12.1002
          2      -7.6908    270.6568     -1.0701          -7.7448    280.7074     -1.0903
          3     -25.4403      4.2952    285.4850         -25.4489      4.3004    295.8971
          (     288.4828     52.8144      0.6955 ) (     298.6923     53.0254      0.6854 )
   21     1     496.0511     34.3335     -6.6275         506.2169     34.2533     -6.6568
          2      39.1389    503.3999     22.1425          39.0849    513.4505     22.1223
          3      -7.5372      3.9747    494.4894          -7.5458      3.9799    504.9015
          (     497.9802     79.7923     -0.0470 ) (     508.1896     79.6250     -0.0540 )
   22     1     501.6420     43.3969     19.9254         511.8077     43.3168     19.8960
          2      53.0232    483.2729    -22.3852          52.9692    493.3235    -22.4055
          3      16.3610    -12.2251    514.7543          16.3523    -12.2199    525.1664
          (     499.8897    106.4044     -0.6283 ) (     510.0992    106.2738     -0.6338 )
   23     1    4131.2366   -111.2747     -9.9999        4141.4023   -111.3548    -10.0292
          2    -108.3809   3923.2099    -18.6652        -108.4349   3933.2605    -18.6854
          3      -5.9689     -7.5529   3726.9600          -5.9775     -7.5477   3737.3721
          (    3927.1355    453.0823      0.3287 ) (    3937.3450    452.8738      0.3301 )
   24     1    4130.1042   -111.1744     -6.3154        4140.2700   -111.2546     -6.3448
          2    -108.2321   3924.3315    -17.1932        -108.2861   3934.3821    -17.2135
          3      -1.4897     -7.5008   3726.3100          -1.4984     -7.4956   3736.7221
          (    3926.9153    452.4109      0.3250 ) (    3937.1247    452.2004      0.3263 )
   25     1    3796.3393   -335.3426   -266.5724        3806.5050   -335.4227   -266.6018
          2    -322.5428   4037.3089    282.8419        -322.5967   4047.3595    282.8217
          3    -253.3554    232.1142   3523.3553        -253.3640    232.1195   3533.7673
          (    3785.6678   1053.7961      0.5749 ) (    3795.8773   1053.6381      0.5753 )
   26     1    3843.9766   -199.9543    211.8665        3854.1423   -200.0345    211.8371
          2    -198.6079   3976.0808   -242.0299        -198.6619   3986.1314   -242.0502
          3     186.1016   -205.0550   3766.8295         186.0930   -205.0498   3777.2416
          (    3862.2956    699.1050      0.6701 ) (    3872.5051    698.9577      0.6710 )
   27     1    3663.1785    117.1895    -74.0317        3673.3442    117.1094    -74.0611
          2     126.5713   3606.4009    -16.9725         126.5174   3616.4515    -16.9928
          3     -71.2678    -11.2956   4195.1925         -71.2764    -11.2904   4205.6046
          (    3821.5906    698.6115      0.3060 ) (    3831.8001    698.8604      0.3065 )
   28     1    3974.0869     75.9071     38.1803        3984.2527     75.8270     38.1510
          2      81.7914   3980.4554     83.9796          81.7374   3990.5060     83.9594
          3      30.5467     76.9321   4139.1776          30.5381     76.9373   4149.5897
          (    4031.2400    298.1434      0.2315 ) (    4041.4495    298.2632      0.2318 )
   29     1    3975.3355     74.0371     36.4410        3985.5012     73.9569     36.4117
          2      79.8775   3981.8182     82.3744          79.8236   3991.8688     82.3542
          3      28.6393     75.7430   4140.0391          28.6306     75.7482   4150.4512
          (    4032.3976    293.6455      0.2285 ) (    4042.6070    293.7683      0.2289 )
   30     1    3661.3620    118.4271    -73.1358        3671.5277    118.3469    -73.1651
          2     127.7458   3603.5173    -16.5621         127.6918   3613.5679    -16.5823
          3     -69.9398    -11.1760   4192.2711         -69.9484    -11.1708   4202.6832
          (    3819.0501    698.9762      0.2984 ) (    3829.2596    699.2254      0.2990 )
```

The susceptibility's mean is -219.4. For a cell of 367.2 Å³ that is -0.992×10⁻⁶ by volume, so the sample's own field adds −(8π/3) × (-0.992) = 8.31 ppm. Atom 1's tensor without that term has the diagonal 85.78, 90.73, 85.96, whose mean is 87.49. With the term, and averaged over like atoms, B1 has 95.80 ppm. Like atoms differ by at most 0.00 ppm before they are averaged.

| Site | σ₁₁ | σ₂₂ | σ₃₃ | Isotropic |
| --- | --- | --- | --- | --- |
| B1 | 91.1 | 93.7 | 102.6 | 95.8 |
| B2 | 90.8 | 95.5 | 100.9 | 95.7 |
| B3 | 90.8 | 95.5 | 100.8 | 95.7 |
| B4 | 91.0 | 93.7 | 102.6 | 95.8 |
| O1 | 220.2 | 224.5 | 281.7 | 242.1 |
| O2 | 220.2 | 224.4 | 281.8 | 242.1 |
| F1 | 246.0 | 282.3 | 334.9 | 287.7 |
| F2 | 259.0 | 290.3 | 338.1 | 295.8 |
| F3 | 258.9 | 290.2 | 338.0 | 295.7 |
| F4 | 246.2 | 282.0 | 335.1 | 287.8 |
| F5 | 443.5 | 530.1 | 550.3 | 507.9 |
| F6 | 464.8 | 506.9 | 546.1 | 505.9 |
| F7 | 249.0 | 293.1 | 324.6 | 288.9 |
| F8 | 255.1 | 302.4 | 329.6 | 295.7 |
| F9 | 254.1 | 302.1 | 329.2 | 295.1 |
| F10 | 249.1 | 293.4 | 324.9 | 289.2 |
| F11 | 277.2 | 285.3 | 330.4 | 297.6 |
| F12 | 281.3 | 285.9 | 339.0 | 302.1 |
| F13 | 281.1 | 285.7 | 338.4 | 301.8 |
| F14 | 276.3 | 284.7 | 329.4 | 296.8 |
| F15 | 465.8 | 507.7 | 545.4 | 506.3 |
| F16 | 443.9 | 530.7 | 550.1 | 508.2 |
| Ag1 | 3733.9 | 3885.6 | 4186.8 | 3935.4 |
| Ag2 | 3733.7 | 3886.0 | 4185.9 | 3935.2 |
| Ag3 | 3368.2 | 3591.9 | 4421.8 | 3794.0 |
| Ag4 | 3599.3 | 3714.3 | 4298.3 | 3870.6 |
| Ag5 | 3516.2 | 3758.5 | 4215.0 | 3829.9 |
| Ag6 | 3902.0 | 4016.5 | 4200.2 | 4039.6 |
| Ag7 | 3905.0 | 4018.3 | 4198.8 | 4040.7 |
| Ag8 | 3512.6 | 3757.7 | 4211.8 | 3827.4 |

| Site | Atoms | Isotropic shielding (ppm) | Span (ppm) | Skew |
| --- | --- | --- | --- | --- |
| B1 | 1 | 95.8 ± <0.1 | 11.6 ± 0.1 | +0.52 |
| B2 | 1 | 95.7 ± <0.1 | 10.3 ± 0.2 | +0.05 |
| B3 | 1 | 95.7 ± <0.1 | 10.3 ± 0.2 | +0.05 |
| B4 | 1 | 95.8 ± <0.1 | 11.6 ± 0.1 | +0.51 |
| O1 | 1 | 240.3 ± 1.9 | 56.1 ± 5.5 | +0.88 |
| O2 | 1 | 240.2 ± 1.9 | 56.2 ± 5.5 | +0.89 |
| F1 | 1 | 288.2 ± 0.5 | 89.3 ± 0.4 | +0.18 |
| F2 | 1 | 295.4 ± 0.4 | 79.7 ± 0.6 | +0.19 |
| F3 | 1 | 295.3 ± 0.4 | 79.8 ± 0.7 | +0.19 |
| F4 | 1 | 288.2 ± 0.5 | 89.3 ± 0.4 | +0.19 |
| F5 | 1 | 502.5 ± 5.4 | 103.7 ± 3.0 | -0.77 |
| F6 | 1 | 502.0 ± 4.0 | 77.3 ± 4.0 | -0.17 |
| F7 | 1 | 287.6 ± 1.4 | 75.4 ± 0.2 | -0.16 |
| F8 | 1 | 294.3 ± 1.4 | 74.7 ± 0.3 | -0.27 |
| F9 | 1 | 293.7 ± 1.4 | 75.3 ± 0.3 | -0.28 |
| F10 | 1 | 287.8 ± 1.3 | 75.6 ± 0.2 | -0.17 |
| F11 | 1 | 296.0 ± 1.6 | 55.2 ± 2.0 | +0.61 |
| F12 | 1 | 301.1 ± 1.0 | 58.9 ± 1.1 | +0.83 |
| F13 | 1 | 300.8 ± 0.9 | 58.4 ± 1.1 | +0.83 |
| F14 | 1 | 295.2 ± 1.6 | 55.0 ± 1.9 | +0.61 |
| F15 | 1 | 502.7 ± 3.6 | 75.8 ± 3.8 | -0.18 |
| F16 | 1 | 503.1 ± 5.1 | 103.1 ± 3.1 | -0.79 |
| Ag1 | 1 | 3935.3 ± 0.1 | 449.5 ± 3.4 | +0.31 |
| Ag2 | 1 | 3935.4 ± 0.1 | 448.7 ± 3.5 | +0.31 |
| Ag3 | 1 | 3794.6 ± 0.6 | 1062.1 ± 8.5 | +0.55 |
| Ag4 | 1 | 3872.4 ± 1.8 | 716.4 ± 17.5 | +0.60 |
| Ag5 | 1 | 3824.7 ± 5.2 | 712.1 ± 13.3 | +0.33 |
| Ag6 | 1 | 4040.1 ± 0.6 | 301.8 ± 3.5 | +0.23 |
| Ag7 | 1 | 4041.3 ± 0.6 | 297.2 ± 3.5 | +0.23 |
| Ag8 | 1 | 3822.1 ± 5.2 | 712.7 ± 13.4 | +0.32 |

### AgBF4, a competing phase

Within 0.02 Å its space group is Pnma, and its cell of 24 atoms has these vectors in Å, which fix x, y and z: a₁ = (0.0000, 5.1868, 0.0000); a₂ = (0.0000, 0.0000, 6.6298); a₃ = (7.9556, 0.0000, 0.0000). Each atom's number in VASP's tables for this cell (a supercell has its own), its site and its fractional coordinates are:

```
  1 B1    0.75000 0.68580 0.43075
  2 B1    0.25000 0.31420 0.56925
  3 B1    0.25000 0.18580 0.06925
  4 B1    0.75000 0.81420 0.93075
  5 F1    0.75000 0.91619 0.08313
  6 F1    0.25000 0.08381 0.91687
  7 F1    0.25000 0.41619 0.41687
  8 F1    0.75000 0.58381 0.58313
  9 F2    0.75000 0.94798 0.79544
 10 F2    0.25000 0.05202 0.20456
 11 F2    0.25000 0.44798 0.70456
 12 F2    0.75000 0.55202 0.29544
 13 F3    0.52950 0.68967 0.92002
 14 F3    0.02949 0.31033 0.07998
 15 F3    0.47050 0.18967 0.57998
 16 F3    0.97050 0.81033 0.42002
 17 F3    0.47050 0.31033 0.07998
 18 F3    0.97050 0.68967 0.92002
 19 F3    0.52950 0.81033 0.42002
 20 F3    0.02949 0.18967 0.57998
 21 Ag1   0.25000 0.66798 0.17725
 22 Ag1   0.75000 0.33202 0.82275
 23 Ag1   0.75000 0.16798 0.32275
 24 Ag1   0.25000 0.83202 0.67725
```

| Site | Atoms in the cell | Neighbours (within 1.2 times either atom's nearest, as they are or scaled by covalent radii, with no atom but hydrogen between; a cation among anions lists only those) |
| --- | --- | --- |
| B1 | 4 | 4 F at 1.39–1.41 Å |
| F1 | 4 | 1 B at 1.39 Å; 1 Ag at 2.53 Å |
| F2 | 4 | 1 B at 1.39 Å; 3 Ag at 2.56–2.86 Å |
| F3 | 8 | 1 B at 1.41 Å; 3 Ag at 2.51–2.74 Å |
| Ag1 | 4 | 10 F at 2.51–2.86 Å |

The main mesh makes the crystal repeat after at least 31.1 Å, with 120 k-points. On it r²SCAN-L's least direct gap is 3.63 eV. VASP's susceptibility, in 10⁻⁶ cm³ per mole of cells, and its tensors, in ppm, are:

```
Approximate magnetic susceptibility, vGv (10^-6 cm^3/mole)
     1       -158.476042          0.000000          0.000000
     2          0.000000       -158.430111          0.000000
     3          0.000000          0.000000       -158.776175

CSA tensor (J. Mason, Solid State Nucl. Magn. Reson. 2, 285 (1993))
  for chemical shielding  (including the isotropic core contribution)
  BDIR labels direction of applied magnetic field (i.e. B0)
  For BDIR==1, B0 along x-axis, etc.
  Induced field listed along cartesian directions for each BDIR
 ------------------------------------------------------------------------------------------
                 EXCLUDING G=0 CONTRIBUTION              INCLUDING G=0 CONTRIBUTION
 ------------------------------------------------------------------------------------------
  ion  BDIR            X           Y           Z                X           Y           Z
          (   iso_shield        span        skew ) (   iso_shield        span        skew )
 ------------------------------------------------------------------------------------------
    1     1      91.6679      0.0000     -0.3444         100.9737      0.0000     -0.3444
          2       0.0000     88.0607      0.0000           0.0000     97.3087      0.0000
          3      -0.2985      0.0000     89.0677          -0.2985      0.0000     98.3644
          (      89.5988      3.6464      0.4691 ) (      98.8823      3.7040      0.4510 )
    2     1      91.6679      0.0000     -0.3444         100.9737      0.0000     -0.3444
          2       0.0000     88.0607      0.0000           0.0000     97.3087      0.0000
          3      -0.2985      0.0000     89.0677          -0.2985      0.0000     98.3644
          (      89.5988      3.6464      0.4691 ) (      98.8823      3.7040      0.4510 )
    3     1      91.6679     -0.0000      0.3444         100.9737     -0.0000      0.3444
          2      -0.0000     88.0607     -0.0000          -0.0000     97.3087     -0.0000
          3       0.2985      0.0000     89.0677           0.2985      0.0000     98.3644
          (      89.5988      3.6464      0.4691 ) (      98.8823      3.7040      0.4510 )
    4     1      91.6679     -0.0000      0.3444         100.9737     -0.0000      0.3444
          2      -0.0000     88.0607     -0.0000          -0.0000     97.3087     -0.0000
          3       0.2985      0.0000     89.0677           0.2985      0.0000     98.3644
          (      89.5988      3.6464      0.4691 ) (      98.8823      3.7040      0.4510 )
    5     1     333.2426      0.0000     28.0857         342.5483      0.0000     28.0857
          2       0.0000    291.4590     -0.0000           0.0000    300.7070     -0.0000
          3      24.5105      0.0000    301.9883          24.5105      0.0000    311.2850
          (     308.8967     61.1816      0.8550 ) (     318.1801     61.1862      0.8567 )
    6     1     333.2426      0.0000     28.0857         342.5483      0.0000     28.0857
          2       0.0000    291.4590      0.0000           0.0000    300.7070      0.0000
          3      24.5105      0.0000    301.9883          24.5105      0.0000    311.2850
          (     308.8967     61.1816      0.8550 ) (     318.1801     61.1862      0.8567 )
    7     1     333.2426     -0.0000    -28.0857         342.5483     -0.0000    -28.0857
          2      -0.0000    291.4590      0.0000          -0.0000    300.7070      0.0000
          3     -24.5105     -0.0000    301.9883         -24.5105     -0.0000    311.2850
          (     308.8967     61.1816      0.8550 ) (     318.1801     61.1862      0.8567 )
    8     1     333.2426     -0.0000    -28.0857         342.5483     -0.0000    -28.0857
          2      -0.0000    291.4590     -0.0000          -0.0000    300.7070     -0.0000
          3     -24.5105     -0.0000    301.9883         -24.5105     -0.0000    311.2850
          (     308.8967     61.1816      0.8550 ) (     318.1801     61.1862      0.8567 )
    9     1     306.7034      0.0000    -39.0658         316.0091      0.0000    -39.0658
          2       0.0000    286.1628     -0.0000           0.0000    295.4108     -0.0000
          3     -31.3648     -0.0000    301.4720         -31.3648     -0.0000    310.7687
          (     298.1127     70.6246      0.5076 ) (     307.3962     70.6253      0.5091 )
   10     1     306.7034      0.0000    -39.0658         316.0091      0.0000    -39.0658
          2       0.0000    286.1628     -0.0000           0.0000    295.4108     -0.0000
          3     -31.3648     -0.0000    301.4720         -31.3648     -0.0000    310.7687
          (     298.1127     70.6246      0.5076 ) (     307.3962     70.6253      0.5091 )
   11     1     306.7034     -0.0000     39.0658         316.0091     -0.0000     39.0658
          2      -0.0000    286.1628     -0.0000          -0.0000    295.4108     -0.0000
          3      31.3648     -0.0000    301.4720          31.3648     -0.0000    310.7687
          (     298.1127     70.6246      0.5076 ) (     307.3962     70.6253      0.5091 )
   12     1     306.7034     -0.0000     39.0658         316.0091     -0.0000     39.0658
          2      -0.0000    286.1628     -0.0000          -0.0000    295.4108     -0.0000
          3      31.3648     -0.0000    301.4720          31.3648     -0.0000    310.7687
          (     298.1127     70.6246      0.5076 ) (     307.3962     70.6253      0.5091 )
   13     1     275.2512      5.7036      3.6118         284.5569      5.7036      3.6118
          2       5.8761    324.8279     29.3471           5.8761    334.0759     29.3471
          3       3.6229     34.1915    304.5782           3.6229     34.1915    313.8749
          (     301.5524     74.0943      0.8161 ) (     310.8359     74.0547      0.8167 )
   14     1     275.2512     -5.7036      3.6118         284.5569     -5.7036      3.6118
          2      -5.8761    324.8279    -29.3471          -5.8761    334.0759    -29.3471
          3       3.6229    -34.1915    304.5782           3.6229    -34.1915    313.8749
          (     301.5524     74.0943      0.8161 ) (     310.8359     74.0547      0.8167 )
   15     1     275.2512      5.7036     -3.6118         284.5569      5.7036     -3.6118
          2       5.8761    324.8279    -29.3471           5.8761    334.0759    -29.3471
          3      -3.6229    -34.1915    304.5782          -3.6229    -34.1915    313.8749
          (     301.5524     74.0943      0.8161 ) (     310.8359     74.0547      0.8167 )
   16     1     275.2512     -5.7036     -3.6118         284.5569     -5.7036     -3.6118
          2      -5.8761    324.8279     29.3471          -5.8761    334.0759     29.3471
          3      -3.6229     34.1915    304.5782          -3.6229     34.1915    313.8749
          (     301.5524     74.0943      0.8161 ) (     310.8359     74.0547      0.8167 )
   17     1     275.2512      5.7036      3.6118         284.5569      5.7036      3.6118
          2       5.8761    324.8279     29.3471           5.8761    334.0759     29.3471
          3       3.6229     34.1915    304.5782           3.6229     34.1915    313.8749
          (     301.5524     74.0943      0.8161 ) (     310.8359     74.0547      0.8167 )
   18     1     275.2512     -5.7036      3.6118         284.5569     -5.7036      3.6118
          2      -5.8761    324.8279    -29.3471          -5.8761    334.0759    -29.3471
          3       3.6229    -34.1915    304.5782           3.6229    -34.1915    313.8749
          (     301.5524     74.0943      0.8161 ) (     310.8359     74.0547      0.8167 )
   19     1     275.2512      5.7036     -3.6118         284.5569      5.7036     -3.6118
          2       5.8761    324.8279    -29.3471           5.8761    334.0759    -29.3471
          3      -3.6229    -34.1915    304.5782          -3.6229    -34.1915    313.8749
          (     301.5524     74.0943      0.8161 ) (     310.8359     74.0547      0.8167 )
   20     1     275.2512     -5.7036     -3.6118         284.5569     -5.7036     -3.6118
          2      -5.8761    324.8279     29.3471          -5.8761    334.0759     29.3471
          3      -3.6229     34.1915    304.5782          -3.6229     34.1915    313.8749
          (     301.5524     74.0943      0.8161 ) (     310.8359     74.0547      0.8167 )
   21     1    4369.8352     -0.0000      0.1188        4379.1410     -0.0000      0.1188
          2      -0.0000   4271.1195     -0.0000          -0.0000   4280.3675     -0.0000
          3       1.4737      0.0000   4294.4952           1.4737      0.0000   4303.7919
          (    4311.8167     98.7241      0.5266 ) (    4321.1001     98.7819      0.5259 )
   22     1    4369.8352     -0.0000      0.1188        4379.1410     -0.0000      0.1188
          2      -0.0000   4271.1195     -0.0000          -0.0000   4280.3675     -0.0000
          3       1.4737      0.0000   4294.4952           1.4737      0.0000   4303.7919
          (    4311.8167     98.7241      0.5266 ) (    4321.1001     98.7819      0.5259 )
   23     1    4369.8352     -0.0000     -0.1188        4379.1410     -0.0000     -0.1188
          2      -0.0000   4271.1195      0.0000          -0.0000   4280.3675      0.0000
          3      -1.4737      0.0000   4294.4952          -1.4737      0.0000   4303.7919
          (    4311.8167     98.7241      0.5266 ) (    4321.1001     98.7819      0.5259 )
   24     1    4369.8352     -0.0000     -0.1188        4379.1410     -0.0000     -0.1188
          2      -0.0000   4271.1195      0.0000          -0.0000   4280.3675      0.0000
          3      -1.4737     -0.0000   4294.4952          -1.4737     -0.0000   4303.7919
          (    4311.8167     98.7241      0.5266 ) (    4321.1001     98.7819      0.5259 )
```

The susceptibility's mean is -158.6. For a cell of 273.6 Å³ that is -0.962×10⁻⁶ by volume, so the sample's own field adds −(8π/3) × (-0.962) = 8.06 ppm. Atom 1's tensor without that term has the diagonal 91.67, 88.06, 89.07, whose mean is 89.60. With the term, and averaged over like atoms, B1 has 97.66 ppm. Like atoms differ by at most 0.00 ppm before they are averaged.

| Site | σ₁₁ | σ₂₂ | σ₃₃ | Isotropic |
| --- | --- | --- | --- | --- |
| B1 | 96.1 | 97.1 | 99.8 | 97.7 |
| F1 | 295.1 | 299.5 | 356.3 | 317.0 |
| F2 | 276.8 | 294.2 | 347.5 | 306.2 |
| F3 | 282.6 | 289.5 | 356.7 | 309.6 |
| Ag1 | 4279.2 | 4302.6 | 4377.9 | 4319.9 |

The coarser mesh makes the crystal repeat after at least 23.9 Å, with 60 k-points. On it r²SCAN-L's least direct gap is 3.73 eV. VASP's susceptibility, in 10⁻⁶ cm³ per mole of cells, and its tensors, in ppm, are:

```
Approximate magnetic susceptibility, vGv (10^-6 cm^3/mole)
     1       -158.839472          0.000000          0.000000
     2          0.000000       -157.844421         -0.000000
     3          0.000000          0.000000       -161.099042

CSA tensor (J. Mason, Solid State Nucl. Magn. Reson. 2, 285 (1993))
  for chemical shielding  (including the isotropic core contribution)
  BDIR labels direction of applied magnetic field (i.e. B0)
  For BDIR==1, B0 along x-axis, etc.
  Induced field listed along cartesian directions for each BDIR
 ------------------------------------------------------------------------------------------
                 EXCLUDING G=0 CONTRIBUTION              INCLUDING G=0 CONTRIBUTION
 ------------------------------------------------------------------------------------------
  ion  BDIR            X           Y           Z                X           Y           Z
          (   iso_shield        span        skew ) (   iso_shield        span        skew )
 ------------------------------------------------------------------------------------------
    1     1      91.6663      0.0000     -0.3445         101.0224      0.0000     -0.3445
          2      -0.0000     88.0605      0.0000          -0.0000     97.3333      0.0000
          3      -0.2982      0.0000     89.0677          -0.2982      0.0000     98.4873
          (      89.5982      3.6450      0.4689 ) (      98.9477      3.7292      0.4026 )
    2     1      91.6663     -0.0000     -0.3445         101.0224     -0.0000     -0.3445
          2      -0.0000     88.0605      0.0000          -0.0000     97.3333      0.0000
          3      -0.2982      0.0000     89.0677          -0.2982      0.0000     98.4873
          (      89.5982      3.6450      0.4689 ) (      98.9477      3.7292      0.4026 )
    3     1      91.6663     -0.0000      0.3445         101.0224     -0.0000      0.3445
          2      -0.0000     88.0605      0.0000          -0.0000     97.3333      0.0000
          3       0.2982     -0.0000     89.0677           0.2982      0.0000     98.4873
          (      89.5982      3.6450      0.4689 ) (      98.9477      3.7292      0.4026 )
    4     1      91.6663      0.0000      0.3445         101.0224      0.0000      0.3445
          2      -0.0000     88.0605      0.0000          -0.0000     97.3333      0.0000
          3       0.2982     -0.0000     89.0677           0.2982      0.0000     98.4873
          (      89.5982      3.6450      0.4689 ) (      98.9477      3.7292      0.4026 )
    5     1     333.2350     -0.0000     28.0841         342.5911     -0.0000     28.0841
          2       0.0000    291.4592     -0.0000           0.0000    300.7320     -0.0000
          3      24.5133      0.0000    301.9962          24.5133      0.0000    311.4158
          (     308.8968     61.1747      0.8551 ) (     318.2463     61.1423      0.8594 )
    6     1     333.2350     -0.0000     28.0841         342.5911     -0.0000     28.0841
          2       0.0000    291.4592      0.0000           0.0000    300.7320      0.0000
          3      24.5133      0.0000    301.9962          24.5133      0.0000    311.4158
          (     308.8968     61.1747      0.8551 ) (     318.2463     61.1423      0.8594 )
    7     1     333.2350      0.0000    -28.0841         342.5911      0.0000    -28.0841
          2      -0.0000    291.4592     -0.0000          -0.0000    300.7320     -0.0000
          3     -24.5133      0.0000    301.9962         -24.5133      0.0000    311.4158
          (     308.8968     61.1747      0.8551 ) (     318.2463     61.1423      0.8594 )
    8     1     333.2350      0.0000    -28.0841         342.5911      0.0000    -28.0841
          2      -0.0000    291.4592     -0.0000          -0.0000    300.7320     -0.0000
          3     -24.5133      0.0000    301.9962         -24.5133      0.0000    311.4158
          (     308.8968     61.1747      0.8551 ) (     318.2463     61.1423      0.8594 )
    9     1     306.6995      0.0000    -39.0581         316.0555      0.0000    -39.0581
          2      -0.0000    286.1678     -0.0000          -0.0000    295.4406     -0.0000
          3     -31.3582      0.0000    301.4658         -31.3582      0.0000    310.8854
          (     298.1110     70.6105      0.5074 ) (     307.4605     70.6058      0.5107 )
   10     1     306.6995      0.0000    -39.0581         316.0555      0.0000    -39.0581
          2      -0.0000    286.1678      0.0000          -0.0000    295.4406      0.0000
          3     -31.3582     -0.0000    301.4658         -31.3582     -0.0000    310.8854
          (     298.1110     70.6105      0.5074 ) (     307.4605     70.6058      0.5107 )
   11     1     306.6995      0.0000     39.0581         316.0555      0.0000     39.0581
          2      -0.0000    286.1678     -0.0000          -0.0000    295.4406     -0.0000
          3      31.3582     -0.0000    301.4658          31.3582     -0.0000    310.8854
          (     298.1110     70.6105      0.5074 ) (     307.4605     70.6058      0.5107 )
   12     1     306.6995      0.0000     39.0581         316.0555      0.0000     39.0581
          2      -0.0000    286.1678     -0.0000          -0.0000    295.4406     -0.0000
          3      31.3582     -0.0000    301.4658          31.3582     -0.0000    310.8854
          (     298.1110     70.6105      0.5074 ) (     307.4605     70.6058      0.5107 )
   13     1     275.2523      5.7022      3.6168         284.6083      5.7022      3.6168
          2       5.8774    324.8252     29.3531           5.8774    334.0980     29.3531
          3       3.6188     34.1880    304.5672           3.6188     34.1880    313.9869
          (     301.5483     74.0890      0.8164 ) (     310.8977     74.0583      0.8159 )
   14     1     275.2523     -5.7022      3.6168         284.6083     -5.7022      3.6168
          2      -5.8774    324.8252    -29.3531          -5.8774    334.0980    -29.3531
          3       3.6188    -34.1880    304.5672           3.6188    -34.1880    313.9869
          (     301.5483     74.0890      0.8164 ) (     310.8977     74.0583      0.8159 )
   15     1     275.2523      5.7022     -3.6168         284.6083      5.7022     -3.6168
          2       5.8774    324.8252    -29.3531           5.8774    334.0980    -29.3531
          3      -3.6188    -34.1880    304.5672          -3.6188    -34.1880    313.9869
          (     301.5483     74.0890      0.8164 ) (     310.8977     74.0583      0.8159 )
   16     1     275.2523     -5.7022     -3.6168         284.6083     -5.7022     -3.6168
          2      -5.8774    324.8252     29.3531          -5.8774    334.0980     29.3531
          3      -3.6188     34.1880    304.5672          -3.6188     34.1880    313.9869
          (     301.5483     74.0890      0.8164 ) (     310.8977     74.0583      0.8159 )
   17     1     275.2523      5.7022      3.6168         284.6083      5.7022      3.6168
          2       5.8774    324.8252     29.3531           5.8774    334.0980     29.3531
          3       3.6188     34.1880    304.5672           3.6188     34.1880    313.9869
          (     301.5483     74.0890      0.8164 ) (     310.8977     74.0583      0.8159 )
   18     1     275.2523     -5.7022      3.6168         284.6083     -5.7022      3.6168
          2      -5.8774    324.8252    -29.3531          -5.8774    334.0980    -29.3531
          3       3.6188    -34.1880    304.5672           3.6188    -34.1880    313.9869
          (     301.5483     74.0890      0.8164 ) (     310.8977     74.0583      0.8159 )
   19     1     275.2523      5.7022     -3.6168         284.6083      5.7022     -3.6168
          2       5.8774    324.8252    -29.3531           5.8774    334.0980    -29.3531
          3      -3.6188    -34.1880    304.5672          -3.6188    -34.1880    313.9869
          (     301.5483     74.0890      0.8164 ) (     310.8977     74.0583      0.8159 )
   20     1     275.2523     -5.7022     -3.6168         284.6083     -5.7022     -3.6168
          2      -5.8774    324.8252     29.3531          -5.8774    334.0980     29.3531
          3      -3.6188     34.1880    304.5672          -3.6188     34.1880    313.9869
          (     301.5483     74.0890      0.8164 ) (     310.8977     74.0583      0.8159 )
   21     1    4369.7743      0.0000      0.0603        4379.1303      0.0000      0.0603
          2       0.0000   4270.9671      0.0000           0.0000   4280.2399      0.0000
          3       1.5060      0.0000   4294.3525           1.5060      0.0000   4303.7722
          (    4311.6979     98.8153      0.5268 ) (    4321.0474     98.8986      0.5243 )
   22     1    4369.7743      0.0000      0.0603        4379.1303      0.0000      0.0603
          2       0.0000   4270.9671      0.0000           0.0000   4280.2399      0.0000
          3       1.5060      0.0000   4294.3525           1.5060      0.0000   4303.7722
          (    4311.6979     98.8153      0.5268 ) (    4321.0474     98.8986      0.5243 )
   23     1    4369.7743      0.0000     -0.0603        4379.1303      0.0000     -0.0603
          2       0.0000   4270.9671      0.0000           0.0000   4280.2399      0.0000
          3      -1.5060     -0.0000   4294.3525          -1.5060     -0.0000   4303.7722
          (    4311.6979     98.8153      0.5268 ) (    4321.0474     98.8986      0.5243 )
   24     1    4369.7743     -0.0000     -0.0603        4379.1303     -0.0000     -0.0603
          2       0.0000   4270.9671      0.0000           0.0000   4280.2399      0.0000
          3      -1.5060      0.0000   4294.3525          -1.5060      0.0000   4303.7722
          (    4311.6979     98.8153      0.5268 ) (    4321.0474     98.8986      0.5243 )
```

The susceptibility's mean is -159.3. For a cell of 273.6 Å³ that is -0.967×10⁻⁶ by volume, so the sample's own field adds −(8π/3) × (-0.967) = 8.10 ppm. Atom 1's tensor without that term has the diagonal 91.67, 88.06, 89.07, whose mean is 89.60. With the term, and averaged over like atoms, B1 has 97.70 ppm. Like atoms differ by at most 0.00 ppm before they are averaged.

| Site | σ₁₁ | σ₂₂ | σ₃₃ | Isotropic |
| --- | --- | --- | --- | --- |
| B1 | 96.1 | 97.2 | 99.8 | 97.7 |
| F1 | 295.2 | 299.5 | 356.3 | 317.0 |
| F2 | 276.9 | 294.2 | 347.5 | 306.2 |
| F3 | 282.7 | 289.5 | 356.8 | 309.6 |
| Ag1 | 4279.0 | 4302.5 | 4377.9 | 4319.8 |

| Site | Atoms | Isotropic shielding (ppm) | Span (ppm) | Skew |
| --- | --- | --- | --- | --- |
| B1 | 4 | 97.7 ± <0.1 | 3.6 ± <0.1 | +0.46 |
| F1 | 4 | 317.0 ± <0.1 | 61.2 ± 0.1 | +0.86 |
| F2 | 4 | 306.2 ± <0.1 | 70.6 ± <0.1 | +0.51 |
| F3 | 8 | 309.6 ± <0.1 | 74.1 ± <0.1 | +0.82 |
| Ag1 | 4 | 4319.9 ± 0.1 | 98.7 ± 0.1 | +0.53 |

### Ag2O, a competing phase

It has no shieldings, since its least direct gap is under 1 eV, where the response converges too slowly with the k-mesh to be trusted.

### Shifts

B's mean shielding in AgBF4 is 97.7 ppm, so B1 has a shift of 97.7 − (95.8) = +1.9 ppm. The others follow in the same way.

| Element | Reference | Its mean shielding (ppm) |
| --- | --- | --- |
| B | AgBF4 | 97.7 |
| F | AgBF4 | 310.6 |
| Ag | AgBF4 | 4319.9 |

| Phase | Site | Reference | Shift (ppm) |
| --- | --- | --- | --- |
| S38 | B1 | AgBF4 | +1.9 ± <0.1 |
| S38 | B2 | AgBF4 | +2.0 ± <0.1 |
| S38 | B3 | AgBF4 | +2.0 ± <0.1 |
| S38 | B4 | AgBF4 | +1.9 ± <0.1 |
| S38 | F1 | AgBF4 | +22.4 ± 0.5 |
| S38 | F2 | AgBF4 | +15.2 ± 0.3 |
| S38 | F3 | AgBF4 | +15.3 ± 0.4 |
| S38 | F4 | AgBF4 | +22.4 ± 0.5 |
| S38 | F5 | AgBF4 | -191.9 ± 5.4 |
| S38 | F6 | AgBF4 | -191.4 ± 3.9 |
| S38 | F7 | AgBF4 | +23.0 ± 1.3 |
| S38 | F8 | AgBF4 | +16.3 ± 1.4 |
| S38 | F9 | AgBF4 | +16.9 ± 1.4 |
| S38 | F10 | AgBF4 | +22.7 ± 1.3 |
| S38 | F11 | AgBF4 | +14.5 ± 1.6 |
| S38 | F12 | AgBF4 | +9.5 ± 0.9 |
| S38 | F13 | AgBF4 | +9.8 ± 0.9 |
| S38 | F14 | AgBF4 | +15.4 ± 1.5 |
| S38 | F15 | AgBF4 | -192.1 ± 3.6 |
| S38 | F16 | AgBF4 | -192.5 ± 5.1 |
| AgBF4 | F1 | AgBF4 | -6.4 ± <0.1 |
| AgBF4 | F2 | AgBF4 | +4.4 ± <0.1 |
| AgBF4 | F3 | AgBF4 | +1.0 ± <0.1 |
| S38 | Ag1 | AgBF4 | +384.5 ± 0.2 |
| S38 | Ag2 | AgBF4 | +384.5 ± 0.1 |
| S38 | Ag3 | AgBF4 | +525.3 ± 0.5 |
| S38 | Ag4 | AgBF4 | +447.5 ± 1.7 |
| S38 | Ag5 | AgBF4 | +495.2 ± 5.3 |
| S38 | Ag6 | AgBF4 | +279.8 ± 0.5 |
| S38 | Ag7 | AgBF4 | +278.6 ± 0.5 |
| S38 | Ag8 | AgBF4 | +497.7 ± 5.3 |

### Pictures

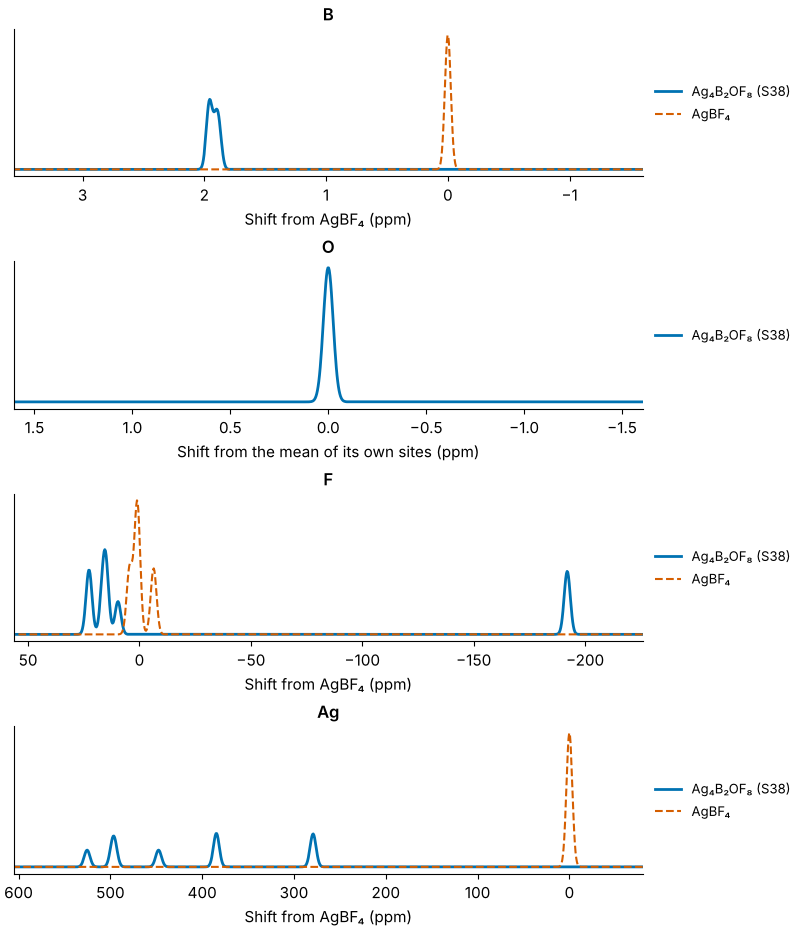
The isotropic NMR lines of Ag4B2OF8 (S38) and of its competing phases, as fast spinning would leave them, in r²SCAN-L. Areas follow the numbers of atoms. The widths are only for drawing, and quadrupolar shifts and broadening are left out.

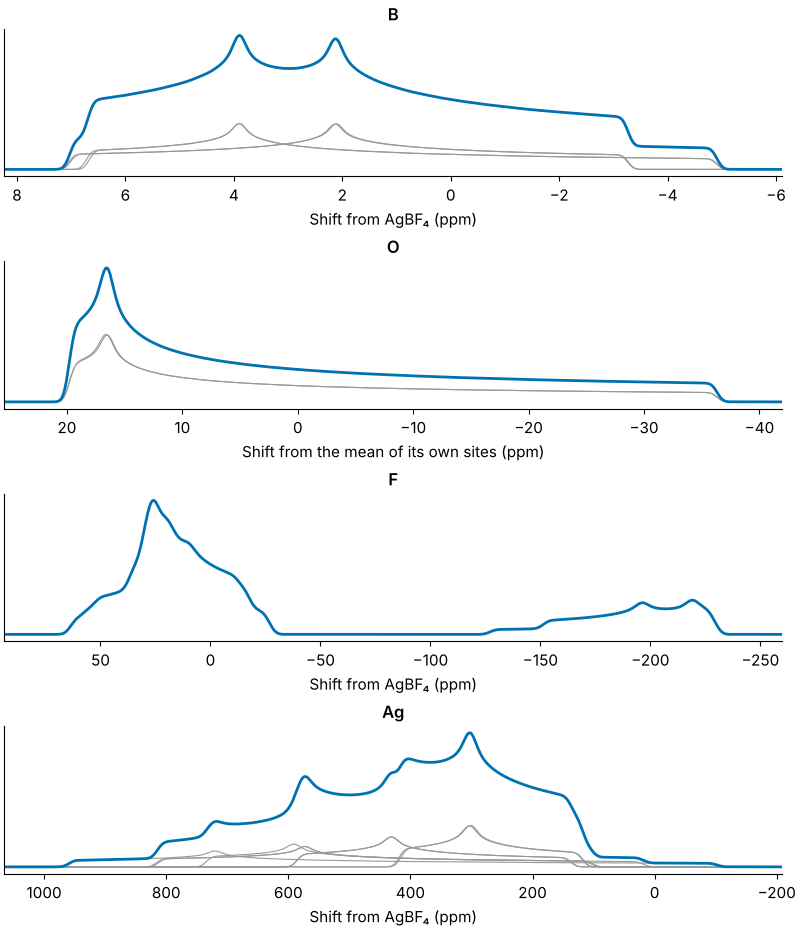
The lines of a powder of Ag4B2OF8 (S38) at rest, from the shieldings' anisotropy alone. Thick lines are the sums, and thin ones single sites. Quadrupolar and dipolar broadening are left out.


Each is the whole time from the start to the converged result. Like runs can differ several times over from one machine to another.

```
```

## Core-level photoemission of Ag4B2OF8, polymorph S38

A core electron's binding energy is the cost of taking it out, and has two parts. The first is the depth of its level in the ground state, which follows the electrostatic potential at the atom. The second is the energy that the other electrons gain as they screen the hole. The second's change between crystals can outweigh the first's, so both are calculated. What the hole adds to the depth is E(hole) − E(ground) + the level in that supercell + the images' correction, or in a metal less the Fermi level in place of that correction. Softer PAW files move the zero of all levels, so a supercell's level differs from that in the crystal's own cell.

The depths come from the crystal's own cell, in r²SCAN at a cutoff of 500 eV, on the structure that r²SCAN+rVV10 relaxed. They are repeated in LAK, a meta-GGA of another design, for an error bar. A level includes exchange and correlation, and feels the potential over its own shell, so its shifts differ from shell to shell, and from those of the electrostatic potential at the core. The holes are made one at a time in supercells, in the same functional at 450 eV with the atoms held, and with softer PAW files for the atoms that only screen. They are made on sites that are picked to differ in depth and in neighbours, and each other site takes the screening of the one that is most like it in both.

Every energy with a hole holds a constant of that atom's PAW file, so the sums below aren't binding energies, and only their differences between crystals or sites have meaning. Each crystal's energies are counted from its own valence top, or from its Fermi level if it has no gap. A spectrometer counts from the Fermi level, whose place in a gap depends on the sample, so a measurement would shift all of one insulator's lines together, and their spacings are the safer test. Spin–orbit partners, multiplets and satellites aren't calculated.

Polymorph S38 has the space group P1 and 30 atoms in its cell. Within 0.1 Å S38 has the symmetry P-1, so small splittings between sites which that makes alike may be left over from the relaxation.

For reference, AgBF4 and Ag2O are relaxed in the same way and put through the same calculation. They made up the lowest mixture of competing phases at 0 K in the learned potential of the structure search. DFT may favour another mixture, so a sample that split could hold other phases, with other spectra.

### Ag4B2OF8, polymorph S38

Within 0.02 Å its space group is P1, and its cell of 30 atoms has these vectors in Å, which fix x, y and z: a₁ = (6.6767, -0.1290, 0.0025); a₂ = (-2.8177, 6.0459, -0.0905); a₃ = (-0.9931, -1.5295, 9.2028). Each atom's number in VASP's tables for this cell (a supercell has its own), its site and its fractional coordinates are:

```
  1 B1    0.79210 0.00526 0.65812
  2 B2    0.98632 0.68947 0.34758
  3 B3    0.13653 0.35500 0.64082
  4 B4    0.33059 0.03945 0.33043
  5 O1    0.94026 0.15026 0.57601
  6 O2    0.18258 0.89418 0.41253
  7 F1    0.53962 0.19115 0.41991
  8 F2    0.29277 0.41621 0.54397
  9 F3    0.83000 0.62820 0.44445
 10 F4    0.58340 0.85328 0.56846
 11 F5    0.76289 0.56415 0.90913
 12 F6    0.80214 0.10253 0.09066
 13 F7    0.87377 0.71331 0.21685
 14 F8    0.74449 0.12675 0.77426
 15 F9    0.37764 0.91814 0.21378
 16 F10   0.24901 0.33129 0.77158
 17 F11   0.87997 0.87168 0.72338
 18 F12   0.03836 0.50838 0.30832
 19 F13   0.08437 0.53594 0.67997
 20 F14   0.24259 0.17332 0.26562
 21 F15   0.31929 0.93992 0.89743
 22 F16   0.35850 0.47844 0.07963
 23 Ag1   0.53775 0.75262 0.92611
 24 Ag2   0.58156 0.28885 0.06221
 25 Ag3   0.05838 0.51674 0.99366
 26 Ag4   0.05903 0.01685 0.99531
 27 Ag5   0.28191 0.96134 0.65792
 28 Ag6   0.46536 0.61395 0.32702
 29 Ag7   0.65786 0.43182 0.66131
 30 Ag8   0.84050 0.08358 0.33060
```

(This table is printed above, under “NMR shieldings of Ag4B2OF8, polymorph S38”.)

The ground state in r²SCAN, on a 4×4×3 mesh, where the highest filled level is at 2.3953 and the lowest empty one at 3.8267 eV. Its core levels, by atom, are:

```
       N       E                     dE             d eps       ncg     rms          rms(c)
DAV:   9    -0.305824435478E+03   -0.66400E-06   -0.15063E-05  6904   0.396E-02
   1 F= -.30582444E+03 E0= -.30582444E+03  d E =-.128433E-14

the core state eigenenergies are
   1-  1s   -179.7224
   2-  1s   -179.6871
   3-  1s   -179.6790
   4-  1s   -179.7278
   5-  1s   -515.8673
   6-  1s   -515.8721
   7-  1s   -667.7416
   8-  1s   -667.5669
   9-  1s   -667.5691
  10-  1s   -667.7378
  11-  1s   -666.4663
  12-  1s   -666.4272
  13-  1s   -667.6543
  14-  1s   -667.6740
  15-  1s   -667.6714
  16-  1s   -667.6544
  17-  1s   -667.6834
  18-  1s   -667.5401
  19-  1s   -667.5356
  20-  1s   -667.6830
  21-  1s   -666.4180
  22-  1s   -666.4550
  23-  1s -25426.8797  2s  -3760.2268  2p  -3377.8992  3s   -692.9843  3p   -566.1518
       3d   -366.0843
  24-  1s -25426.8830  2s  -3760.2301  2p  -3377.9025  3s   -692.9876  3p   -566.1550
       3d   -366.0876
  25-  1s -25427.2216  2s  -3760.5822  2p  -3378.2545  3s   -693.3317  3p   -566.4993
       3d   -366.4333
  26-  1s -25426.9923  2s  -3760.3432  2p  -3378.0156  3s   -693.0988  3p   -566.2663
       3d   -366.1992
  27-  1s -25426.9517  2s  -3760.3076  2p  -3377.9796  3s   -693.0650  3p   -566.2324
       3d   -366.1654
  28-  1s -25427.0409  2s  -3760.3752  2p  -3378.0482  3s   -693.1326  3p   -566.2999
       3d   -366.2319
  29-  1s -25427.0382  2s  -3760.3723  2p  -3378.0454  3s   -693.1299  3p   -566.2972
       3d   -366.2292
  30-  1s -25426.9570  2s  -3760.3130  2p  -3377.9851  3s   -693.0704  3p   -566.2379
       3d   -366.1709
```

The ground state in LAK, on a 4×4×3 mesh, where the highest filled level is at 2.4812 and the lowest empty one at 4.0569 eV. Its core levels, by atom, are:

```
       N       E                     dE             d eps       ncg     rms          rms(c)
DAV:  10     0.108673319405E+03    0.32621E-05   -0.35405E-06  5728   0.184E-02
   1 F= 0.10867332E+03 E0= 0.10867332E+03  d E =-.261964E-14

the core state eigenenergies are
   1-  1s   -179.6073
   2-  1s   -179.5789
   3-  1s   -179.5692
   4-  1s   -179.6113
   5-  1s   -516.5117
   6-  1s   -516.5133
   7-  1s   -668.6710
   8-  1s   -668.5073
   9-  1s   -668.5096
  10-  1s   -668.6669
  11-  1s   -667.2040
  12-  1s   -667.1660
  13-  1s   -668.5742
  14-  1s   -668.5957
  15-  1s   -668.5931
  16-  1s   -668.5737
  17-  1s   -668.5856
  18-  1s   -668.4682
  19-  1s   -668.4617
  20-  1s   -668.5847
  21-  1s   -667.1583
  22-  1s   -667.1948
  23-  1s -25448.1447  2s  -3771.8737  2p  -3390.5994  3s   -697.6184  3p   -570.7998
       3d   -370.9899
  24-  1s -25448.1474  2s  -3771.8764  2p  -3390.6021  3s   -697.6210  3p   -570.8024
       3d   -370.9926
  25-  1s -25448.5010  2s  -3772.2432  2p  -3390.9691  3s   -697.9803  3p   -571.1617
       3d   -371.3530
  26-  1s -25448.2591  2s  -3771.9916  2p  -3390.7174  3s   -697.7343  3p   -570.9157
       3d   -371.1061
  27-  1s -25448.2270  2s  -3771.9640  2p  -3390.6895  3s   -697.7093  3p   -570.8907
       3d   -371.0810
  28-  1s -25448.3402  2s  -3772.0567  2p  -3390.7830  3s   -697.7976  3p   -570.9789
       3d   -371.1691
  29-  1s -25448.3374  2s  -3772.0539  2p  -3390.7802  3s   -697.7950  3p   -570.9763
       3d   -371.1664
  30-  1s -25448.2317  2s  -3771.9688  2p  -3390.6943  3s   -697.7139  3p   -570.8953
       3d   -371.0857
```

A level's depth is the highest filled level less its own energy:

| Site | Shell | Depth in r²SCAN (eV) | Depth in LAK (eV) |
| --- | --- | --- | --- |
| B1 | 1s | 182.118 | 182.089 |
| B2 | 1s | 182.082 | 182.060 |
| B3 | 1s | 182.074 | 182.050 |
| B4 | 1s | 182.123 | 182.093 |
| O1 | 1s | 518.263 | 518.993 |
| O2 | 1s | 518.267 | 518.994 |
| F1 | 1s | 670.137 | 671.152 |
| F2 | 1s | 669.962 | 670.988 |
| F3 | 1s | 669.964 | 670.991 |
| F4 | 1s | 670.133 | 671.148 |
| F5 | 1s | 668.862 | 669.685 |
| F6 | 1s | 668.822 | 669.647 |
| F7 | 1s | 670.050 | 671.055 |
| F8 | 1s | 670.069 | 671.077 |
| F9 | 1s | 670.067 | 671.074 |
| F10 | 1s | 670.050 | 671.055 |
| F11 | 1s | 670.079 | 671.067 |
| F12 | 1s | 669.935 | 670.949 |
| F13 | 1s | 669.931 | 670.943 |
| F14 | 1s | 670.078 | 671.066 |
| F15 | 1s | 668.813 | 669.639 |
| F16 | 1s | 668.850 | 669.676 |
| Ag1 | 3d | 368.480 | 373.471 |
| Ag2 | 3d | 368.483 | 373.474 |
| Ag3 | 3d | 368.829 | 373.834 |
| Ag4 | 3d | 368.595 | 373.587 |
| Ag5 | 3d | 368.561 | 373.562 |
| Ag6 | 3d | 368.627 | 373.650 |
| Ag7 | 3d | 368.625 | 373.648 |
| Ag8 | 3d | 368.566 | 373.567 |

Its holes are made in a supercell of 90 atoms, in which a hole's images lie at least 10.9 Å away. The electron leaves the cell, whose charge a uniform background cancels.

The charge's images are screened by the electrons' permittivity, which r²SCAN gives, for independent particles and at zero frequency, as:

```
  frequency dependent      REAL DIELECTRIC FUNCTION (independent particle, no local field effects) density-density
     E(ev)        X           Y           Z
  ------------------------------------------------
    0.000000    2.902479    2.946855    2.764492
```

Only the diagonal is shown and used.

With it, Ewald's sum for a point charge in this supercell gives 0.699 eV, which the images have taken off the hole's energy and is added back.

A hole in B2's 1s shell, on a 3×3×2 mesh. The settings with the hole are below, and then the last cycles without it and with it.

```
ENCUT = 450
LREAL = Auto
NBANDS = 350
ISMEAR = 0
SIGMA = 0.03
METAGGA = R2SCAN
ICORELEVEL = 2
CLNT = 1
CLN = 1
CLL = 0
CLZ = 1
NELECT = 672.0

       N       E                     dE             d eps       ncg     rms          rms(c)
DAV:   8    -0.966254709931E+03   -0.89681E-04   -0.14243E-03  6822   0.890E-02    0.566E-02
DAV:   9    -0.966254690429E+03    0.19502E-04   -0.69437E-05  3816   0.303E-02
   1 F= -.96625469E+03 E0= -.96625469E+03  d E =-.198320E-12
the core state eigenenergies are
   1-  1s   -179.8191

       N       E                     dE             d eps       ncg     rms          rms(c)
DAV:  11    -0.985375805508E+03    0.44793E-03   -0.20757E-03  7641   0.147E-01    0.611E-02
DAV:  12    -0.985375798144E+03    0.73640E-05   -0.52228E-04  5958   0.727E-02
   1 F= -.98537580E+03 E0= -.98537580E+03  d E =-.510973E-25
```

VASP's list of core levels for the supercell without the hole has it at -179.8191 eV. So the hole adds (-985.376) − (-966.255) + (-179.819) + 0.699 = -198.241 eV to the level's depth.

A hole in O2's 1s shell, on a 3×3×2 mesh. The settings with the hole are below, and then the last cycles without it and with it.

```
ENCUT = 450
LREAL = Auto
NBANDS = 350
ISMEAR = 0
SIGMA = 0.03
METAGGA = R2SCAN
ICORELEVEL = 2
CLNT = 2
CLN = 1
CLL = 0
CLZ = 1
NELECT = 672.0

       N       E                     dE             d eps       ncg     rms          rms(c)
DAV:   8    -0.966301543152E+03   -0.58495E-04   -0.15768E-03  7128   0.964E-02    0.558E-02
DAV:   9    -0.966301529742E+03    0.13411E-04   -0.71202E-05  3798   0.306E-02
   1 F= -.96630153E+03 E0= -.96630153E+03  d E =-.170228E-12
the core state eigenenergies are
  13-  1s   -516.0787

       N       E                     dE             d eps       ncg     rms          rms(c)
DAV:  13    -0.109444026668E+04    0.24192E-03   -0.19725E-03  6516   0.112E-01    0.731E-02
DAV:  14    -0.109444027351E+04   -0.68271E-05   -0.38326E-04  5328   0.690E-02
   1 F= -.10944403E+04 E0= -.10944403E+04  d E =-.152505E-24
```

VASP's list of core levels for the supercell without the hole has it at -516.0787 eV. So the hole adds (-1094.440) − (-966.302) + (-516.079) + 0.699 = -643.518 eV to the level's depth.

A hole in F1's 1s shell, on a 3×3×2 mesh. The settings with the hole are below, and then the last cycles without it and with it.

```
ENCUT = 450
LREAL = Auto
NBANDS = 350
ISMEAR = 0
SIGMA = 0.03
METAGGA = R2SCAN
ICORELEVEL = 2
CLNT = 3
CLN = 1
CLL = 0
CLZ = 1
NELECT = 672.0

       N       E                     dE             d eps       ncg     rms          rms(c)
DAV:   8    -0.966304505738E+03   -0.25464E-04   -0.20323E-03  7200   0.111E-01    0.580E-02
DAV:   9    -0.966304499566E+03    0.61718E-05   -0.80018E-05  3852   0.314E-02
   1 F= -.96630450E+03 E0= -.96630450E+03  d E =-.231835E-12
the core state eigenenergies are
  19-  1s   -668.0687

       N       E                     dE             d eps       ncg     rms          rms(c)
DAV:  12    -0.114365366392E+04    0.97699E-04   -0.66094E-04  6597   0.928E-02    0.645E-02
DAV:  13    -0.114365364746E+04    0.16458E-04   -0.22710E-04  4680   0.774E-02
   1 F= -.11436536E+04 E0= -.11436536E+04  d E =-.649489E-26
```

VASP's list of core levels for the supercell without the hole has it at -668.0687 eV. So the hole adds (-1143.654) − (-966.304) + (-668.069) + 0.699 = -844.718 eV to the level's depth.

A hole in F13's 1s shell, on a 3×3×2 mesh. The settings with the hole are below, and then the last cycles without it and with it.

```
ENCUT = 450
LREAL = Auto
NBANDS = 350
ISMEAR = 0
SIGMA = 0.03
METAGGA = R2SCAN
ICORELEVEL = 2
CLNT = 3
CLN = 1
CLL = 0
CLZ = 1
NELECT = 672.0

       N       E                     dE             d eps       ncg     rms          rms(c)
DAV:   8    -0.966306439286E+03   -0.18017E-04   -0.19539E-03  7236   0.109E-01    0.565E-02
DAV:   9    -0.966306436465E+03    0.28214E-05   -0.77301E-05  3861   0.314E-02
   1 F= -.96630644E+03 E0= -.96630644E+03  d E =-.251652E-12
the core state eigenenergies are
  19-  1s   -667.8616

       N       E                     dE             d eps       ncg     rms          rms(c)
DAV:  13    -0.114387200294E+04    0.27153E-03   -0.12937E-03  8010   0.134E-01    0.539E-02
DAV:  14    -0.114387198731E+04    0.15632E-04   -0.53858E-04  6345   0.606E-02
   1 F= -.11438720E+04 E0= -.11438720E+04  d E =-.623420E-16
```

VASP's list of core levels for the supercell without the hole has it at -667.8616 eV. So the hole adds (-1143.872) − (-966.306) + (-667.862) + 0.699 = -844.728 eV to the level's depth.

A hole in F15's 1s shell, on a 3×3×2 mesh. The settings with the hole are below, and then the last cycles without it and with it.

```
ENCUT = 450
LREAL = Auto
NBANDS = 350
ISMEAR = 0
SIGMA = 0.03
METAGGA = R2SCAN
ICORELEVEL = 2
CLNT = 3
CLN = 1
CLL = 0
CLZ = 1
NELECT = 672.0

       N       E                     dE             d eps       ncg     rms          rms(c)
DAV:   8    -0.966270642444E+03   -0.90763E-04   -0.33944E-04  5409   0.479E-02    0.459E-02
DAV:   9    -0.966270612928E+03    0.29516E-04   -0.74328E-05  3780   0.401E-02
   1 F= -.96627061E+03 E0= -.96627061E+03  d E =-.145881E-12
the core state eigenenergies are
  19-  1s   -666.7239

       N       E                     dE             d eps       ncg     rms          rms(c)
DAV:  12    -0.114622850046E+04    0.13594E-03   -0.63114E-04  6543   0.104E-01    0.743E-02
DAV:  13    -0.114622845885E+04    0.41617E-04   -0.23182E-04  4401   0.634E-02
   1 F= -.11462285E+04 E0= -.11462285E+04  d E =-.122620E-21
```

VASP's list of core levels for the supercell without the hole has it at -666.7239 eV. So the hole adds (-1146.228) − (-966.271) + (-666.724) + 0.699 = -845.982 eV to the level's depth.

A hole in Ag1's 3d shell, on a 3×3×2 mesh. The settings with the hole are below, and then the last cycles without it and with it.

```
ENCUT = 450
LREAL = Auto
NBANDS = 354
ISMEAR = 0
SIGMA = 0.03
NELECT = 680.0
METAGGA = R2SCAN
ICORELEVEL = 2
CLNT = 4
CLN = 3
CLL = 2
CLZ = 1

       N       E                     dE             d eps       ncg     rms          rms(c)
DAV:   6    -0.964205207931E+03    0.58031E-03   -0.38631E-03  9848   0.242E-01    0.596E-02
DAV:   7    -0.964205234827E+03   -0.26896E-04   -0.58113E-04  6600   0.869E-02
   1 F= -.96420523E+03 E0= -.96420523E+03  d E =-.519987E-70
the core state eigenenergies are
  67-  1s -25426.7695  2s  -3760.1486  2p  -3377.8162  3s   -692.9625  3p   -566.1298
       3d   -366.0581

       N       E                     dE             d eps       ncg     rms          rms(c)
DAV:  12    -0.139146385094E+04    0.15705E-03   -0.15833E-03  8536   0.164E-01    0.623E-02
DAV:  13    -0.139146385385E+04   -0.29150E-05   -0.23335E-04  4560   0.470E-02
   1 F= -.13914639E+04 E0= -.13914639E+04  d E =-.139546E-73
```

VASP's list of core levels for the supercell without the hole has it at -366.0581 eV. So the hole adds (-1391.464) − (-964.205) + (-366.058) + 0.699 = -792.617 eV to the level's depth.

A hole in Ag3's 3d shell, on a 3×3×2 mesh. The settings with the hole are below, and then the last cycles without it and with it.

```
ENCUT = 450
LREAL = Auto
NBANDS = 354
ISMEAR = 0
SIGMA = 0.03
NELECT = 680.0
METAGGA = R2SCAN
ICORELEVEL = 2
CLNT = 4
CLN = 3
CLL = 2
CLZ = 1

       N       E                     dE             d eps       ncg     rms          rms(c)
DAV:   6    -0.964200466469E+03    0.40253E-03   -0.38138E-03  9920   0.252E-01    0.514E-02
DAV:   7    -0.964200504168E+03   -0.37698E-04   -0.45244E-04  6248   0.751E-02
   1 F= -.96420050E+03 E0= -.96420050E+03  d E =-.442941E-69
the core state eigenenergies are
  67-  1s -25427.1097  2s  -3760.5024  2p  -3378.1698  3s   -693.3083  3p   -566.4758
       3d   -366.4055

       N       E                     dE             d eps       ncg     rms          rms(c)
DAV:  12    -0.139121967961E+04    0.30542E-03   -0.91300E-04  7392   0.153E-01    0.821E-02
DAV:  13    -0.139121965074E+04    0.28874E-04   -0.38731E-04  5544   0.655E-02
   1 F= -.13912197E+04 E0= -.13912197E+04  d E =-.367614E-21
```

VASP's list of core levels for the supercell without the hole has it at -366.4055 eV. So the hole adds (-1391.220) − (-964.201) + (-366.406) + 0.699 = -792.725 eV to the level's depth.

A hole in Ag4's 3d shell, on a 3×3×2 mesh. The settings with the hole are below, and then the last cycles without it and with it.

```
ENCUT = 450
LREAL = Auto
NBANDS = 354
ISMEAR = 0
SIGMA = 0.03
NELECT = 680.0
METAGGA = R2SCAN
ICORELEVEL = 2
CLNT = 4
CLN = 3
CLL = 2
CLZ = 1

       N       E                     dE             d eps       ncg     rms          rms(c)
DAV:   6    -0.964202834720E+03    0.46072E-03   -0.32772E-03  9704   0.225E-01    0.553E-02
DAV:   7    -0.964202861263E+03   -0.26543E-04   -0.47053E-04  6196   0.838E-02
   1 F= -.96420286E+03 E0= -.96420286E+03  d E =-.410986E-71
the core state eigenenergies are
  67-  1s -25426.8797  2s  -3760.2627  2p  -3377.9303  3s   -693.0749  3p   -566.2423
       3d   -366.1709

       N       E                     dE             d eps       ncg     rms          rms(c)
DAV:  12    -0.139138182420E+04    0.18254E-03   -0.99334E-04  7392   0.136E-01    0.890E-02
DAV:  13    -0.139138177772E+04    0.46481E-04   -0.40144E-04  5976   0.802E-02
   1 F= -.13913818E+04 E0= -.13913818E+04  d E =-.140487E-26
```

VASP's list of core levels for the supercell without the hole has it at -366.1709 eV. So the hole adds (-1391.382) − (-964.203) + (-366.171) + 0.699 = -792.650 eV to the level's depth.

A hole in Ag6's 3d shell, on a 3×3×2 mesh. The settings with the hole are below, and then the last cycles without it and with it.

```
ENCUT = 450
LREAL = Auto
NBANDS = 354
ISMEAR = 0
SIGMA = 0.03
NELECT = 680.0
METAGGA = R2SCAN
ICORELEVEL = 2
CLNT = 4
CLN = 3
CLL = 2
CLZ = 1

       N       E                     dE             d eps       ncg     rms          rms(c)
DAV:   6    -0.964207295940E+03    0.54443E-03   -0.35160E-03 10504   0.276E-01    0.631E-02
DAV:   7    -0.964207287435E+03    0.85055E-05   -0.82399E-04  7232   0.111E-01
   1 F= -.96420729E+03 E0= -.96420729E+03  d E =-.770593E-77
the core state eigenenergies are
  67-  1s -25426.9262  2s  -3760.2929  2p  -3377.9611  3s   -693.1066  3p   -566.2738
       3d   -366.2015

       N       E                     dE             d eps       ncg     rms          rms(c)
DAV:  12    -0.139118753511E+04    0.92620E-04   -0.68524E-04  7318   0.102E-01    0.672E-02
DAV:  13    -0.139118752390E+04    0.11213E-04   -0.28998E-04  4648   0.702E-02
   1 F= -.13911875E+04 E0= -.13911875E+04  d E =-.239968E-54
```

VASP's list of core levels for the supercell without the hole has it at -366.2015 eV. So the hole adds (-1391.188) − (-964.207) + (-366.202) + 0.699 = -792.482 eV to the level's depth.

A hole in Ag8's 3d shell, on a 3×3×2 mesh. The settings with the hole are below, and then the last cycles without it and with it.

```
ENCUT = 450
LREAL = Auto
NBANDS = 354
ISMEAR = 0
SIGMA = 0.03
NELECT = 680.0
METAGGA = R2SCAN
ICORELEVEL = 2
CLNT = 4
CLN = 3
CLL = 2
CLZ = 1

       N       E                     dE             d eps       ncg     rms          rms(c)
DAV:   6    -0.964204187993E+03    0.56063E-03   -0.36374E-03 10864   0.297E-01    0.686E-02
DAV:   7    -0.964204170394E+03    0.17599E-04   -0.86417E-04  7592   0.112E-01
   1 F= -.96420417E+03 E0= -.96420417E+03  d E =-.788689E-21
the core state eigenenergies are
  67-  1s -25426.8553  2s  -3760.2437  2p  -3377.9109  3s   -693.0572  3p   -566.2246
       3d   -366.1533

       N       E                     dE             d eps       ncg     rms          rms(c)
DAV:  12    -0.139134809344E+04    0.18226E-03   -0.99485E-04  7248   0.120E-01    0.951E-02
DAV:  13    -0.139134807504E+04    0.18408E-04   -0.64063E-04  8064   0.117E-01
   1 F= -.13913481E+04 E0= -.13913481E+04  d E =-.426571E-54
```

VASP's list of core levels for the supercell without the hole has it at -366.1533 eV. So the hole adds (-1391.348) − (-964.204) + (-366.153) + 0.699 = -792.598 eV to the level's depth.

| Site | Depth (eV) | Hole taken from | What it adds (eV) | Sum (eV) |
| --- | --- | --- | --- | --- |
| B1 | 182.118 | B2 | -198.241 | -16.123 |
| B2 | 182.082 | B2 | -198.241 | -16.158 |
| B3 | 182.074 | B2 | -198.241 | -16.167 |
| B4 | 182.123 | B2 | -198.241 | -16.118 |
| O1 | 518.263 | O2 | -643.518 | -125.255 |
| O2 | 518.267 | O2 | -643.518 | -125.251 |
| F1 | 670.137 | F1 | -844.718 | -174.582 |
| F2 | 669.962 | F1 | -844.718 | -174.756 |
| F3 | 669.964 | F1 | -844.718 | -174.754 |
| F4 | 670.133 | F1 | -844.718 | -174.585 |
| F5 | 668.862 | F15 | -845.982 | -177.121 |
| F6 | 668.822 | F15 | -845.982 | -177.160 |
| F7 | 670.050 | F13 | -844.728 | -174.678 |
| F8 | 670.069 | F13 | -844.728 | -174.658 |
| F9 | 670.067 | F13 | -844.728 | -174.661 |
| F10 | 670.050 | F13 | -844.728 | -174.678 |
| F11 | 670.079 | F13 | -844.728 | -174.649 |
| F12 | 669.935 | F13 | -844.728 | -174.792 |
| F13 | 669.931 | F13 | -844.728 | -174.797 |
| F14 | 670.078 | F1 | -844.718 | -174.640 |
| F15 | 668.813 | F15 | -845.982 | -177.169 |
| F16 | 668.850 | F15 | -845.982 | -177.132 |
| Ag1 | 368.480 | Ag1 | -792.617 | -424.138 |
| Ag2 | 368.483 | Ag1 | -792.617 | -424.134 |
| Ag3 | 368.829 | Ag3 | -792.725 | -423.897 |
| Ag4 | 368.595 | Ag4 | -792.650 | -424.056 |
| Ag5 | 368.561 | Ag8 | -792.598 | -424.037 |
| Ag6 | 368.627 | Ag6 | -792.482 | -423.855 |
| Ag7 | 368.625 | Ag6 | -792.482 | -423.858 |
| Ag8 | 368.566 | Ag8 | -792.598 | -424.032 |

### AgBF4, a competing phase

Within 0.02 Å its space group is Pnma, and its cell of 24 atoms has these vectors in Å, which fix x, y and z: a₁ = (0.0000, 5.1868, 0.0000); a₂ = (0.0000, 0.0000, 6.6298); a₃ = (7.9556, 0.0000, 0.0000). Each atom's number in VASP's tables for this cell (a supercell has its own), its site and its fractional coordinates are:

(This output is printed above, under “NMR shieldings of Ag4B2OF8, polymorph S38”.)

(This table is printed above, under “NMR shieldings of Ag4B2OF8, polymorph S38”.)

The ground state in r²SCAN, on a 5×4×3 mesh, where the highest filled level is at 0.9957 and the lowest empty one at 4.6955 eV. Its core levels, by atom, are:

```
       N       E                     dE             d eps       ncg     rms          rms(c)
DAV:   8    -0.216250196971E+03   -0.24180E-05   -0.74561E-06  3176   0.389E-02
   1 F= -.21625020E+03 E0= -.21625020E+03  d E =-.373859E-12

the core state eigenenergies are
   1-  1s   -180.4772
   2-  1s   -180.4772
   3-  1s   -180.4772
   4-  1s   -180.4772
   5-  1s   -667.9945
   6-  1s   -667.9945
   7-  1s   -667.9945
   8-  1s   -667.9945
   9-  1s   -668.0391
  10-  1s   -668.0391
  11-  1s   -668.0391
  12-  1s   -668.0391
  13-  1s   -668.2323
  14-  1s   -668.2323
  15-  1s   -668.2323
  16-  1s   -668.2323
  17-  1s   -668.2323
  18-  1s   -668.2323
  19-  1s   -668.2323
  20-  1s   -668.2323
  21-  1s -25427.2646  2s  -3760.5765  2p  -3378.2506  3s   -693.3359  3p   -566.5031
       3d   -366.4338
  22-  1s -25427.2646  2s  -3760.5765  2p  -3378.2506  3s   -693.3359  3p   -566.5031
       3d   -366.4338
  23-  1s -25427.2646  2s  -3760.5765  2p  -3378.2506  3s   -693.3359  3p   -566.5031
       3d   -366.4338
  24-  1s -25427.2646  2s  -3760.5765  2p  -3378.2506  3s   -693.3359  3p   -566.5031
       3d   -366.4338
```

The ground state in LAK, on a 5×4×3 mesh, where the highest filled level is at 1.0169 and the lowest empty one at 4.7627 eV. Its core levels, by atom, are:

```
       N       E                     dE             d eps       ncg     rms          rms(c)
DAV:  11     0.358551719518E+01   -0.43236E-06   -0.15588E-06  2768   0.881E-03
   1 F= 0.35855172E+01 E0= 0.35855172E+01  d E =-.178066E-40

the core state eigenenergies are
   1-  1s   -180.3996
   2-  1s   -180.3996
   3-  1s   -180.3996
   4-  1s   -180.3996
   5-  1s   -668.9806
   6-  1s   -668.9806
   7-  1s   -668.9806
   8-  1s   -668.9806
   9-  1s   -669.0114
  10-  1s   -669.0114
  11-  1s   -669.0114
  12-  1s   -669.0114
  13-  1s   -669.1802
  14-  1s   -669.1802
  15-  1s   -669.1802
  16-  1s   -669.1802
  17-  1s   -669.1802
  18-  1s   -669.1802
  19-  1s   -669.1802
  20-  1s   -669.1802
  21-  1s -25448.6243  2s  -3772.3209  2p  -3391.0481  3s   -698.0578  3p   -571.2390
       3d   -371.4289
  22-  1s -25448.6243  2s  -3772.3209  2p  -3391.0481  3s   -698.0578  3p   -571.2390
       3d   -371.4289
  23-  1s -25448.6243  2s  -3772.3209  2p  -3391.0481  3s   -698.0578  3p   -571.2390
       3d   -371.4289
  24-  1s -25448.6243  2s  -3772.3209  2p  -3391.0481  3s   -698.0578  3p   -571.2390
       3d   -371.4289
```

A level's depth is the highest filled level less its own energy:

| Site | Shell | Depth in r²SCAN (eV) | Depth in LAK (eV) |
| --- | --- | --- | --- |
| B1 | 1s | 181.473 | 181.416 |
| F1 | 1s | 668.990 | 669.997 |
| F2 | 1s | 669.035 | 670.028 |
| F3 | 1s | 669.228 | 670.197 |
| Ag1 | 3d | 367.430 | 372.446 |

Its holes are made in a supercell of 48 atoms, in which a hole's images lie at least 8.4 Å away. The electron leaves the cell, whose charge a uniform background cancels.

The charge's images are screened by the electrons' permittivity, which r²SCAN gives, for independent particles and at zero frequency, as:

```
  frequency dependent      REAL DIELECTRIC FUNCTION (independent particle, no local field effects) density-density
     E(ev)        X           Y           Z          XY          YZ          ZX
  --------------------------------------------------------------------------------------------------------------
    0.000000    2.271374    2.276024    2.268060    0.000000   -0.000000    0.000000
```

With it, Ewald's sum for a point charge in this supercell gives 1.115 eV, which the images have taken off the hole's energy and is added back.

A hole in B1's 1s shell, on a 3×3×2 mesh. The settings with the hole are below, and then the last cycles without it and with it.

```
ENCUT = 450
LREAL = Auto
NBANDS = 176
ISMEAR = 0
SIGMA = 0.03
METAGGA = R2SCAN
ICORELEVEL = 2
CLNT = 1
CLN = 1
CLL = 0
CLZ = 1
NELECT = 336.0

       N       E                     dE             d eps       ncg     rms          rms(c)
DAV:   5    -0.447907842021E+03   -0.50250E-03   -0.14610E-03  3520   0.155E-01    0.575E-02
DAV:   6    -0.447907803104E+03    0.38917E-04   -0.11772E-04  1952   0.530E-02
   1 F= -.44790780E+03 E0= -.44790780E+03  d E =-.145580E-16
the core state eigenenergies are
   1-  1s   -180.8468

       N       E                     dE             d eps       ncg     rms          rms(c)
DAV:  11    -0.465894625066E+03    0.33730E-04   -0.70846E-04  3696   0.123E-01    0.344E-02
DAV:  12    -0.465894640922E+03   -0.15856E-04   -0.21548E-04  2712   0.487E-02
   1 F= -.46589464E+03 E0= -.46589464E+03  d E =-.294285E-12
```

VASP's list of core levels for the supercell without the hole has it at -180.8468 eV. So the hole adds (-465.895) − (-447.908) + (-180.847) + 1.115 = -197.718 eV to the level's depth.

A hole in F1's 1s shell, on a 3×3×2 mesh. The settings with the hole are below, and then the last cycles without it and with it.

```
ENCUT = 450
LREAL = Auto
NBANDS = 176
ISMEAR = 0
SIGMA = 0.03
METAGGA = R2SCAN
ICORELEVEL = 2
CLNT = 2
CLN = 1
CLL = 0
CLZ = 1
NELECT = 336.0

       N       E                     dE             d eps       ncg     rms          rms(c)
DAV:   5    -0.447963947092E+03   -0.45754E-03   -0.15859E-03  4272   0.186E-01    0.546E-02
DAV:   6    -0.447963916675E+03    0.30417E-04   -0.10954E-04  2016   0.638E-02
   1 F= -.44796392E+03 E0= -.44796392E+03  d E =-.126709E-16
the core state eigenenergies are
   9-  1s   -668.5479

       N       E                     dE             d eps       ncg     rms          rms(c)
DAV:  11    -0.624665028361E+03    0.73925E-04   -0.31667E-04  2512   0.618E-02    0.432E-02
DAV:  12    -0.624665033145E+03   -0.47841E-05   -0.10187E-04  2216   0.459E-02
   1 F= -.62466503E+03 E0= -.62466503E+03  d E =-.605713E-18
```

VASP's list of core levels for the supercell without the hole has it at -668.5479 eV. So the hole adds (-624.665) − (-447.964) + (-668.548) + 1.115 = -844.134 eV to the level's depth.

A hole in F3's 1s shell, on a 3×3×2 mesh. The settings with the hole are below, and then the last cycles without it and with it.

```
ENCUT = 450
LREAL = Auto
NBANDS = 176
ISMEAR = 0
SIGMA = 0.03
METAGGA = R2SCAN
ICORELEVEL = 2
CLNT = 2
CLN = 1
CLL = 0
CLZ = 1
NELECT = 336.0

       N       E                     dE             d eps       ncg     rms          rms(c)
DAV:   5    -0.447956842516E+03   -0.46875E-03   -0.13987E-03  3568   0.157E-01    0.521E-02
DAV:   6    -0.447956812556E+03    0.29960E-04   -0.11137E-04  1888   0.534E-02
   1 F= -.44795681E+03 E0= -.44795681E+03  d E =-.108534E-16
the core state eigenenergies are
   9-  1s   -668.7711

       N       E                     dE             d eps       ncg     rms          rms(c)
DAV:  11    -0.624685637263E+03    0.14529E-03   -0.60510E-04  2880   0.847E-02    0.524E-02
DAV:  12    -0.624685611743E+03    0.25520E-04   -0.17726E-04  2896   0.623E-02
   1 F= -.62468561E+03 E0= -.62468561E+03  d E =-.424091E-25
```

VASP's list of core levels for the supercell without the hole has it at -668.7711 eV. So the hole adds (-624.686) − (-447.957) + (-668.771) + 1.115 = -844.384 eV to the level's depth.

A hole in Ag1's 3d shell, on a 3×3×2 mesh. The settings with the hole are below, and then the last cycles without it and with it.

```
ENCUT = 450
LREAL = Auto
NBANDS = 180
ISMEAR = 0
SIGMA = 0.03
NELECT = 344.0
METAGGA = R2SCAN
ICORELEVEL = 2
CLNT = 3
CLN = 3
CLL = 2
CLZ = 1

       N       E                     dE             d eps       ncg     rms          rms(c)
DAV:   5    -0.445867554624E+03   -0.39533E-03   -0.24013E-03  5112   0.287E-01    0.608E-02
DAV:   6    -0.445867526335E+03    0.28289E-04   -0.25545E-04  2960   0.901E-02
   1 F= -.44586753E+03 E0= -.44586753E+03  d E =-.288979E-19
the core state eigenenergies are
  41-  1s -25427.3925  2s  -3760.7354  2p  -3378.4048  3s   -693.5506  3p   -566.7177
       3d   -366.6441

       N       E                     dE             d eps       ncg     rms          rms(c)
DAV:  11    -0.872219731965E+03    0.16965E-04   -0.61402E-04  4376   0.141E-01    0.461E-02
DAV:  12    -0.872219740937E+03   -0.89718E-05   -0.85278E-05  2268   0.429E-02
   1 F= -.87221974E+03 E0= -.87221974E+03  d E =-.144343E-18
```

VASP's list of core levels for the supercell without the hole has it at -366.6441 eV. So the hole adds (-872.220) − (-445.868) + (-366.644) + 1.115 = -791.881 eV to the level's depth.

| Site | Depth (eV) | Hole taken from | What it adds (eV) | Sum (eV) |
| --- | --- | --- | --- | --- |
| B1 | 181.473 | B1 | -197.718 | -16.245 |
| F1 | 668.990 | F1 | -844.134 | -175.143 |
| F2 | 669.035 | F3 | -844.384 | -175.350 |
| F3 | 669.228 | F3 | -844.384 | -175.156 |
| Ag1 | 367.430 | Ag1 | -791.881 | -424.451 |

### Ag2O, a competing phase

Within 0.02 Å its space group is Pn-3m, and its cell of 6 atoms has these vectors in Å, which fix x, y and z: a₁ = (4.7307, 0.0000, 0.0000); a₂ = (0.0000, 4.7307, 0.0000); a₃ = (0.0000, 0.0000, 4.7307). Each atom's number in VASP's tables for this cell (a supercell has its own), its site and its fractional coordinates are:

```
  1 O1    0.00000 0.00000 0.00000
  2 O1    0.50000 0.50000 0.50000
  3 Ag1   0.25000 0.25000 0.75000
  4 Ag1   0.75000 0.25000 0.25000
  5 Ag1   0.25000 0.75000 0.25000
  6 Ag1   0.75000 0.75000 0.75000
```

| Site | Atoms in the cell | Neighbours (within 1.2 times either atom's nearest, as they are or scaled by covalent radii, with no atom but hydrogen between; a cation among anions lists only those) |
| --- | --- | --- |
| O1 | 2 | 4 Ag at 2.05 Å |
| Ag1 | 4 | 2 O at 2.05 Å |

The ground state in r²SCAN, on a 5×5×5 mesh, where the highest filled level is at 3.8243 and the lowest empty one at 4.0945 eV. Its core levels, by atom, are:

```
       N       E                     dE             d eps       ncg     rms          rms(c)
DAV:   8    -0.899584578310E+02   -0.59531E-06   -0.50466E-07   800   0.116E-02
   1 F= -.89958458E+02 E0= -.89958458E+02  d E =-.733140E-12

the core state eigenenergies are
   1-  1s   -515.5467
   2-  1s   -515.5467
   3-  1s -25427.5164  2s  -3760.9938  2p  -3378.6612  3s   -693.7247  3p   -566.8931
       3d   -366.8346
   4-  1s -25427.5164  2s  -3760.9938  2p  -3378.6612  3s   -693.7247  3p   -566.8931
       3d   -366.8346
   5-  1s -25427.5164  2s  -3760.9938  2p  -3378.6612  3s   -693.7247  3p   -566.8931
       3d   -366.8346
   6-  1s -25427.5164  2s  -3760.9938  2p  -3378.6612  3s   -693.7247  3p   -566.8931
       3d   -366.8346
```

The ground state in LAK, on a 5×5×5 mesh, where the highest filled level is at 4.0824 and the lowest empty one at 4.5459 eV. Its core levels, by atom, are:

```
       N       E                     dE             d eps       ncg     rms          rms(c)
DAV:  10     0.105667736658E+03    0.73649E-06   -0.29708E-07   792   0.757E-03
   1 F= 0.10566774E+03 E0= 0.10566774E+03  d E =-.191696E-23

the core state eigenenergies are
   1-  1s   -515.6922
   2-  1s   -515.6922
   3-  1s -25448.6023  2s  -3772.4531  2p  -3391.1761  3s   -698.1879  3p   -571.3699
       3d   -371.5645
   4-  1s -25448.6023  2s  -3772.4531  2p  -3391.1761  3s   -698.1879  3p   -571.3699
       3d   -371.5645
   5-  1s -25448.6023  2s  -3772.4531  2p  -3391.1761  3s   -698.1879  3p   -571.3699
       3d   -371.5645
   6-  1s -25448.6023  2s  -3772.4531  2p  -3391.1761  3s   -698.1879  3p   -571.3699
       3d   -371.5645
```

A level's depth is the highest filled level less its own energy:

| Site | Shell | Depth in r²SCAN (eV) | Depth in LAK (eV) |
| --- | --- | --- | --- |
| O1 | 1s | 519.371 | 519.775 |
| Ag1 | 3d | 370.659 | 375.647 |

Its holes are made in a supercell of 48 atoms, in which a hole's images lie at least 9.5 Å away. The electron leaves the cell, whose charge a uniform background cancels.

The charge's images are screened by the electrons' permittivity, which r²SCAN gives, for independent particles and at zero frequency, as:

```
  frequency dependent      REAL DIELECTRIC FUNCTION (independent particle, no local field effects) density-density
     E(ev)        X           Y           Z          XY          YZ          ZX
  --------------------------------------------------------------------------------------------------------------
    0.000000    6.527572    6.527572    6.527572   -0.000000   -0.000000   -0.000000
```

With it, Ewald's sum for a point charge in this supercell gives 0.335 eV, which the images have taken off the hole's energy and is added back.

A hole in O1's 1s shell, on a 3×3×3 mesh. The settings with the hole are below, and then the last cycles without it and with it.

```
ENCUT = 450
LREAL = Auto
NBANDS = 232
ISMEAR = 0
SIGMA = 0.03
METAGGA = R2SCAN
ICORELEVEL = 2
CLNT = 1
CLN = 1
CLL = 0
CLZ = 1
NELECT = 448.0

       N       E                     dE             d eps       ncg     rms          rms(c)
DAV:   8    -0.786821616009E+03   -0.16049E-04   -0.82958E-04  4648   0.702E-02    0.538E-02
DAV:   9    -0.786821598359E+03    0.17650E-04   -0.39257E-04  4672   0.546E-02
   1 F= -.78682160E+03 E0= -.78682160E+03  d E =-.144775E-10
the core state eigenenergies are
   1-  1s   -515.1456

       N       E                     dE             d eps       ncg     rms          rms(c)
DAV:  11    -0.918167183602E+03   -0.92113E-04   -0.16897E-03  5560   0.127E-01    0.201E-01
DAV:  12    -0.918167149522E+03    0.34081E-04   -0.27563E-04  3944   0.602E-02
   1 F= -.91816715E+03 E0= -.91816715E+03  d E =-.797745E-06
```

VASP's list of core levels for the supercell without the hole has it at -515.1456 eV. So the hole adds (-918.167) − (-786.822) + (-515.146) + 0.335 = -646.156 eV to the level's depth.

A hole in Ag1's 3d shell, on a 3×3×3 mesh. The settings with the hole are below, and then the last cycles without it and with it.

```
ENCUT = 450
LREAL = Auto
NBANDS = 236
ISMEAR = 0
SIGMA = 0.03
NELECT = 456.0
METAGGA = R2SCAN
ICORELEVEL = 2
CLNT = 2
CLN = 3
CLL = 2
CLZ = 1

       N       E                     dE             d eps       ncg     rms          rms(c)
DAV:   7    -0.784718460056E+03   -0.92386E-04   -0.11697E-03  9400   0.100E-01    0.604E-02
DAV:   8    -0.784718466378E+03   -0.63220E-05   -0.22649E-04  5504   0.499E-02
   1 F= -.78471847E+03 E0= -.78471847E+03  d E =-.142765E-10
the core state eigenenergies are
  17-  1s -25426.8171  2s  -3760.3275  2p  -3377.9900  3s   -693.1166  3p   -566.2848
       3d   -366.2219

       N       E                     dE             d eps       ncg     rms          rms(c)
DAV:  12    -0.121296382957E+04   -0.50190E-04   -0.52423E-04  6952   0.847E-02    0.795E-02
DAV:  13    -0.121296383342E+04   -0.38496E-05   -0.94953E-05  4244   0.377E-02
   1 F= -.12129638E+04 E0= -.12129638E+04  d E =-.467091E-05
```

VASP's list of core levels for the supercell without the hole has it at -366.2219 eV. So the hole adds (-1212.964) − (-784.718) + (-366.222) + 0.335 = -794.132 eV to the level's depth.

| Site | Depth (eV) | Hole taken from | What it adds (eV) | Sum (eV) |
| --- | --- | --- | --- | --- |
| O1 | 519.371 | O1 | -646.156 | -126.785 |
| Ag1 | 370.659 | Ag1 | -794.132 | -423.473 |

### Shifts

The mean of B's sums in AgBF4, weighted by atoms, is -16.245 eV. So B1's line lies at -16.123 − (-16.245) = +0.12 eV from it. The column without the hole is the same difference of the depths alone, and the error bar is how much that changes in LAK.

| Element | Reference | Mean of its sums (eV) |
| --- | --- | --- |
| B | AgBF4 | -16.245 |
| O | Ag2O | -126.785 |
| F | AgBF4 | -175.201 |
| Ag | AgBF4 | -424.451 |

| Line | Phase | Site | Atoms | Reference | Shift (eV) | That shell's level, without the hole (eV) | Own hole |
| --- | --- | --- | --- | --- | --- | --- | --- |
| B 1s | S38 | B1 | 1 | AgBF4 | +0.12 ± 0.03 | +0.64 | no |
| B 1s | S38 | B2 | 1 | AgBF4 | +0.09 ± 0.03 | +0.61 | yes |
| B 1s | S38 | B3 | 1 | AgBF4 | +0.08 ± 0.03 | +0.60 | no |
| B 1s | S38 | B4 | 1 | AgBF4 | +0.13 ± 0.03 | +0.65 | no |
| O 1s | S38 | O1 | 1 | Ag2O | +1.53 ± 0.33 | -1.11 | no |
| O 1s | S38 | O2 | 1 | Ag2O | +1.53 ± 0.32 | -1.10 | yes |
| F 1s | S38 | F1 | 1 | AgBF4 | +0.62 ± 0.03 | +1.02 | yes |
| F 1s | S38 | F2 | 1 | AgBF4 | +0.45 ± 0.04 | +0.84 | no |
| F 1s | S38 | F3 | 1 | AgBF4 | +0.45 ± 0.04 | +0.84 | no |
| F 1s | S38 | F4 | 1 | AgBF4 | +0.62 ± 0.03 | +1.01 | no |
| F 1s | S38 | F5 | 1 | AgBF4 | -1.92 ± 0.16 | -0.26 | no |
| F 1s | S38 | F6 | 1 | AgBF4 | -1.96 ± 0.16 | -0.30 | no |
| F 1s | S38 | F7 | 1 | AgBF4 | +0.52 ± 0.02 | +0.93 | no |
| F 1s | S38 | F8 | 1 | AgBF4 | +0.54 ± 0.02 | +0.95 | no |
| F 1s | S38 | F9 | 1 | AgBF4 | +0.54 ± 0.02 | +0.95 | no |
| F 1s | S38 | F10 | 1 | AgBF4 | +0.52 ± 0.02 | +0.93 | no |
| F 1s | S38 | F11 | 1 | AgBF4 | +0.55 ± <0.01 | +0.96 | no |
| F 1s | S38 | F12 | 1 | AgBF4 | +0.41 ± 0.03 | +0.82 | no |
| F 1s | S38 | F13 | 1 | AgBF4 | +0.40 ± 0.03 | +0.81 | yes |
| F 1s | S38 | F14 | 1 | AgBF4 | +0.56 ± <0.01 | +0.96 | no |
| F 1s | S38 | F15 | 1 | AgBF4 | -1.97 ± 0.16 | -0.31 | yes |
| F 1s | S38 | F16 | 1 | AgBF4 | -1.93 ± 0.16 | -0.27 | no |
| F 1s | AgBF4 | F1 | 4 | AgBF4 | +0.06 ± 0.02 | -0.13 | yes |
| F 1s | AgBF4 | F2 | 4 | AgBF4 | -0.15 ± 0.01 | -0.09 | no |
| F 1s | AgBF4 | F3 | 8 | AgBF4 | +0.05 ± 0.02 | +0.11 | yes |
| Ag 3d | S38 | Ag1 | 1 | AgBF4 | +0.31 ± 0.02 | +1.05 | yes |
| Ag 3d | S38 | Ag2 | 1 | AgBF4 | +0.32 ± 0.03 | +1.05 | no |
| Ag 3d | S38 | Ag3 | 1 | AgBF4 | +0.55 ± 0.01 | +1.40 | yes |
| Ag 3d | S38 | Ag4 | 1 | AgBF4 | +0.40 ± 0.02 | +1.17 | yes |
| Ag 3d | S38 | Ag5 | 1 | AgBF4 | +0.41 ± 0.01 | +1.13 | no |
| Ag 3d | S38 | Ag6 | 1 | AgBF4 | +0.60 ± 0.01 | +1.20 | yes |
| Ag 3d | S38 | Ag7 | 1 | AgBF4 | +0.59 ± 0.01 | +1.19 | no |
| Ag 3d | S38 | Ag8 | 1 | AgBF4 | +0.42 ± 0.02 | +1.14 | yes |
| Ag 3d | Ag2O | Ag1 | 4 | AgBF4 | +0.98 ± 0.03 | +3.23 | yes |

The spacing of two elements' lines needs no valence top, and no correction for images while both holes stay compact, so its change from a competing phase is the surer mark. Its error bar is how much the same change, taken from the depths alone, differs in LAK.

| Lines | Phase | Competing phase | Difference of the mean sums (eV) | The same in the competing phase (eV) | Change (eV) |
| --- | --- | --- | --- | --- | --- |
| F 1s − B 1s | S38 | AgBF4 | -159.159 | -158.956 | -0.20 ± 0.05 |
| Ag 3d − B 1s | S38 | AgBF4 | -407.859 | -408.206 | +0.35 ± 0.04 |
| Ag 3d − O 1s | S38 | Ag2O | -298.748 | -296.688 | -2.06 ± 0.31 |
| Ag 3d − F 1s | S38 | AgBF4 | -248.700 | -249.250 | +0.55 ± 0.01 |

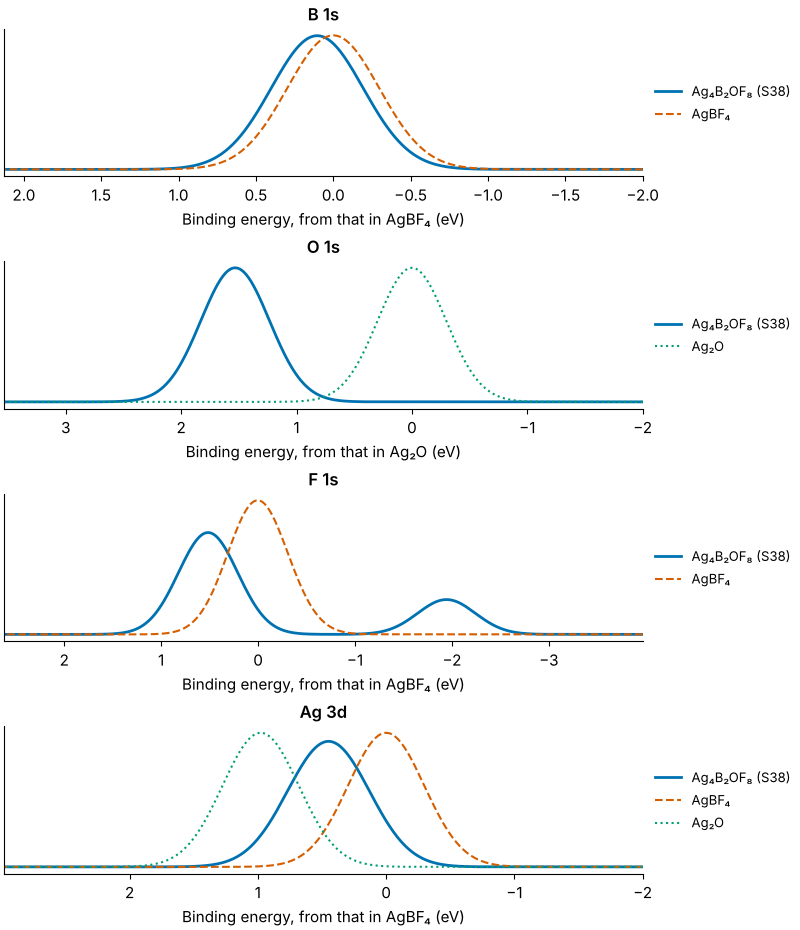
The core-level photoemission lines of Ag4B2OF8 (S38) and of its competing phases, with a core hole, in r²SCAN. Each crystal's energies are counted from its own valence top, or Fermi level if it has no gap, so unless both are metals, an offset between two crystals' lines includes the difference between those zeros. Each panel's zero is the mean line of the phase that its axis names. Lines are drawn 0.7 eV wide, without spin–orbit partners or satellites.


Each is the whole time from the start to the converged result. Like runs can differ several times over from one machine to another.

```
```

## X-ray absorption at the K edges of Ag4B2OF8, polymorph S38

At a K edge an X-ray lifts a 1s electron into the empty states that have p character at the same atom. The edge's place follows the atom's charge, and its shape the neighbours' arrangement, so it is a fingerprint of the site that needs no long-range order. An electron-loss spectrum at small angles has the same shape.

The hole pulls those states down, so it is put in. For each absorbing site a supercell is converged in r²SCAN at a cutoff of 450 eV, with the atoms held and one electron taken from that atom's 1s shell. With that density held, many more bands are found on a mesh at least as fine, and VASP sums the dipole transitions into the imaginary permittivity ε₂. It prints that multiplied by the factor CH_AMPLIFICATION, and the cross-section is σ = ωε₂V/c, with V the supercell's volume.

A transition's energy is the cost of making the hole, plus the empty level's own energy, which in a metal is counted from the Fermi level. That holds a constant of the absorber's PAW file, so only differences between crystals have meaning. The absorbing atom can have a fuller PAW file than the others, with its hole or without, so one supercell's energy and count of electrons can differ from one absorbing element to the next. The holes are made on sites that are picked to differ in the ground state's core levels and in neighbours, and each stands for the sites that are most like it in both. Quadrupole transitions, spin–orbit coupling, vibrations, multiplets and the hole's lifetime are left out.

Polymorph S38 has the space group P1 and 30 atoms in its cell. Within 0.1 Å S38 has the symmetry P-1, so small splittings between sites which that makes alike may be left over from the relaxation.

For reference, AgBF4 and Ag2O are relaxed in the same way and put through the same calculation. They made up the lowest mixture of competing phases at 0 K in the learned potential of the structure search. DFT may favour another mixture, so a sample that split could hold other phases, with other spectra.

### Ag4B2OF8, polymorph S38

Within 0.02 Å its space group is P1, and its cell of 30 atoms has these vectors in Å, which fix x, y and z: a₁ = (6.6767, -0.1290, 0.0025); a₂ = (-2.8177, 6.0459, -0.0905); a₃ = (-0.9931, -1.5295, 9.2028). Each atom's number in VASP's tables for this cell (a supercell has its own), its site and its fractional coordinates are:

(This output is printed above, under “Core-level photoemission of Ag4B2OF8, polymorph S38”.)

(This table is printed above, under “NMR shieldings of Ag4B2OF8, polymorph S38”.)

Its holes are made in a supercell of 90 atoms, in which a hole's images lie at least 10.9 Å away. The electron leaves the cell, whose charge a uniform background cancels.

With this electronic permittivity, from r²SCAN for independent particles, the images' energy is 0.699 eV.

```
  frequency dependent      REAL DIELECTRIC FUNCTION (independent particle, no local field effects) density-density
     E(ev)        X           Y           Z
  ------------------------------------------------
    0.000000    2.902479    2.946855    2.764492
```

Only the diagonal is shown and used.

A hole in B2's 1s shell, on a 3×3×2 mesh. The settings with the hole are below, and then the last cycles without it and with it.

(This output is printed above, under “Core-level photoemission of Ag4B2OF8, polymorph S38”.)

The transitions use 960 bands on a 3×3×3 mesh, and are amplified 1000 times. These are VASP's rows round the strongest, with the energy in eV on its own scale and ε₂ along xx, yy and zz, cut of the off-diagonal columns, which aren't used:

```
    190.663363094006      2.540416351585      1.106315942225      3.222629863424
    190.684717164671      2.252844803532      0.786118698474      2.921117726010
    190.706071235337      2.316446153270      0.658080097953      2.617505577823
    190.727425306002      3.183533640230      0.840157520155      2.486621162667
    190.748779376667      4.973966335861      1.322800660510      2.550908583010
    190.770133447333      6.946611598773      1.883720358074      2.687923613554
    190.791487517998      7.799458796470      2.132636373336      2.699119689100
    190.812841588663      6.993099570743      1.887240961002      2.439169962743
    190.834195659329      5.378183520545      1.422390941950      1.966019113229
    190.855549729994      4.221209997818      1.154318475644      1.532123797867
    190.876903800660      3.951134667367      1.183747430278      1.328922400723
    190.898257871325      4.003503995255      1.281697652024      1.298429308592
    190.919611941990      3.693718657271      1.216994232995      1.285799239005
```

In the strongest row the mean of xx, yy and zz is 4.21, so before any further broadening σ = 190.8 eV × (4.21/1000) × 1102 Å³/(ħc = 1973.3 eV Å) = 44.8 Mb, as 1 Å² is 100 Mb. The table's scale differs from the bands' by a constant, and on theirs that row is at 8.03 eV.

With the PAW file's arbitrary constant, the hole changes the energy by (-985.376) − (-966.255) = -19.121 eV, and the lowest empty level is at 3.821 eV. So on the scale with that constant, which isn't the photon's energy, the transitions begin at -15.300 eV. This site stands for B1, B2, B3, B4.

A hole in O2's 1s shell, on a 3×3×2 mesh. The settings with the hole are below, and then the last cycles without it and with it.

(This output is printed above, under “Core-level photoemission of Ag4B2OF8, polymorph S38”.)

The transitions use 960 bands on a 3×3×3 mesh, and are amplified 10000 times. These are VASP's rows round the strongest, with the energy in eV on its own scale and ε₂ along xx, yy and zz, cut of the off-diagonal columns, which aren't used:

```
    528.561397374119      0.499004310256      1.877494134556      0.128610464166
    528.583467587513      0.541872601963      2.183557098005      0.131626627909
    528.605537800907      0.615861090541      2.443887957671      0.131668057072
    528.627608014300      0.749305256283      2.797136176203      0.134797193290
    528.649678227694      0.966262153031      3.418037325775      0.144471353215
    528.671748441088      1.195986562509      4.108190285814      0.153459089111
    528.693818654482      1.289907161060      4.362091652300      0.150604703558
    528.715888867876      1.217375327815      4.018534326881      0.142274620924
    528.737959081269      1.104147911467      3.430850807191      0.148487934512
    528.760029294663      1.047752576929      2.994604204231      0.172952356549
    528.782099508057      1.036746389507      2.859871321672      0.197435720334
    528.804169721451      1.015206338834      2.968783221075      0.205971874568
    528.826239934845      0.961905504420      3.155404189608      0.195152597643
```

In the strongest row the mean of xx, yy and zz is 1.93, so before any further broadening σ = 528.7 eV × (1.93/10000) × 1102 Å³/(ħc = 1973.3 eV Å) = 5.71 Mb, as 1 Å² is 100 Mb. The table's scale differs from the bands' by a constant, and on theirs that row is at 13.99 eV.

With the PAW file's arbitrary constant, the hole changes the energy by (-1094.440) − (-966.302) = -128.139 eV, and the lowest empty level is at 3.832 eV. So on the scale with that constant, which isn't the photon's energy, the transitions begin at -124.307 eV. This site stands for O1, O2.

A hole in F1's 1s shell, on a 3×3×2 mesh. The settings with the hole are below, and then the last cycles without it and with it.

(This output is printed above, under “Core-level photoemission of Ag4B2OF8, polymorph S38”.)

The transitions use 960 bands on a 3×3×3 mesh, and are amplified 20000 times. These are VASP's rows round the strongest, with the energy in eV on its own scale and ε₂ along xx, yy and zz, cut of the off-diagonal columns, which aren't used:

```
    674.246508851803      1.058162343462      0.317450186819      0.230549142362
    674.270110759130      1.415816618448      0.318823964229      0.245763315030
    674.293712666458      1.868716101368      0.328631239501      0.256621087178
    674.317314573785      2.248487766011      0.361995756882      0.276707212418
    674.340916481113      2.454264249788      0.430802638516      0.303756927829
    674.364518388440      2.509117074055      0.531869998167      0.323381757588
    674.388120295768      2.462131895375      0.619528694115      0.333748087983
    674.411722203095      2.257679691242      0.625411343762      0.345807792521
    674.435324110422      1.930423347852      0.557533505390      0.382467834364
    674.458926017750      1.769979265417      0.515145195811      0.455630139429
    674.482527925077      1.881677192244      0.540412688403      0.508885374204
    674.506129832405      1.992795481349      0.555865361991      0.475802099754
    674.529731739732      1.927580405088      0.498327163624      0.393719779536
```

In the strongest row the mean of xx, yy and zz is 1.14, so before any further broadening σ = 674.4 eV × (1.14/20000) × 1102 Å³/(ħc = 1973.3 eV Å) = 2.14 Mb, as 1 Å² is 100 Mb. The table's scale differs from the bands' by a constant, and on theirs that row is at 11.01 eV.

With the PAW file's arbitrary constant, the hole changes the energy by (-1143.654) − (-966.304) = -177.349 eV, and the lowest empty level is at 3.801 eV. So on the scale with that constant, which isn't the photon's energy, the transitions begin at -173.548 eV. This site stands for F1, F2, F3, F4, F14.

A hole in F13's 1s shell, on a 3×3×2 mesh. The settings with the hole are below, and then the last cycles without it and with it.

(This output is printed above, under “Core-level photoemission of Ag4B2OF8, polymorph S38”.)

The transitions use 960 bands on a 3×3×3 mesh, and are amplified 20000 times. These are VASP's rows round the strongest, with the energy in eV on its own scale and ε₂ along xx, yy and zz, cut of the off-diagonal columns, which aren't used:

```
    674.044174241950      0.916501551276      1.358248825574      0.668528598053
    674.067743113777      0.922658511534      1.345042647706      0.732549150449
    674.091311985604      1.011068003579      1.465026293518      0.796365734685
    674.114880857431      1.156322150374      1.765245153179      0.847104756742
    674.138449729258      1.329096228615      2.181375431921      0.883517594391
    674.162018601084      1.536889216316      2.558765794703      0.868990668288
    674.185587472911      1.731459685912      2.723678845791      0.762970943130
    674.209156344738      1.763032200891      2.636840671256      0.620391406893
    674.232725216565      1.557840230454      2.383429551863      0.543550682691
    674.256294088392      1.286655598909      2.104660925921      0.546032774330
    674.279862960219      1.203283185055      1.978742670115      0.581682416251
    674.303431832045      1.346936548287      2.029781409052      0.628464945237
    674.327000703872      1.501250555565      2.032626400879      0.650091727173
```

In the strongest row the mean of xx, yy and zz is 1.74, so before any further broadening σ = 674.2 eV × (1.74/20000) × 1102 Å³/(ħc = 1973.3 eV Å) = 3.27 Mb, as 1 Å² is 100 Mb. The table's scale differs from the bands' by a constant, and on theirs that row is at 10.80 eV.

With the PAW file's arbitrary constant, the hole changes the energy by (-1143.872) − (-966.306) = -177.566 eV, and the lowest empty level is at 3.796 eV. So on the scale with that constant, which isn't the photon's energy, the transitions begin at -173.769 eV. This site stands for F7, F8, F9, F10, F11, F12, F13.

A hole in F15's 1s shell, on a 3×3×2 mesh. The settings with the hole are below, and then the last cycles without it and with it.

(This output is printed above, under “Core-level photoemission of Ag4B2OF8, polymorph S38”.)

The transitions use 960 bands on a 3×3×3 mesh, and are amplified 20000 times. These are VASP's rows round the strongest, with the energy in eV on its own scale and ε₂ along xx, yy and zz, cut of the off-diagonal columns, which aren't used:

```
    669.803835640582      0.378435623433      0.247118502523      0.219383878293
    669.826730280500      0.403560862709      0.272404069807      0.230258067696
    669.849624920417      0.393392673782      0.257391809097      0.201658649811
    669.872519560334      0.402269105329      0.251735249803      0.164790250349
    669.895414200251      0.542469742866      0.340806488166      0.193263754589
    669.918308840168      0.799706686384      0.524337933790      0.325332285192
    669.941203480086      0.968068053525      0.664889686645      0.492980911042
    669.964098120003      0.887581501732      0.633344207014      0.564140962119
    669.986992759920      0.651738182453      0.460282805577      0.491603789350
    670.009887399837      0.469083004250      0.278855016981      0.373647027459
    670.032782039754      0.420381098987      0.178412201395      0.328722600253
    670.055676679672      0.443782656185      0.161614882171      0.371036049716
    670.078571319589      0.460553211871      0.184447019828      0.417805983351
```

In the strongest row the mean of xx, yy and zz is 0.709, so before any further broadening σ = 669.9 eV × (0.709/20000) × 1102 Å³/(ħc = 1973.3 eV Å) = 1.33 Mb, as 1 Å² is 100 Mb. The table's scale differs from the bands' by a constant, and on theirs that row is at 6.56 eV.

With the PAW file's arbitrary constant, the hole changes the energy by (-1146.228) − (-966.271) = -179.958 eV, and the lowest empty level is at 3.553 eV. So on the scale with that constant, which isn't the photon's energy, the transitions begin at -176.405 eV. This site stands for F5, F6, F15, F16.

A hole in Ag1's 1s shell, on a 3×3×2 mesh. The settings with the hole are below, and then the last cycles without it and with it.

```
ENCUT = 450
LREAL = Auto
NBANDS = 354
ISMEAR = 0
SIGMA = 0.03
NELECT = 680.0
METAGGA = R2SCAN
ICORELEVEL = 2
CLNT = 4
CLN = 1
CLL = 0
CLZ = 1

       N       E                     dE             d eps       ncg     rms          rms(c)
DAV:   6    -0.964205209134E+03    0.53217E-03   -0.33005E-03  9696   0.226E-01    0.571E-02
DAV:   7    -0.964205230658E+03   -0.21524E-04   -0.57431E-04  6699   0.915E-02
   1 F= -.96420523E+03 E0= -.96420523E+03  d E =-.227611E-77
the core state eigenenergies are
  67-  1s -25426.7705  2s  -3760.1493  2p  -3377.8169  3s   -692.9628  3p   -566.1301
       3d   -366.0584

       N       E                     dE             d eps       ncg     rms          rms(c)
DAV:  14    -0.953622056297E+03    0.74096E-04   -0.13803E-03  8040   0.177E-01    0.967E-02
DAV:  15    -0.953621996449E+03    0.59848E-04   -0.45033E-04  6852   0.720E-02
   1 F= -.95362200E+03 E0= -.95362200E+03  d E =-.940563E-43
```

The transitions use 960 bands on a 3×3×3 mesh, and are amplified 2e+07 times. These are VASP's rows round the strongest, with the energy in eV on its own scale and ε₂ along xx, yy and zz, cut of the off-diagonal columns, which aren't used:

```
  25330.476235576683      0.117392713923      0.050181342832      1.173660734429
  25330.501813154930      0.112650992286      0.068639971587      1.247215699553
  25330.527390733172      0.120315726654      0.087185410825      1.157819334392
  25330.552968311415      0.112301942913      0.087477185824      0.999651702574
  25330.578545889657      0.105091154970      0.084759778237      0.981745912212
  25330.604123467903      0.127748723700      0.098241594382      1.132964735039
  25330.629701046146      0.177080017712      0.134284989655      1.219240997601
  25330.655278624388      0.224401389044      0.198025019983      1.066105819206
  25330.680856202631      0.230184135058      0.256870002867      0.739428903654
  25330.706433780873      0.187264488948      0.260457910962      0.438599711339
  25330.732011359119      0.135208508920      0.217720882034      0.282507241036
  25330.757588937362      0.106658349284      0.172812512109      0.224896978246
  25330.783166515605      0.114829615058      0.156102926863      0.175322990608
```

In the strongest row the mean of xx, yy and zz is 0.51, so before any further broadening σ = 25330.6 eV × (0.51/2e+07) × 1102 Å³/(ħc = 1973.3 eV Å) = 0.0361 Mb, as 1 Å² is 100 Mb. The table's scale differs from the bands' by a constant, and on theirs that row is at 8.91 eV.

With the PAW file's arbitrary constant, the hole changes the energy by (-953.622) − (-964.205) = 10.583 eV, and the lowest empty level is at 3.274 eV. So on the scale with that constant, which isn't the photon's energy, the transitions begin at 13.857 eV. This site stands for Ag1, Ag2.

A hole in Ag3's 1s shell, on a 3×3×2 mesh. The settings with the hole are below, and then the last cycles without it and with it.

```
ENCUT = 450
LREAL = Auto
NBANDS = 354
ISMEAR = 0
SIGMA = 0.03
NELECT = 680.0
METAGGA = R2SCAN
ICORELEVEL = 2
CLNT = 4
CLN = 1
CLL = 0
CLZ = 1

       N       E                     dE             d eps       ncg     rms          rms(c)
DAV:   6    -0.964200460297E+03    0.43761E-03   -0.39268E-03  9858   0.259E-01    0.488E-02
DAV:   7    -0.964200504199E+03   -0.43901E-04   -0.48131E-04  6510   0.739E-02
   1 F= -.96420050E+03 E0= -.96420050E+03  d E =-.115185E-64
the core state eigenenergies are
  67-  1s -25427.1105  2s  -3760.5032  2p  -3378.1706  3s   -693.3089  3p   -566.4764
       3d   -366.4061

       N       E                     dE             d eps       ncg     rms          rms(c)
DAV:  13    -0.953381358634E+03    0.95923E-04   -0.20440E-04  4728   0.758E-02    0.447E-02
DAV:  14    -0.953381338100E+03    0.20534E-04   -0.23741E-04  5088   0.453E-02
   1 F= -.95338134E+03 E0= -.95338134E+03  d E =-.127847E-66
```

The transitions use 960 bands on a 3×3×3 mesh, and are amplified 2e+07 times. These are VASP's rows round the strongest, with the energy in eV on its own scale and ε₂ along xx, yy and zz, cut of the off-diagonal columns, which aren't used:

```
  25330.879436198735      0.139104733375      0.579928334262      0.416095168084
  25330.905015003387      0.102754724232      0.519126813953      0.524365159407
  25330.930593808036      0.097533377376      0.433964481152      0.583952346894
  25330.956172612689      0.112056480312      0.377923559368      0.566456113123
  25330.981751417337      0.125609501770      0.421722856267      0.589142601455
  25331.007330221990      0.163815022775      0.574243189341      0.789143643015
  25331.032909026642      0.231056756879      0.713732916338      1.058292881918
  25331.058487831291      0.269752435181      0.659360224961      1.062698146910
  25331.084066635944      0.267982742783      0.417749478541      0.736039971920
  25331.109645440592      0.274650267127      0.204705467558      0.406212366287
  25331.135224245245      0.312280181018      0.147763425904      0.302405823043
  25331.160803049894      0.384963545865      0.189998122771      0.363753899283
  25331.186381854546      0.461164878670      0.221621327942      0.436443963515
```

In the strongest row the mean of xx, yy and zz is 0.668, so before any further broadening σ = 25331.0 eV × (0.668/2e+07) × 1102 Å³/(ħc = 1973.3 eV Å) = 0.0472 Mb, as 1 Å² is 100 Mb. The table's scale differs from the bands' by a constant, and on theirs that row is at 9.31 eV.

With the PAW file's arbitrary constant, the hole changes the energy by (-953.381) − (-964.201) = 10.819 eV, and the lowest empty level is at 3.237 eV. So on the scale with that constant, which isn't the photon's energy, the transitions begin at 14.056 eV. This site stands for Ag3.

A hole in Ag4's 1s shell, on a 3×3×2 mesh. The settings with the hole are below, and then the last cycles without it and with it.

```
ENCUT = 450
LREAL = Auto
NBANDS = 354
ISMEAR = 0
SIGMA = 0.03
NELECT = 680.0
METAGGA = R2SCAN
ICORELEVEL = 2
CLNT = 4
CLN = 1
CLL = 0
CLZ = 1

       N       E                     dE             d eps       ncg     rms          rms(c)
DAV:   6    -0.964202832331E+03    0.45265E-03   -0.34777E-03  9696   0.227E-01    0.533E-02
DAV:   7    -0.964202864042E+03   -0.31711E-04   -0.45353E-04  6069   0.780E-02
   1 F= -.96420286E+03 E0= -.96420286E+03  d E =-.329249E-76
the core state eigenenergies are
  67-  1s -25426.8800  2s  -3760.2630  2p  -3377.9305  3s   -693.0751  3p   -566.2425
       3d   -366.1710

       N       E                     dE             d eps       ncg     rms          rms(c)
DAV:  13    -0.953540161956E+03    0.21832E-03   -0.71091E-04  6969   0.108E-01    0.384E-02
DAV:  14    -0.953540165882E+03   -0.39256E-05   -0.36852E-04  5952   0.473E-02
   1 F= -.95354017E+03 E0= -.95354017E+03  d E =-.321225E-77
```

The transitions use 960 bands on a 3×3×3 mesh, and are amplified 2e+07 times. These are VASP's rows round the strongest, with the energy in eV on its own scale and ε₂ along xx, yy and zz, cut of the off-diagonal columns, which aren't used:

```
  25330.405496797055      0.053405660517      0.173202197528      0.141967785211
  25330.431074435637      0.082510386625      0.186625249432      0.192858781223
  25330.456652074219      0.116960680572      0.227532631202      0.278833830393
  25330.482229712801      0.144239318693      0.306354581580      0.398186999971
  25330.507807351383      0.155519914705      0.460921156509      0.547765671636
  25330.533384989965      0.145464525351      0.644555588816      0.690719641659
  25330.558962628547      0.139604770417      0.739991985619      0.784724222365
  25330.584540267129      0.158305791318      0.692325891240      0.796967504104
  25330.610117905708      0.174695946307      0.529390017899      0.696109751979
  25330.635695544290      0.171091558073      0.325127765242      0.520268754464
  25330.661273182872      0.174658489893      0.184832311764      0.388733179460
  25330.686850821454      0.186218495881      0.184779744654      0.376075860612
  25330.712428460036      0.168460221197      0.297084264943      0.424094212107
```

In the strongest row the mean of xx, yy and zz is 0.555, so before any further broadening σ = 25330.6 eV × (0.555/2e+07) × 1102 Å³/(ħc = 1973.3 eV Å) = 0.0392 Mb, as 1 Å² is 100 Mb. The table's scale differs from the bands' by a constant, and on theirs that row is at 8.84 eV.

With the PAW file's arbitrary constant, the hole changes the energy by (-953.540) − (-964.203) = 10.663 eV, and the lowest empty level is at 3.297 eV. So on the scale with that constant, which isn't the photon's energy, the transitions begin at 13.960 eV. This site stands for Ag4.

A hole in Ag6's 1s shell, on a 3×3×2 mesh. The settings with the hole are below, and then the last cycles without it and with it.

```
ENCUT = 450
LREAL = Auto
NBANDS = 354
ISMEAR = 0
SIGMA = 0.03
NELECT = 680.0
METAGGA = R2SCAN
ICORELEVEL = 2
CLNT = 4
CLN = 1
CLL = 0
CLZ = 1

       N       E                     dE             d eps       ncg     rms          rms(c)
DAV:   6    -0.964207282519E+03    0.50492E-03   -0.33848E-03 10434   0.277E-01    0.600E-02
DAV:   7    -0.964207283064E+03   -0.54502E-06   -0.80536E-04  7203   0.105E-01
   1 F= -.96420728E+03 E0= -.96420728E+03  d E =-.466096E-14
the core state eigenenergies are
  67-  1s -25426.9280  2s  -3760.2945  2p  -3377.9628  3s   -693.1080  3p   -566.2752
       3d   -366.2029

       N       E                     dE             d eps       ncg     rms          rms(c)
DAV:  12    -0.953330470234E+03    0.25202E-04   -0.12583E-03  7356   0.134E-01    0.667E-02
DAV:  13    -0.953330399013E+03    0.71220E-04   -0.32054E-04  5313   0.812E-02
   1 F= -.95333040E+03 E0= -.95333040E+03  d E =-.189314E-29
```

The transitions use 960 bands on a 3×3×3 mesh, and are amplified 2e+07 times. These are VASP's rows round the strongest, with the energy in eV on its own scale and ε₂ along xx, yy and zz, cut of the off-diagonal columns, which aren't used:

```
  25330.728992125354      1.002098896100      0.447104456187      0.240969005555
  25330.754574050501      0.880415951434      0.384574158567      0.205672921916
  25330.780155975648      0.688571432672      0.327702966048      0.213700469488
  25330.805737900795      0.622914036670      0.405144821655      0.337628330200
  25330.831319825942      0.790400463607      0.574602258020      0.490416596571
  25330.856901751085      1.049940139514      0.701650664500      0.537898246415
  25330.882483676232      1.098765132195      0.723756811565      0.470376027854
  25330.908065601379      0.909786131828      0.675540205125      0.396433219274
  25330.933647526526      0.746139057368      0.592986616886      0.401940594927
  25330.959229451670      0.681646125447      0.523374689882      0.441335157215
  25330.984811376817      0.569304364752      0.535576106067      0.413617019668
  25331.010393301964      0.417670537470      0.610687724642      0.321606959841
  25331.035975227111      0.356326122112      0.674429553393      0.240382836516
```

In the strongest row the mean of xx, yy and zz is 0.764, so before any further broadening σ = 25330.9 eV × (0.764/2e+07) × 1102 Å³/(ħc = 1973.3 eV Å) = 0.054 Mb, as 1 Å² is 100 Mb. The table's scale differs from the bands' by a constant, and on theirs that row is at 9.16 eV.

With the PAW file's arbitrary constant, the hole changes the energy by (-953.330) − (-964.207) = 10.877 eV, and the lowest empty level is at 3.337 eV. So on the scale with that constant, which isn't the photon's energy, the transitions begin at 14.214 eV. This site stands for Ag6, Ag7.

A hole in Ag8's 1s shell, on a 3×3×2 mesh. The settings with the hole are below, and then the last cycles without it and with it.

```
ENCUT = 450
LREAL = Auto
NBANDS = 354
ISMEAR = 0
SIGMA = 0.03
NELECT = 680.0
METAGGA = R2SCAN
ICORELEVEL = 2
CLNT = 4
CLN = 1
CLL = 0
CLZ = 1

       N       E                     dE             d eps       ncg     rms          rms(c)
DAV:   6    -0.964204172542E+03    0.53662E-03   -0.37718E-03 10731   0.289E-01    0.645E-02
DAV:   7    -0.964204169431E+03    0.31110E-05   -0.82272E-04  7464   0.101E-01
   1 F= -.96420417E+03 E0= -.96420417E+03  d E =-.868591E-76
the core state eigenenergies are
  67-  1s -25426.8554  2s  -3760.2438  2p  -3377.9110  3s   -693.0572  3p   -566.2246
       3d   -366.1533

       N       E                     dE             d eps       ncg     rms          rms(c)
DAV:  11    -0.953510175732E+03    0.32122E-03   -0.18103E-03  8418   0.229E-01    0.928E-02
DAV:  12    -0.953510122563E+03    0.53170E-04   -0.80366E-04  7779   0.107E-01
   1 F= -.95351012E+03 E0= -.95351012E+03  d E =-.813645E-32
```

The transitions use 960 bands on a 3×3×3 mesh, and are amplified 2e+07 times. These are VASP's rows round the strongest, with the energy in eV on its own scale and ε₂ along xx, yy and zz, cut of the off-diagonal columns, which aren't used:

```
  25330.682310608918      0.985981223108      0.696874989816      0.089063538393
  25330.707890261561      1.028319076081      0.900018314783      0.102003870849
  25330.733469914205      1.089335990701      1.206695339824      0.119059017741
  25330.759049566848      1.108728985194      1.448095576711      0.145263274824
  25330.784629219492      1.091463519765      1.528245891856      0.172728226440
  25330.810208872132      1.198454915966      1.555594896564      0.200562669218
  25330.835788524775      1.359680891445      1.461185125367      0.219042640396
  25330.861368177419      1.337673419569      1.104308089146      0.206677309833
  25330.886947830062      1.105742366553      0.671856093808      0.168675014038
  25330.912527482706      0.896325453637      0.397515297080      0.132992177593
  25330.938107135349      0.931035219199      0.273664156063      0.110254357454
  25330.963686787993      1.189768312262      0.207594524208      0.095466076141
  25330.989266440636      1.457050501742      0.161421176462      0.085703814732
```

In the strongest row the mean of xx, yy and zz is 1.01, so before any further broadening σ = 25330.8 eV × (1.01/2e+07) × 1102 Å³/(ħc = 1973.3 eV Å) = 0.0717 Mb, as 1 Å² is 100 Mb. The table's scale differs from the bands' by a constant, and on theirs that row is at 9.12 eV.

With the PAW file's arbitrary constant, the hole changes the energy by (-953.510) − (-964.204) = 10.694 eV, and the lowest empty level is at 3.473 eV. So on the scale with that constant, which isn't the photon's energy, the transitions begin at 14.167 eV. This site stands for Ag5, Ag8.

### AgBF4, a competing phase

Within 0.02 Å its space group is Pnma, and its cell of 24 atoms has these vectors in Å, which fix x, y and z: a₁ = (0.0000, 5.1868, 0.0000); a₂ = (0.0000, 0.0000, 6.6298); a₃ = (7.9556, 0.0000, 0.0000). Each atom's number in VASP's tables for this cell (a supercell has its own), its site and its fractional coordinates are:

(This output is printed above, under “NMR shieldings of Ag4B2OF8, polymorph S38”.)

(This table is printed above, under “NMR shieldings of Ag4B2OF8, polymorph S38”.)

Its holes are made in a supercell of 48 atoms, in which a hole's images lie at least 8.4 Å away. The electron leaves the cell, whose charge a uniform background cancels.

With this electronic permittivity, from r²SCAN for independent particles, the images' energy is 1.115 eV.

(This output is printed above, under “Core-level photoemission of Ag4B2OF8, polymorph S38”.)

A hole in B1's 1s shell, on a 3×3×2 mesh. The settings with the hole are below, and then the last cycles without it and with it.

(This output is printed above, under “Core-level photoemission of Ag4B2OF8, polymorph S38”.)

The transitions use 480 bands on a 4×4×3 mesh, and are amplified 1000 times. These are VASP's rows round the strongest, with the energy in eV on its own scale and ε₂ along xx, yy and zz, cut of the off-diagonal columns, which aren't used:

```
    190.267589471381      0.000090532927      0.079112871065      0.000281683873
    190.289202478098      0.000684765787      0.630297758083      0.002281701567
    190.310815484814      0.003575420337      3.488516783489      0.012863422719
    190.332428491531      0.012892412629     13.432598390956      0.050543581725
    190.354041498248      0.032119304585     36.045115474753      0.138604537189
    190.375654504965      0.055317376226     67.542042227798      0.265592673284
    190.397267511681      0.065903131907     88.584906724093      0.355984961261
    190.418880518398      0.054369071593     81.538206909945      0.334514529185
    190.440493525115      0.031283625374     52.827096928018      0.226978960644
    190.462106531832      0.014389374924     24.165369052291      0.166579253152
    190.483719538548      0.017828208557      7.829824233771      0.450477879648
    190.505332545265      0.076985285298      1.808657404467      2.045024900402
    190.526945551982      0.306332533716      0.327593695455      7.650859417017
```

In the strongest row the mean of xx, yy and zz is 29.7, so before any further broadening σ = 190.4 eV × (29.7/1000) × 547 Å³/(ħc = 1973.3 eV Å) = 157 Mb, as 1 Å² is 100 Mb. The table's scale differs from the bands' by a constant, and on theirs that row is at 7.64 eV.

With the PAW file's arbitrary constant, the hole changes the energy by (-465.895) − (-447.908) = -17.987 eV, and the lowest empty level is at 4.381 eV. So on the scale with that constant, which isn't the photon's energy, the transitions begin at -13.606 eV. This site stands for B1.

A hole in F1's 1s shell, on a 3×3×2 mesh. The settings with the hole are below, and then the last cycles without it and with it.

(This output is printed above, under “Core-level photoemission of Ag4B2OF8, polymorph S38”.)

The transitions use 480 bands on a 4×4×3 mesh, and are amplified 20000 times. These are VASP's rows round the strongest, with the energy in eV on its own scale and ε₂ along xx, yy and zz, cut of the off-diagonal columns, which aren't used:

```
    674.612620830764      4.058443911851      0.749888477029      1.190801404206
    674.636341916650      3.473318457763      0.650884686316      1.388087220131
    674.660063002536      3.790428157895      0.579799567181      1.827313687404
    674.683784088422      4.992082151903      0.581598339846      2.389857825772
    674.707505174308      6.790863060864      0.634374704915      3.080776956428
    674.731226260193      8.340930693524      0.659190143123      3.723546386606
    674.754947346079      8.374606336526      0.618858458078      3.741571160911
    674.778668431965      6.845576595079      0.569274396208      2.971969049229
    674.802389517851      5.183743319564      0.549758010002      2.070329855829
    674.826110603737      4.320061976088      0.530242414116      1.625203010730
    674.849831689623      4.259733956455      0.513601142775      1.713058236157
    674.873552775509      4.773069391877      0.528942098226      2.169723817134
    674.897273861395      5.250636042774      0.532601437816      2.599334193812
```

In the strongest row the mean of xx, yy and zz is 4.25, so before any further broadening σ = 674.8 eV × (4.25/20000) × 547 Å³/(ħc = 1973.3 eV Å) = 3.97 Mb, as 1 Å² is 100 Mb. The table's scale differs from the bands' by a constant, and on theirs that row is at 11.37 eV.

With the PAW file's arbitrary constant, the hole changes the energy by (-624.665) − (-447.964) = -176.701 eV, and the lowest empty level is at 4.357 eV. So on the scale with that constant, which isn't the photon's energy, the transitions begin at -172.344 eV. This site stands for F1.

A hole in F3's 1s shell, on a 3×3×2 mesh. The settings with the hole are below, and then the last cycles without it and with it.

(This output is printed above, under “Core-level photoemission of Ag4B2OF8, polymorph S38”.)

The transitions use 480 bands on a 4×4×3 mesh, and are amplified 20000 times. These are VASP's rows round the strongest, with the energy in eV on its own scale and ε₂ along xx, yy and zz, cut of the off-diagonal columns, which aren't used:

```
    674.338630423821      0.570540736634      3.965460587027      3.484146061937
    674.362311171505      0.593382153478      3.660755925795      3.128572906410
    674.385991919188      0.630393052563      3.609488934259      2.779559163695
    674.409672666872      0.646867054068      3.890210575097      2.661692212769
    674.433353414556      0.643745075489      4.783144801516      3.009114539125
    674.457034162240      0.613567041113      5.936986509262      3.485168645302
    674.480714909924      0.546911586597      6.465033044785      3.551324371141
    674.504395657608      0.491737679171      5.994782329218      3.204945932703
    674.528076405292      0.490549540948      5.061098899135      2.862276405453
    674.551757152975      0.519750287561      4.318721018259      2.729223050244
    674.575437900659      0.553268543624      3.959459717526      2.696984433792
    674.599118648343      0.600269634784      4.027741961997      2.687677790333
    674.622799396027      0.646570151183      4.497797580099      2.715253000614
```

In the strongest row the mean of xx, yy and zz is 3.52, so before any further broadening σ = 674.5 eV × (3.52/20000) × 547 Å³/(ħc = 1973.3 eV Å) = 3.29 Mb, as 1 Å² is 100 Mb. The table's scale differs from the bands' by a constant, and on theirs that row is at 11.10 eV.

With the PAW file's arbitrary constant, the hole changes the energy by (-624.686) − (-447.957) = -176.729 eV, and the lowest empty level is at 4.282 eV. So on the scale with that constant, which isn't the photon's energy, the transitions begin at -172.447 eV. This site stands for F2, F3.

A hole in Ag1's 1s shell, on a 3×3×2 mesh. The settings with the hole are below, and then the last cycles without it and with it.

```
ENCUT = 450
LREAL = Auto
NBANDS = 180
ISMEAR = 0
SIGMA = 0.03
NELECT = 344.0
METAGGA = R2SCAN
ICORELEVEL = 2
CLNT = 3
CLN = 1
CLL = 0
CLZ = 1

       N       E                     dE             d eps       ncg     rms          rms(c)
DAV:   5    -0.445867554624E+03   -0.39533E-03   -0.24013E-03  5112   0.287E-01    0.608E-02
DAV:   6    -0.445867526335E+03    0.28289E-04   -0.25545E-04  2960   0.901E-02
   1 F= -.44586753E+03 E0= -.44586753E+03  d E =-.288979E-19
the core state eigenenergies are
  41-  1s -25427.3925  2s  -3760.7354  2p  -3378.4048  3s   -693.5506  3p   -566.7177
       3d   -366.6441

       N       E                     dE             d eps       ncg     rms          rms(c)
DAV:  12    -0.434329196112E+03    0.92067E-04   -0.36632E-04  3900   0.140E-01    0.400E-02
DAV:  13    -0.434329175475E+03    0.20637E-04   -0.27822E-04  3332   0.905E-02
   1 F= -.43432918E+03 E0= -.43432918E+03  d E =-.452847E-19
```

The transitions use 496 bands on a 4×4×3 mesh, and are amplified 2e+07 times. These are VASP's rows round the strongest, with the energy in eV on its own scale and ε₂ along xx, yy and zz, cut of the off-diagonal columns, which aren't used:

```
  25330.198413628746      0.051782262481      5.483942220455      1.268099976163
  25330.224014954394      0.066965381216      5.528221039626      1.204912546190
  25330.249616280038      0.094252614871      6.800473728775      1.386752319745
  25330.275217605686      0.150389794369      8.796702464757      1.841212219738
  25330.300818931333      0.303209856638     10.201428980502      3.034340949639
  25330.326420256981      0.602459150567      9.945837322014      5.309789184712
  25330.352021582628      0.921642183726      8.245763452897      7.747610375050
  25330.377622908276      1.029832205180      5.953074498872      8.549434831663
  25330.403224233924      0.956972859373      3.864398988260      7.347722157940
  25330.428825559571      0.989674557427      2.482597731107      5.966314760722
  25330.454426885219      1.230883042073      1.868166590123      5.755139099559
  25330.480028210863      1.536777865285      1.821578893696      6.231956366766
  25330.505629536510      1.764296191187      2.066407678511      6.880288291332
```

In the strongest row the mean of xx, yy and zz is 5.64, so before any further broadening σ = 25330.4 eV × (5.64/2e+07) × 547 Å³/(ħc = 1973.3 eV Å) = 0.198 Mb, as 1 Å² is 100 Mb. The table's scale differs from the bands' by a constant, and on theirs that row is at 8.63 eV.

With the PAW file's arbitrary constant, the hole changes the energy by (-434.329) − (-445.868) = 11.538 eV, and the lowest empty level is at 3.083 eV. So on the scale with that constant, which isn't the photon's energy, the transitions begin at 14.621 eV. This site stands for Ag1.

### Ag2O, a competing phase

Within 0.02 Å its space group is Pn-3m, and its cell of 6 atoms has these vectors in Å, which fix x, y and z: a₁ = (4.7307, 0.0000, 0.0000); a₂ = (0.0000, 4.7307, 0.0000); a₃ = (0.0000, 0.0000, 4.7307). Each atom's number in VASP's tables for this cell (a supercell has its own), its site and its fractional coordinates are:

```
  1 O1    0.00000 0.00000 0.00000
  2 O1    0.50000 0.50000 0.50000
  3 Ag1   0.25000 0.25000 0.75000
  4 Ag1   0.75000 0.25000 0.25000
  5 Ag1   0.25000 0.75000 0.25000
  6 Ag1   0.75000 0.75000 0.75000
```

| Site | Atoms in the cell | Neighbours (within 1.2 times either atom's nearest, as they are or scaled by covalent radii, with no atom but hydrogen between; a cation among anions lists only those) |
| --- | --- | --- |
| O1 | 2 | 4 Ag at 2.05 Å |
| Ag1 | 4 | 2 O at 2.05 Å |

Its holes are made in a supercell of 48 atoms, in which a hole's images lie at least 9.5 Å away. The electron leaves the cell, whose charge a uniform background cancels.

With this electronic permittivity, from r²SCAN for independent particles, the images' energy is 0.335 eV.

(This output is printed above, under “Core-level photoemission of Ag4B2OF8, polymorph S38”.)

A hole in O1's 1s shell, on a 3×3×3 mesh. The settings with the hole are below, and then the last cycles without it and with it.

(This output is printed above, under “Core-level photoemission of Ag4B2OF8, polymorph S38”.)

The transitions use 704 bands on a 3×3×3 mesh, and are amplified 10000 times. These are VASP's rows round the strongest, with the energy in eV on its own scale and ε₂ along xx, yy and zz, cut of the off-diagonal columns, which aren't used:

```
    521.753761698477      0.755710147456      0.191887626331      0.518850107201
    521.774550400420      0.765730961750      0.219372299879      0.524586986030
    521.795339102364      0.782700802326      0.285543963752      0.590211696040
    521.816127804307      0.843828574456      0.400111666522      0.739179780059
    521.836916506250      0.958629434678      0.568451150576      0.981522595533
    521.857705208193      1.082352424040      0.745455764058      1.219547492914
    521.878493910136      1.148012179122      0.854198864369      1.272494019553
    521.899282612080      1.131007040831      0.878718528543      1.087210808877
    521.920071314023      1.064592677913      0.883171756895      0.818987127631
    521.940860015966      0.977271280411      0.933928267314      0.631911537287
    521.961648717909      0.852020470482      1.045108766013      0.549515081989
    521.982437419852      0.693146196156      1.167550366522      0.554325230562
    522.003226121795      0.584317805422      1.215998966780      0.678683696173
```

In the strongest row the mean of xx, yy and zz is 1.09, so before any further broadening σ = 521.9 eV × (1.09/10000) × 847 Å³/(ħc = 1973.3 eV Å) = 2.45 Mb, as 1 Å² is 100 Mb. The table's scale differs from the bands' by a constant, and on theirs that row is at 7.17 eV.

With the PAW file's arbitrary constant, the hole changes the energy by (-918.167) − (-786.822) = -131.346 eV, and the lowest empty level is at 4.575 eV. So on the scale with that constant, which isn't the photon's energy, the transitions begin at -126.770 eV. This site stands for O1.

A hole in Ag1's 1s shell, on a 3×3×3 mesh. The settings with the hole are below, and then the last cycles without it and with it.

```
ENCUT = 450
LREAL = Auto
NBANDS = 236
ISMEAR = 0
SIGMA = 0.03
NELECT = 456.0
METAGGA = R2SCAN
ICORELEVEL = 2
CLNT = 2
CLN = 1
CLL = 0
CLZ = 1

       N       E                     dE             d eps       ncg     rms          rms(c)
DAV:   7    -0.784718460056E+03   -0.92386E-04   -0.11697E-03  9400   0.100E-01    0.604E-02
DAV:   8    -0.784718466378E+03   -0.63220E-05   -0.22649E-04  5504   0.499E-02
   1 F= -.78471847E+03 E0= -.78471847E+03  d E =-.142765E-10
the core state eigenenergies are
  17-  1s -25426.8171  2s  -3760.3275  2p  -3377.9900  3s   -693.1166  3p   -566.2848
       3d   -366.2219

       N       E                     dE             d eps       ncg     rms          rms(c)
DAV:  12    -0.775217243568E+03   -0.55141E-04   -0.44831E-04  6392   0.578E-02    0.686E-02
DAV:  13    -0.775217238251E+03    0.53163E-05   -0.47181E-05  4140   0.390E-02
   1 F= -.77521724E+03 E0= -.77521724E+03  d E =-.649767E-05
```

The transitions use 704 bands on a 3×3×3 mesh, and are amplified 2e+07 times. These are VASP's rows round the strongest, with the energy in eV on its own scale and ε₂ along xx, yy and zz, cut of the off-diagonal columns, which aren't used:

```
  25338.692749451595      0.343818382310      0.279790701590      0.227484858258
  25338.718309138876      0.329726290110      0.205629939826      0.221722719368
  25338.743868826161      0.346416106190      0.147802634357      0.265368808788
  25338.769428513442      0.405106853152      0.147134912429      0.359647589093
  25338.794988200723      0.531540761502      0.211850856701      0.479586232214
  25338.820547888008      0.681579001257      0.299924063290      0.554333005395
  25338.846107575289      0.691446420090      0.343279088201      0.514093142741
  25338.871667262571      0.507840163245      0.313507251382      0.389365544156
  25338.897226949852      0.296433954345      0.246462393826      0.278871174891
  25338.922786637137      0.208185449248      0.186414388894      0.243157345940
  25338.948346324418      0.224956444208      0.142593491729      0.271720489012
  25338.973906011699      0.249525407458      0.117598382982      0.322936204886
  25338.999465698984      0.236635084052      0.124805846576      0.359927541825
```

In the strongest row the mean of xx, yy and zz is 0.516, so before any further broadening σ = 25338.8 eV × (0.516/2e+07) × 847 Å³/(ħc = 1973.3 eV Å) = 0.0281 Mb, as 1 Å² is 100 Mb. The table's scale differs from the bands' by a constant, and on theirs that row is at 17.13 eV.

With the PAW file's arbitrary constant, the hole changes the energy by (-775.217) − (-784.718) = 9.501 eV, and the lowest empty level is at 4.531 eV. So on the scale with that constant, which isn't the photon's energy, the transitions begin at 14.032 eV. This site stands for Ag1.

### The spectra

Each is the mean over directions and sites, broadened by a Gaussian of 0.7 eV and a Lorentzian of 0.4 eV. Energies are counted from where the reference's curve first reaches half its greatest height. Two crystals' maxima need not be the same features. So the reference's whole curve is moved, in steps of 0.01 eV up to 4 either way, and scaled, until it fits the other best by least squares, leaving out the last 4 eV. The misfit is the root mean square of what is left, as a share of the curve's own, and the shift is given only where that is under 15%. Transitions are kept up to 20 eV above the lowest empty level, or until bands run out, so an edge with weak low states ends soon after its main peak. A charged cell's images would raise a tightly bound final state by their energy and lower a free one by as much, so they aren't corrected for. The error bar is the largest of the difference between two crystals' image energies, the fit's own uncertainty, taken as half the range of shifts whose misfit is within a tenth of the best, and the spectra's step of 0.05 eV. In S38 these sites' edges stand in for their element's other sites: B2 (of 4 sites); O2 (of 2 sites); F1, F13 and F15 (of 16 sites); Ag1, Ag3, Ag4, Ag6 and Ag8 (of 8 sites).

#### B

The curves' zero, the half height of AgBF4's, lies at -10.70 eV on the scale with the file's constant. The cross-sections are in Mb per atom.

| Energy (eV) | Ag4B2OF8 (S38) | AgBF4 |
| --- | --- | --- |
| -7.60 | 0 | 0 |
| -7.35 | 0 | 0 |
| -7.10 | 0 | 0 |
| -6.85 | 0 | 0 |
| -6.60 | 0 | 0 |
| -6.35 | 0.031 | 0 |
| -6.10 | 0.0464 | 0 |
| -5.85 | 0.0589 | 0 |
| -5.60 | 0.071 | 0 |
| -5.35 | 0.0858 | 0.0566 |
| -5.10 | 0.102 | 0.0718 |
| -4.85 | 0.122 | 0.097 |
| -4.60 | 0.149 | 0.114 |
| -4.35 | 0.182 | 0.129 |
| -4.10 | 0.22 | 0.145 |
| -3.85 | 0.264 | 0.164 |
| -3.60 | 0.321 | 0.187 |
| -3.35 | 0.401 | 0.215 |
| -3.10 | 0.52 | 0.252 |
| -2.85 | 0.695 | 0.302 |
| -2.60 | 0.939 | 0.371 |
| -2.35 | 1.25 | 0.468 |
| -2.10 | 1.65 | 0.613 |
| -1.85 | 2.22 | 0.843 |
| -1.60 | 3.23 | 1.22 |
| -1.35 | 5.18 | 1.84 |
| -1.10 | 8.59 | 2.81 |
| -0.85 | 13.1 | 4.14 |
| -0.60 | 16.7 | 5.66 |
| -0.35 | 17.4 | 7.87 |
| -0.10 | 15.6 | 12.5 |
| +0.15 | 13.3 | 20.2 |
| +0.40 | 11.6 | 26.8 |
| +0.65 | 10.6 | 27.4 |
| +0.90 | 10.2 | 23 |
| +1.15 | 9.75 | 16.8 |
| +1.40 | 8.57 | 10.5 |
| +1.65 | 6.76 | 5.65 |
| +1.90 | 5 | 3.12 |
| +2.15 | 3.68 | 2.13 |
| +2.40 | 2.79 | 1.83 |
| +2.65 | 2.21 | 1.85 |
| +2.90 | 1.8 | 2 |
| +3.15 | 1.51 | 2.13 |
| +3.40 | 1.32 | 2.09 |
| +3.65 | 1.2 | 1.91 |
| +3.90 | 1.13 | 1.69 |
| +4.15 | 1.08 | 1.45 |
| +4.40 | 1.06 | 1.21 |
| +4.65 | 1.07 | 1.01 |
| +4.90 | 1.11 | 0.857 |
| +5.15 | 1.17 | 0.734 |
| +5.40 | 1.23 | 0.638 |
| +5.65 | 1.25 | 0.581 |
| +5.90 | 1.2 | 0.561 |
| +6.15 | 1.11 | 0.573 |
| +6.40 | 1.01 | 0.615 |
| +6.65 | 0.926 | 0.682 |
| +6.90 | 0.875 | 0.728 |
| +7.15 | 0.86 | 0.703 |
| +7.40 | 0.866 | 0.678 |
| +7.65 | 0.879 | 0.686 |
| +7.90 | 0.902 | 0.736 |
| +8.15 | 0.943 | 0.823 |
| +8.40 | 0.994 | 0.944 |
| +8.65 | 1.03 | 1.09 |
| +8.90 | 1.04 | 1.23 |
| +9.15 | 1.04 | 1.35 |
| +9.40 | 1.06 | 1.45 |
| +9.65 | 1.12 | 1.51 |
| +9.90 | 1.17 | 1.5 |
| +10.15 | 1.19 | 1.4 |
| +10.40 | 1.17 | 1.26 |
| +10.65 | 1.15 | 1.12 |
| +10.90 | 1.14 | 1.02 |
| +11.15 | 1.14 | 0.963 |
| +11.40 | 1.15 | 0.956 |
| +11.65 | 1.16 | 1.01 |
| +11.90 | 1.16 | 1.12 |
| +12.15 | 1.15 | 1.23 |
| +12.40 | 1.11 | 1.28 |
| +12.65 | 1.07 | 1.28 |
| +12.90 | 1.03 | 1.23 |
| +13.15 | 1.02 | 1.15 |
| +13.40 | 1.03 | 1.05 |
| +13.65 | 1.03 | 0.946 |
| +13.90 | 1.02 | 0.868 |
| +14.15 | 0.995 | 0.815 |
| +14.40 |  | 0.784 |
| +14.65 |  | 0.755 |
| +14.90 |  | 0.708 |
| +15.15 |  | 0.657 |
| +15.40 |  | 0.635 |
| +15.65 |  | 0.65 |
| +15.90 |  | 0.669 |

#### O

The curves' zero, the half height of Ag2O's, lies at -125.42 eV on the scale with the file's constant. The cross-sections are in Mb per atom.

| Energy (eV) | Ag4B2OF8 (S38) | Ag2O |
| --- | --- | --- |
| -4.35 | 0 | 0.00553 |
| -4.10 | 0 | 0.00662 |
| -3.85 | 0 | 0.00773 |
| -3.60 | 0 | 0.00915 |
| -3.35 | 0 | 0.0107 |
| -3.10 | 0 | 0.0125 |
| -2.85 | 0 | 0.0146 |
| -2.60 | 0 | 0.0176 |
| -2.35 | 0 | 0.022 |
| -2.10 | 0 | 0.0294 |
| -1.85 | 0 | 0.0399 |
| -1.60 | 0 | 0.0519 |
| -1.35 | 0 | 0.0658 |
| -1.10 | 0 | 0.0884 |
| -0.85 | 0 | 0.132 |
| -0.60 | 0 | 0.214 |
| -0.35 | 0.00292 | 0.348 |
| -0.10 | 0.00357 | 0.528 |
| +0.15 | 0.00445 | 0.736 |
| +0.40 | 0.00572 | 0.93 |
| +0.65 | 0.00787 | 1.05 |
| +0.90 | 0.0119 | 1.11 |
| +1.15 | 0.0192 | 1.16 |
| +1.40 | 0.0302 | 1.14 |
| +1.65 | 0.0454 | 1.02 |
| +1.90 | 0.0662 | 0.863 |
| +2.15 | 0.0945 | 0.739 |
| +2.40 | 0.128 | 0.634 |
| +2.65 | 0.157 | 0.525 |
| +2.90 | 0.172 | 0.439 |
| +3.15 | 0.167 | 0.415 |
| +3.40 | 0.157 | 0.453 |
| +3.65 | 0.152 | 0.51 |
| +3.90 | 0.15 | 0.518 |
| +4.15 | 0.145 | 0.466 |
| +4.40 | 0.147 | 0.408 |
| +4.65 | 0.161 | 0.382 |
| +4.90 | 0.183 | 0.378 |
| +5.15 | 0.2 | 0.393 |
| +5.40 | 0.212 | 0.436 |
| +5.65 | 0.219 | 0.502 |
| +5.90 | 0.226 | 0.546 |
| +6.15 | 0.243 | 0.538 |
| +6.40 | 0.283 | 0.486 |
| +6.65 | 0.346 | 0.425 |
| +6.90 | 0.42 | 0.391 |
| +7.15 | 0.5 | 0.392 |
| +7.40 | 0.6 | 0.407 |
| +7.65 | 0.73 | 0.416 |
| +7.90 | 0.863 | 0.424 |
| +8.15 | 0.968 | 0.443 |
| +8.40 | 1.07 | 0.475 |
| +8.65 | 1.21 | 0.512 |
| +8.90 | 1.42 | 0.551 |
| +9.15 | 1.65 | 0.615 |
| +9.40 | 1.81 | 0.711 |
| +9.65 | 1.93 | 0.788 |
| +9.90 | 1.99 | 0.802 |
| +10.15 | 2.02 | 0.774 |
| +10.40 | 2.02 | 0.746 |
| +10.65 | 2.08 | 0.733 |
| +10.90 | 2.28 | 0.723 |
| +11.15 | 2.57 | 0.688 |
| +11.40 | 2.69 | 0.622 |
| +11.65 | 2.48 | 0.547 |
| +11.90 | 2.05 | 0.478 |
| +12.15 | 1.59 | 0.426 |
| +12.40 | 1.21 | 0.397 |
| +12.65 | 0.928 | 0.382 |
| +12.90 | 0.727 | 0.373 |
| +13.15 | 0.613 | 0.365 |
| +13.40 | 0.575 | 0.346 |
| +13.65 | 0.579 | 0.316 |
| +13.90 | 0.578 | 0.282 |
| +14.15 | 0.549 | 0.259 |
| +14.40 | 0.496 | 0.259 |
| +14.65 | 0.437 | 0.278 |
| +14.90 | 0.381 | 0.297 |
| +15.15 | 0.338 | 0.306 |
| +15.40 | 0.313 | 0.318 |
| +15.65 | 0.308 | 0.338 |
| +15.90 | 0.314 | 0.352 |
| +16.15 | 0.324 | 0.346 |
| +16.40 | 0.336 | 0.32 |
| +16.65 | 0.35 | 0.283 |
| +16.90 | 0.364 | 0.252 |
| +17.15 | 0.378 | 0.241 |
| +17.40 | 0.392 | 0.254 |
| +17.65 | 0.404 |  |
| +17.90 | 0.408 |  |
| +18.15 | 0.404 |  |
| +18.40 | 0.396 |  |
| +18.65 | 0.387 |  |
| +18.90 | 0.376 |  |
| +19.15 | 0.365 |  |
| +19.40 | 0.356 |  |
| +19.65 | 0.349 |  |
| +19.90 | 0.345 |  |

#### F

The curves' zero, the half height of AgBF4's, lies at -166.98 eV on the scale with the file's constant. The cross-sections are in Mb per atom.

| Energy (eV) | Ag4B2OF8 (S38) | AgBF4 |
| --- | --- | --- |
| -12.40 | 0 | 0 |
| -12.15 | 0 | 0 |
| -11.90 | 0 | 0 |
| -11.65 | 0 | 0 |
| -11.40 | 0 | 0 |
| -11.15 | 0.00132 | 0 |
| -10.90 | 0.00159 | 0 |
| -10.65 | 0.00193 | 0 |
| -10.40 | 0.00234 | 0 |
| -10.15 | 0.00288 | 0 |
| -9.90 | 0.00365 | 0 |
| -9.65 | 0.00484 | 0 |
| -9.40 | 0.00667 | 0 |
| -9.15 | 0.00951 | 0 |
| -8.90 | 0.0144 | 0 |
| -8.65 | 0.0232 | 0 |
| -8.40 | 0.0364 | 0 |
| -8.15 | 0.0527 | 0 |
| -7.90 | 0.0722 | 0.00181 |
| -7.65 | 0.0931 | 0.00205 |
| -7.40 | 0.107 | 0.00234 |
| -7.15 | 0.111 | 0.00273 |
| -6.90 | 0.114 | 0.00339 |
| -6.65 | 0.121 | 0.00448 |
| -6.40 | 0.127 | 0.0056 |
| -6.15 | 0.127 | 0.00703 |
| -5.90 | 0.127 | 0.00941 |
| -5.65 | 0.134 | 0.0132 |
| -5.40 | 0.148 | 0.0194 |
| -5.15 | 0.16 | 0.0292 |
| -4.90 | 0.167 | 0.0455 |
| -4.65 | 0.169 | 0.0751 |
| -4.40 | 0.169 | 0.127 |
| -4.15 | 0.168 | 0.203 |
| -3.90 | 0.168 | 0.275 |
| -3.65 | 0.169 | 0.307 |
| -3.40 | 0.175 | 0.285 |
| -3.15 | 0.188 | 0.234 |
| -2.90 | 0.206 | 0.18 |
| -2.65 | 0.223 | 0.134 |
| -2.40 | 0.237 | 0.101 |
| -2.15 | 0.249 | 0.0864 |
| -1.90 | 0.269 | 0.0953 |
| -1.65 | 0.308 | 0.139 |
| -1.40 | 0.369 | 0.236 |
| -1.15 | 0.448 | 0.387 |
| -0.90 | 0.545 | 0.53 |
| -0.65 | 0.664 | 0.605 |
| -0.40 | 0.815 | 0.662 |
| -0.15 | 0.991 | 0.781 |
| +0.10 | 1.14 | 0.945 |
| +0.35 | 1.21 | 1.09 |
| +0.60 | 1.14 | 1.24 |
| +0.85 | 0.997 | 1.42 |
| +1.10 | 0.848 | 1.62 |
| +1.35 | 0.744 | 1.72 |
| +1.60 | 0.677 | 1.62 |
| +1.85 | 0.62 | 1.37 |
| +2.10 | 0.566 | 1.09 |
| +2.35 | 0.517 | 0.872 |
| +2.60 | 0.473 | 0.726 |
| +2.85 | 0.434 | 0.615 |
| +3.10 | 0.401 | 0.513 |
| +3.35 | 0.377 | 0.421 |
| +3.60 | 0.359 | 0.346 |
| +3.85 | 0.344 | 0.295 |
| +4.10 | 0.331 | 0.27 |
| +4.35 | 0.322 | 0.267 |
| +4.60 | 0.317 | 0.267 |
| +4.85 | 0.314 | 0.261 |
| +5.10 | 0.308 | 0.25 |
| +5.35 | 0.303 | 0.235 |
| +5.60 | 0.298 | 0.219 |
| +5.85 | 0.294 | 0.205 |
| +6.10 | 0.284 | 0.203 |
| +6.35 | 0.269 | 0.214 |
| +6.60 | 0.253 | 0.231 |
| +6.85 | 0.244 | 0.241 |
| +7.10 | 0.243 | 0.243 |
| +7.35 | 0.249 | 0.241 |
| +7.60 | 0.256 | 0.239 |
| +7.85 | 0.263 | 0.236 |
| +8.10 | 0.267 | 0.229 |
| +8.35 | 0.268 | 0.219 |
| +8.60 | 0.267 | 0.212 |
| +8.85 | 0.266 | 0.21 |
| +9.10 | 0.271 | 0.211 |
| +9.35 | 0.281 | 0.215 |
| +9.60 |  | 0.23 |
| +9.85 |  | 0.26 |
| +10.10 |  | 0.296 |
| +10.35 |  | 0.327 |
| +10.60 |  | 0.348 |
| +10.85 |  | 0.36 |
| +11.10 |  | 0.367 |
| +11.35 |  | 0.373 |
| +11.60 |  | 0.378 |
| +11.85 |  | 0.385 |
| +12.10 |  | 0.392 |
| +12.35 |  | 0.387 |
| +12.60 |  | 0.361 |
| +12.85 |  | 0.321 |
| +13.10 |  | 0.285 |
| +13.35 |  | 0.256 |

#### Ag

The curves' zero, the half height of AgBF4's, lies at 19.76 eV on the scale with the file's constant. The cross-sections are in Mb per atom.

| Energy (eV) | Ag4B2OF8 (S38) | AgBF4 | Ag2O |
| --- | --- | --- | --- |
| -8.90 | 0 | 0 | 0.0000254 |
| -8.65 | 0 | 0 | 0.0000352 |
| -8.40 | 0 | 0 | 0.0000433 |
| -8.15 | 0.0000226 | 0 | 0.0000509 |
| -7.90 | 0.0000296 | 0 | 0.00006 |
| -7.65 | 0.0000379 | 0 | 0.0000693 |
| -7.40 | 0.0000476 | 0 | 0.00008 |
| -7.15 | 0.0000603 | 0 | 0.0000922 |
| -6.90 | 0.0000769 | 0 | 0.000108 |
| -6.65 | 0.0000994 | 0 | 0.000127 |
| -6.40 | 0.000136 | 0 | 0.000152 |
| -6.15 | 0.000205 | 0 | 0.000184 |
| -5.90 | 0.000325 | 0 | 0.000228 |
| -5.65 | 0.000484 | 0 | 0.000289 |
| -5.40 | 0.000615 | 0.000109 | 0.000381 |
| -5.15 | 0.00068 | 0.000158 | 0.000532 |
| -4.90 | 0.000769 | 0.000219 | 0.000799 |
| -4.65 | 0.000974 | 0.000253 | 0.00128 |
| -4.40 | 0.00127 | 0.000285 | 0.00214 |
| -4.15 | 0.00163 | 0.000326 | 0.00364 |
| -3.90 | 0.00212 | 0.000383 | 0.00579 |
| -3.65 | 0.00267 | 0.000462 | 0.00794 |
| -3.40 | 0.00324 | 0.000589 | 0.00955 |
| -3.15 | 0.00381 | 0.000802 | 0.0105 |
| -2.90 | 0.00443 | 0.00111 | 0.0105 |
| -2.65 | 0.00513 | 0.00147 | 0.00926 |
| -2.40 | 0.00603 | 0.00183 | 0.0076 |
| -2.15 | 0.00707 | 0.00222 | 0.00629 |
| -1.90 | 0.00798 | 0.00264 | 0.00533 |
| -1.65 | 0.00875 | 0.00305 | 0.00463 |
| -1.40 | 0.00965 | 0.00338 | 0.00429 |
| -1.15 | 0.011 | 0.00374 | 0.00436 |
| -0.90 | 0.013 | 0.00455 | 0.0046 |
| -0.65 | 0.0157 | 0.00678 | 0.0048 |
| -0.40 | 0.0188 | 0.0125 | 0.00501 |
| -0.15 | 0.0212 | 0.0246 | 0.00535 |
| +0.10 | 0.0221 | 0.0429 | 0.00579 |
| +0.35 | 0.0216 | 0.0591 | 0.00622 |
| +0.60 | 0.0202 | 0.0631 | 0.00646 |
| +0.85 | 0.0188 | 0.0548 | 0.00654 |
| +1.10 | 0.018 | 0.0407 | 0.00674 |
| +1.35 | 0.0175 | 0.0273 | 0.00716 |
| +1.60 | 0.0168 | 0.0192 | 0.00749 |
| +1.85 | 0.0159 | 0.0161 | 0.00771 |
| +2.10 | 0.0151 | 0.015 | 0.00814 |
| +2.35 | 0.0145 | 0.0149 | 0.00896 |
| +2.60 | 0.0141 | 0.0153 | 0.0101 |
| +2.85 | 0.0136 | 0.0154 | 0.0109 |
| +3.10 | 0.0131 | 0.015 | 0.0108 |
| +3.35 | 0.0126 | 0.0142 | 0.0101 |
| +3.60 | 0.0121 | 0.0129 | 0.00939 |
| +3.85 | 0.0119 | 0.0113 | 0.00929 |
| +4.10 | 0.0118 | 0.00965 | 0.00975 |
| +4.35 | 0.0119 | 0.00822 | 0.0103 |
| +4.60 | 0.012 | 0.00711 | 0.0107 |
| +4.85 | 0.0121 | 0.00629 | 0.011 |
| +5.10 | 0.012 | 0.00585 | 0.0113 |
| +5.35 | 0.0116 | 0.00593 | 0.0116 |
| +5.60 | 0.0112 | 0.00638 | 0.012 |
| +5.85 | 0.0108 | 0.00676 | 0.0129 |
| +6.10 | 0.0105 | 0.0068 | 0.0138 |
| +6.35 | 0.0102 | 0.00651 | 0.0146 |
| +6.60 | 0.00994 | 0.00602 | 0.015 |
| +6.85 | 0.00965 | 0.00544 | 0.0149 |
| +7.10 | 0.00931 | 0.00491 | 0.0144 |
| +7.35 | 0.00887 | 0.00467 | 0.0136 |
| +7.60 | 0.00829 | 0.0047 | 0.0128 |
| +7.85 | 0.0076 | 0.00466 | 0.0124 |
| +8.10 | 0.00694 | 0.00431 | 0.0126 |
| +8.35 | 0.00649 | 0.00382 | 0.0129 |
| +8.60 | 0.00627 | 0.00348 | 0.0131 |
| +8.85 | 0.00622 | 0.00339 | 0.0127 |
| +9.10 | 0.00628 | 0.00346 | 0.012 |
| +9.35 | 0.00635 | 0.00359 | 0.0115 |
| +9.60 | 0.00636 | 0.00372 | 0.0111 |
| +9.85 | 0.0063 | 0.00385 | 0.0108 |
| +10.10 | 0.00616 | 0.00396 | 0.0105 |
| +10.35 | 0.00599 | 0.00399 | 0.0102 |
| +10.60 | 0.00591 | 0.00396 | 0.00971 |
| +10.85 | 0.00603 | 0.00393 | 0.00915 |
| +11.10 | 0.00632 | 0.00403 | 0.00887 |
| +11.35 | 0.00666 | 0.00429 | 0.0088 |
| +11.60 | 0.00694 | 0.0046 | 0.00863 |
| +11.85 | 0.00715 | 0.00485 | 0.00822 |
| +12.10 | 0.00724 | 0.00506 | 0.00759 |
| +12.35 | 0.00723 | 0.00526 | 0.00677 |
| +12.60 | 0.00715 | 0.00545 | 0.00595 |
| +12.85 | 0.00704 | 0.0057 | 0.00546 |
| +13.10 |  | 0.00602 | 0.00548 |
| +13.35 |  | 0.00634 |  |
| +13.60 |  | 0.00657 |  |

| Element | Phase | Reference | Up to five most prominent maxima, in eV (height in Mb) | Misfit to the reference (%) | Shift that aligns them (eV) |
| --- | --- | --- | --- | --- | --- |
| B | Ag4B2OF8 (S38) | AgBF4 | -0.4 (17.5) | 37.0 | shapes differ |
| B | AgBF4 | AgBF4 | +0.5 (28), +9.7 (1.52) | the reference |  |
| O | Ag4B2OF8 (S38) | Ag2O | +11.3 (2.69) | 74.1 | shapes differ |
| O | Ag2O | Ag2O | +1.2 (1.16), +3.8 (0.524), +6.0 (0.549), +9.8 (0.804), +15.9 (0.352) | the reference |  |
| F | Ag4B2OF8 (S38) | AgBF4 | +0.3 (1.21) | 24.1 | shapes differ |
| F | AgBF4 | AgBF4 | -3.6 (0.307), +1.3 (1.72), +12.1 (0.392) | the reference |  |
| Ag | Ag4B2OF8 (S38) | AgBF4 | +0.1 (0.0221) | 53.5 | shapes differ |
| Ag | AgBF4 | AgBF4 | +0.5 (0.0634) | the reference |  |
| Ag | Ag2O | AgBF4 | -3.0 (0.0107), +2.9 (0.0109), +6.7 (0.015), +8.5 (0.0131) | 77.3 | shapes differ |

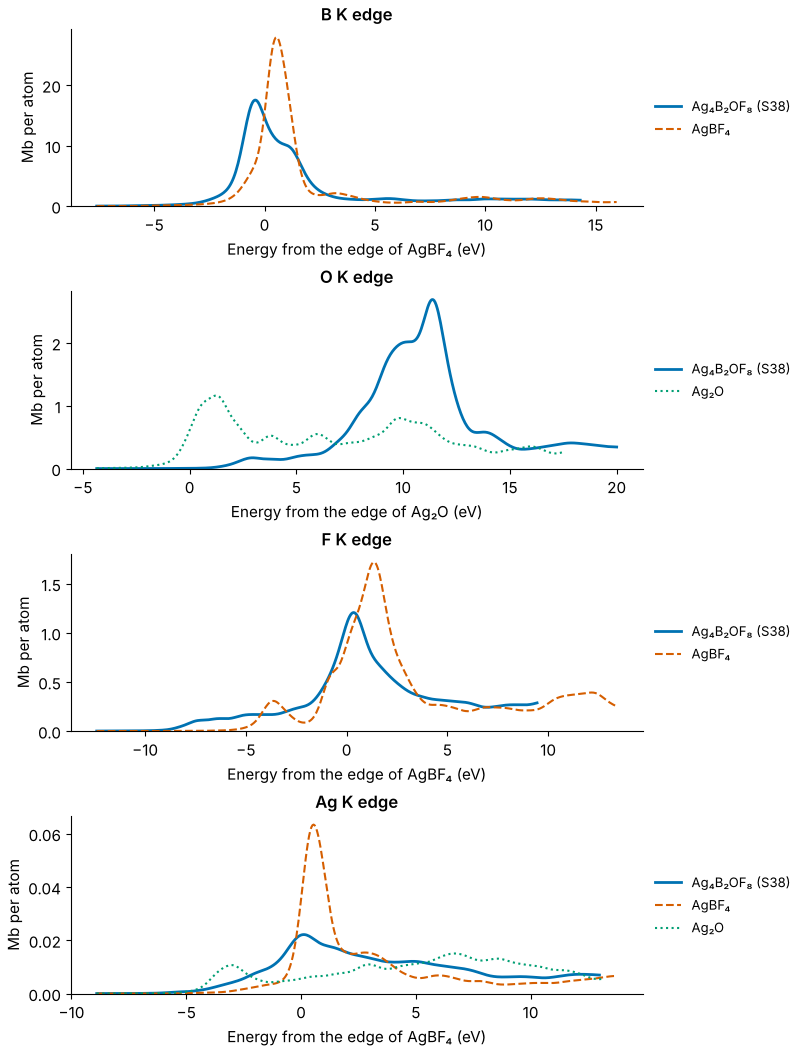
The K edges of a powder of Ag4B2OF8 (S38) and of its competing phases, with a whole core hole, in r²SCAN. Lines are broadened by a Gaussian of 0.7 eV and a Lorentzian of 0.4 eV. The hole's lifetime isn't included, and would blur a heavy element's edge much more.

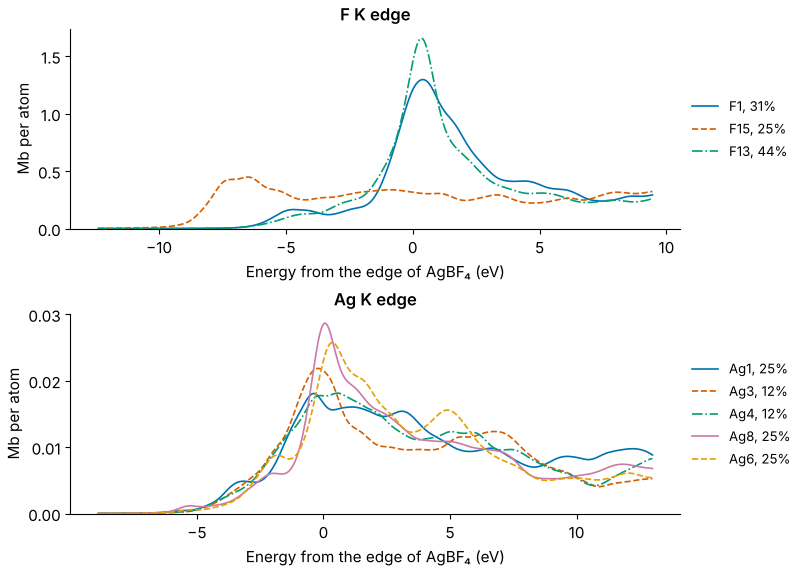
The K edges of single sites of Ag4B2OF8 (S38), each with the share of the element's atoms that it stands for.


Each is the whole time from the start to the converged result. Like runs can differ several times over from one machine to another.

```
```

## Surface energies, cleavage and equilibrium shape of Ag₄B₂OF₈, polymorph S38

### Set-up

The slabs are cut from polymorph S38, as DFT relaxed it. Miller indices refer to the conventional P1 cell with a = 6.671, b = 6.678 and c = 9.382 Å, α = 95.9°, β = 96.7° and γ = 116.1°.

A face's energy γ is what it costs to make a unit of its area, found from a slab with two faces: γ = (E_slab − N e_crystal)/2A, where the slab has N atoms and A is the area of one side. It sets which faces a crystal shows, where it cleaves, and how much small particles or thin films pay for their surface.

The many faces and cuts are ranked first in PET-MAD, an open machine-learned potential trained on r²SCAN, with the D3 dispersion correction added. The faces tried are the lattice's densest planes and those whose planes of atoms lie furthest apart. Each is cut between every two planes of atoms, through a plane whose atoms can be shared between the two sides, and along the path that breaks the weakest bonds, which needn't be flat. Every slab has the crystal's own composition. The lowest cuts are relaxed with their middle held, first in their own symmetry and then after a random shake of 0.1 Å.

### The ranking in PET-MAD

| Face | Spacing of lattice planes (Å) | Widest empty space between planes of atoms (Å) | Faces of its kind, with their opposites |
| --- | --- | --- | --- |
| (001) | 9.18 | 1.13 | 2 |
| (010) | 5.91 | 0.52 | 2 |
| (100) | 5.89 | 0.59 | 2 |
| (1 −1 0) | 5.66 | 0.52 | 2 |
| (1 0 −1) | 5.42 | 0.57 | 2 |
| (0 1 −1) | 5.41 | 0.63 | 2 |
| (−1 1 1) | 4.84 | 0.44 | 2 |
| (1 −1 1) | 4.80 | 0.46 | 2 |
| (011) | 4.62 | 0.43 | 2 |
| (101) | 4.60 | 0.42 | 2 |
| (−1 1 2) | 3.58 | 0.82 | 2 |
| (012) | 3.35 | 0.59 | 2 |

For the cuts that were relaxed the program returned the following, with energies in J/m². Each relaxation has at most 90 steps, and a shake is kept only if it gains over 0.02 J/m² and 4%. A result is rejected if an atom moves over 3 Å, atoms come too close, the slab swells by 2.4 Å or its surface energy falls below −0.03 J/m², which may also drop a real reconstruction. Broken bonds are counted for one surface cell, whose area is given. A bond's cutoff is put in the widest gap among that pair's distances in the crystal, between 1.15 and 1.4 times the shortest, which gives 2.94 Å for Ag–F, 2.87 Å for Ag–O, 1.80 Å for B–F and 1.80 Å for B–O.

| Face | Atoms | Area (Å²) | Like sides | Broken bonds | Largest move (Å) | As cut | Relaxed | Shaken |
| --- | --- | --- | --- | --- | --- | --- | --- | --- |
| (001) | 60 | 40.0 | no | 4 Ag–F, 2 Ag–O | 1.90 | 0.557 | 0.308 | 0.299 |
| (001) | 60 | 40.0 | no | 6 Ag–F | 0.33 | 0.437 | 0.374 | 0.374 |
| (001) | 60 | 40.0 | no | 5 Ag–F | 0.33 | 0.439 | 0.376 | 0.376 |
| (010) | 60 | 62.2 | no | 16 Ag–F | 1.68 | 0.657 | 0.401 | 0.401 |
| (1 −1 0) | 120 | 129.7 | no | 29 Ag–F | 1.09 | 0.620 | 0.416 | 0.416 |
| (1 −1 0) | 120 | 129.7 | no | 30 Ag–F | 1.09 | 0.612 | 0.419 | 0.419 |
| (1 −1 0) | 60 | 64.8 | no | 14 Ag–F | 1.09 | 0.645 | 0.440 | 0.440 |
| (1 −1 0) | 60 | 64.8 | no | 15 Ag–F | 1.08 | 0.639 | 0.445 | 0.445 |
| (1 0 −1) | 120 | 135.4 | no | 29 Ag–F | 1.10 | 0.592 | 0.450 | 0.450 |
| (011) | 60 | 79.5 | no | 19 Ag–F | 1.85 | 0.629 | 0.454 | 0.454 |
| (011) | 60 | 79.5 | no | 18 Ag–F | 1.83 | 0.628 | 0.457 | 0.457 |
| (012) | 90 | 109.4 | no | 24 Ag–F | 1.97 | 0.635 | 0.461 | 0.461 |
| (012) | 90 | 109.4 | no | 24 Ag–F | 2.00 | 0.634 | 0.462 | 0.462 |
| (1 0 −1) | 60 | 67.7 | no | 14 Ag–F | 0.46 | 0.594 | 0.475 | 0.475 |
| (1 0 −1) | 60 | 67.7 | no | 14 Ag–F | 0.54 | 0.599 | 0.477 | 0.477 |
| (010) | 120 | 124.3 | no | 30 Ag–F, 1 B–F | 2.12 | 0.983 | 0.478 | 0.477 |
| (1 0 −1) | 60 | 67.7 | no | 14 Ag–F | 0.50 | 0.590 | 0.487 | 0.487 |
| (100) | 60 | 62.3 | no | 13 Ag–F | 0.75 | 0.639 | 0.508 | 0.508 |
| (100) | 60 | 62.3 | no | 15 Ag–F | 2.13 | 0.744 | 0.515 | 0.515 |
| (011) | 120 | 159.0 | no | 39 Ag–F | 2.09 | 0.755 | 0.527 | 0.527 |
| (011) | 60 | 79.5 | no | 20 Ag–F | 2.09 | 0.759 | 0.530 | 0.530 |
| (011) | 120 | 159.0 | no | 38 Ag–F | 2.15 | 0.752 | 0.535 | 0.520 |
| (011) | 60 | 79.5 | no | 19 Ag–F | 2.15 | 0.752 | 0.535 | 0.520 |
| (100) | 60 | 62.3 | no | 14 Ag–F | 0.39 | 0.657 | 0.538 | 0.538 |
| (101) | 60 | 79.9 | no | 16 Ag–F | 1.40 | 0.667 | 0.543 | 0.543 |
| (010) | 60 | 62.2 | no | 16 Ag–F | 1.86 | 0.886 | 0.544 | 0.537 |
| (−1 1 1) | 60 | 75.9 | no | 21 Ag–F | 1.22 | 0.909 | 0.551 | 0.551 |
| (010) | 120 | 124.3 | no | 30 Ag–F, 1 B–F | 2.25 | 0.987 | 0.555 | 0.553 |
| (0 1 −1) | 120 | 135.8 | no | 1 Ag–O, 2 B–O, 24 Ag–F | 1.95 | 1.229 | 0.557 | 0.553 |
| (012) | 90 | 109.4 | no | 17 Ag–F, 2 Ag–O, 2 B–F | 2.51 | 1.083 | 0.558 | 0.556 |
| (0 1 −1) | 120 | 135.8 | no | 2 B–O, 1 Ag–O, 24 Ag–F | 1.92 | 1.230 | 0.563 | 0.556 |
| (101) | 60 | 79.9 | no | 16 Ag–F | 0.52 | 0.662 | 0.564 | 0.561 |
| (100) | 60 | 62.3 | no | 14 Ag–F, 1 B–F | 1.98 | 1.020 | 0.565 | 0.564 |
| (100) | 60 | 62.3 | no | 13 Ag–F, 1 B–F | 1.98 | 1.027 | 0.568 | 0.568 |
| (1 −1 1) | 60 | 76.5 | no | 20 Ag–F | 1.10 | 0.873 | 0.589 | 0.589 |
| (1 −1 1) | 60 | 76.5 | no | 20 Ag–F | 1.16 | 0.873 | 0.589 | 0.589 |
| (012) | 90 | 109.4 | no | 24 Ag–F, 1 Ag–O | 1.61 | 0.852 | 0.594 | 0.587 |
| (001) | 120 | 80.0 | no | 13 Ag–F | 1.25 | 0.800 | 0.595 | 0.595 |
| (101) | 60 | 79.9 | no | 20 Ag–F | 1.94 | 0.897 | 0.603 | 0.596 |
| (−1 1 2) | 180 | 205.1 | no | 46 Ag–F, 4 Ag–O | 1.60 | 0.977 | 0.614 | 0.597 |
| (−1 1 2) | 90 | 102.6 | no | 23 Ag–F, 2 Ag–O | 1.60 | 0.977 | 0.614 | 0.592 |
| (−1 1 2) | 90 | 102.6 | no | 26 Ag–F | 2.56 | 0.898 | 0.616 | 0.616 |
| (−1 1 2) | 180 | 205.1 | no | 38 Ag–F, 2 B–F, 4 Ag–O | 1.79 | 1.030 | 0.619 | 0.619 |
| (012) | 180 | 218.9 | no | 37 Ag–F, 3 Ag–O, 4 B–F | 2.17 | 1.188 | 0.621 | rejected |
| (0 1 −1) | 60 | 67.9 | no | 19 Ag–F | 2.24 | 0.966 | 0.637 | 0.636 |
| (0 1 −1) | 60 | 67.9 | no | 18 Ag–F | 1.92 | 0.969 | 0.652 | 0.643 |
| (−1 1 2) | 90 | 102.6 | no | 27 Ag–F | 2.51 | 0.959 | 0.653 | 0.653 |
| (0 1 −1) | 60 | 67.9 | no | 1 B–O, 12 Ag–F | 2.17 | 1.230 | 0.660 | rejected |
| (−1 1 2) | 90 | 102.6 | no | 24 Ag–F | 1.16 | 0.932 | 0.661 | 0.659 |
| (101) | 120 | 159.8 | no | 30 Ag–F, 3 Ag–O, 2 B–F | 2.98 | 1.157 | 0.663 | rejected |
| (101) | 120 | 159.8 | no | 28 Ag–F, 2 B–F, 3 Ag–O | 2.95 | 1.162 | 0.665 | rejected |
| (0 1 −1) | 60 | 67.9 | no | 20 Ag–F | 1.15 | 0.959 | 0.669 | 0.668 |
| (101) | 120 | 159.8 | no | 30 Ag–F, 3 Ag–O, 2 B–F | 2.96 | 1.158 | 0.671 | rejected |
| (012) | 90 | 109.4 | no | 28 Ag–F | 1.06 | 0.844 | 0.681 | 0.681 |
| (010) | 60 | 62.2 | no | 17 Ag–F | 0.96 | 0.908 | 0.686 | 0.686 |
| (1 −1 1) | 60 | 76.5 | no | 18 Ag–F | 1.32 | 0.944 | 0.690 | 0.690 |
| (1 −1 1) | 60 | 76.5 | no | 17 Ag–F | 1.19 | 0.942 | 0.696 | 0.692 |
| (1 −1 1) | 120 | 153.0 | no | 36 Ag–F, 1 Ag–O | 2.91 | 1.058 | 0.711 | 0.710 |
| (−1 1 1) | 60 | 75.9 | no | 16 Ag–F, 1 Ag–O | 1.40 | 0.974 | 0.711 | 0.711 |
| (−1 1 1) | 60 | 75.9 | no | 16 Ag–F, 1 Ag–O | 1.40 | 0.971 | 0.712 | 0.712 |
| (−1 1 1) | 60 | 75.9 | no | 22 Ag–F | 1.10 | 0.947 | 0.716 | 0.716 |
| (−1 1 1) | 60 | 75.9 | no | 18 Ag–F | 1.70 | 0.997 | 0.724 | 0.724 |
| (−1 1 1) | 120 | 151.8 | no | 34 Ag–F, 2 Ag–O | 2.59 | 1.079 | 0.728 | rejected |
| (1 −1 1) | 60 | 76.5 | no | 19 Ag–F | 2.34 | 1.081 | 0.829 | 0.752 |

A face's best cut is its lowest, though a tie within 5% goes to one with like sides, and then to the one with fewest atoms.

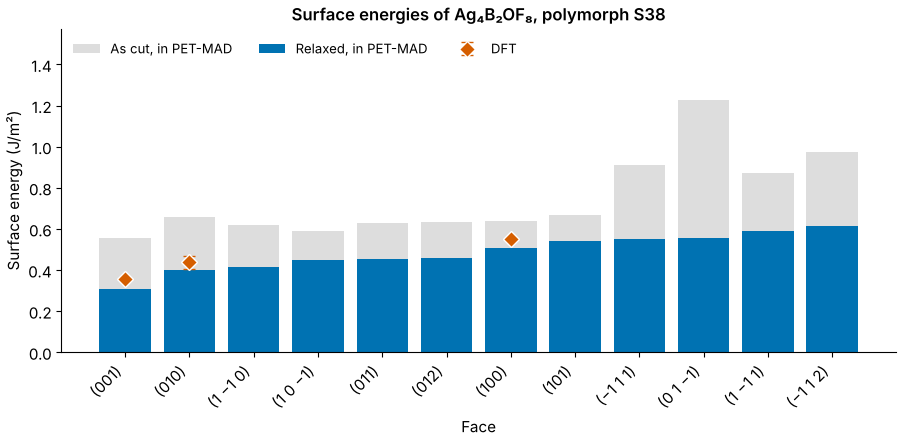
The energy of each face's best cut, before and after relaxing in PET-MAD, and in DFT for the faces that were run there, with their numerical errors where those are larger than the markers.

### The equilibrium shape

By Wulff's construction, the shape of least surface energy for its volume has each face at a distance from the centre in proportion to its γ. A face whose plane lies outside the others' doesn't appear. Where a slab's sides differ, both get their mean energy.

| Face | γ (J/m²) | Share of the area |
| --- | --- | --- |
| (001) | 0.308 | 37% |
| (010) | 0.401 | 22% |
| (1 −1 0) | 0.416 | 20% |
| (1 0 −1) | 0.450 | 12% |
| (011) | 0.454 | 2% |
| (012) | 0.461 | none |
| (100) | 0.508 | 7% |
| (101) | 0.543 | under 1% |
| (−1 1 1) | 0.551 | none |
| (0 1 −1) | 0.557 | none |
| (1 −1 1) | 0.589 | none |
| (−1 1 2) | 0.614 | none |

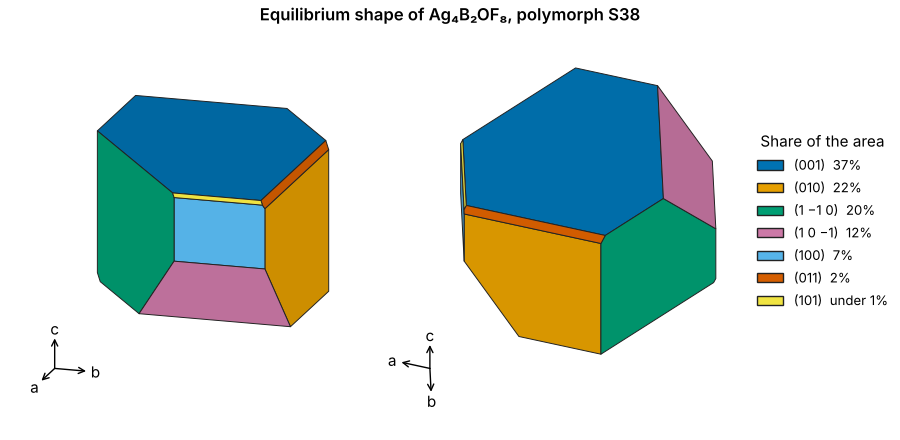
The equilibrium shape by Wulff's construction from PET-MAD's surface energies, seen from two directions. Faces that symmetry makes equal share a colour with their opposites, and the arrows are the cell's edges.

The mean over the area is Σ share × γ = 0.384 J/m², and the faces' spread about it is 17% of that. With the distances in units of γ, the shape has an area of 2.986 and a volume of 0.382, so its shape factor A/V^(2/3) is 5.67, against (36π)^(1/3) = 4.84 for a sphere. The crystal has 12.24 Å³ an atom, so a particle whose volume is that of a cube of side L has a surface energy per atom of 23.96 meV/Å² × 5.67 × 12.24 Å³/L, which is 33 meV for 5 nm, 8 meV for 20 nm and 2 meV for 100 nm.

### Slabs in DFT

The faces (001), (010) and (100) are calculated in r²SCAN+rVV10, in VASP with a 600 eV cutoff. Each run starts from PET-MAD's slab. After each DFT point, the next geometry is the least of PET-MAD's energy with its slope corrected to DFT's forces, within 0.2 Å.

#### The (001) face

The slab has 60 atoms in 2 repeats of the crystal, and as cut is 17.4 Å thick between its outermost atoms, with 14.4 Å of vacuum. Its surface cell is 6.671 by 6.678 Å at 63.9°, with an area of 40.01 Å², and its k-mesh is 4×4×1. The cut breaks 4 Ag–F bonds and 2 Ag–O bonds in each surface cell. For speed the projectors are applied in real space, here and in the crystal's run. Its two sides differ, so a dipole correction is applied, and the energy is the mean of the two. The 22 atoms nearest the middle are held.

The crystal itself is calculated first, in a cell with the same surface vectors and a 4×4×3 mesh, so that errors of the mesh cancel. VASP printed:

```
  FREE ENERGIE OF THE ION-ELECTRON SYSTEM (eV)
  ---------------------------------------------------
  free  energy   TOTEN  =      -296.93602326 eV

  energy  without entropy=     -296.93602326  energy(sigma->0) =     -296.93602326

 POSITION                                       TOTAL-FORCE (eV/Angst)
 -----------------------------------------------------------------------------------
      5.50641      3.90569      7.54762         0.002075     -0.013901      0.010828
      3.16840      2.24294      4.69724        -0.003004      0.020732      0.010044
      0.17594      1.81228      7.38885         0.005420      0.014860      0.007983
      7.44772      6.14806      4.53977         0.009001     -0.004562     -0.017451
      6.12818      2.88549      6.79397        -0.000858     -0.004320      0.001415
      3.88668      1.17006      5.29335        -0.005447     -0.009204     -0.022266
      7.74805      5.03796      5.36113         0.002611      0.017178     -0.004695
      3.16813      6.71731      6.49987        -0.001943     -0.003948      0.003427
      3.11307      3.33575      5.58637         0.000902     -0.005336     -0.014888
      5.20340      5.01354      6.72461        -0.003885      0.000053      0.000529
      3.46732      2.87988      0.67267         0.006263      0.003322     -0.004948
      6.74528      2.93554      2.33898         0.006452      0.001774      0.000347
      3.80074      2.70831      3.49722        -0.012050     -0.008185      0.007456
      6.32993      4.37745      8.61368         0.009279      0.008844      0.012868
      6.62762      5.67888      3.46908        -0.004326      0.001017      0.005713
      2.48172      7.34475      8.58906        -0.000551      0.005174      0.003807
      4.28603      3.48336      8.14662        -0.005956     -0.003283      0.008956
      1.85042      1.86789      4.33681         0.022818      0.007203      0.005424
      1.49340      2.18787      7.74821        -0.006995     -0.006041     -0.005399
      8.66998      6.57194      3.94487        -0.005003     -0.004227      0.000451
      7.28967      5.52155      0.56529         0.003605      0.002074      0.001808
      3.89709      5.57852      2.23770        -0.006186     -0.007690     -0.000147
      5.36726      4.25733      0.82853        -0.003338      0.003274     -0.008340
      1.99628      4.21282      2.07782         0.005006     -0.000336      0.008941
      2.19088      1.24325      1.44855         0.001189     -0.008090      0.003043
      5.52330      1.24199      1.46372        -0.006129     -0.012809     -0.010431
      6.71211      6.96518      7.54583         0.011073     -0.001586      0.002346
      4.21717      5.33437      4.50845         0.007659      0.002298     -0.003395
      2.07188      4.71590      7.57693        -0.010037      0.003808     -0.001602
      6.24424      3.09021      4.54135        -0.017643      0.001907     -0.001822
 -----------------------------------------------------------------------------------
    total drift:                                0.026262      0.017407      0.016188
```

Its 30 atoms have −296.9360 eV, or −9.89787 eV each, and its largest force is 0.025 eV/Å. Those leftover forces are taken off the slab's, and the work that they do is added back to its energy, so that only the face moves the atoms.

The slab's point 1:

```
       N       E                     dE             d eps       ncg     rms          rms(c)
DAV:   1    -0.592155466104E+03   -0.59216E+03   -0.13027E+01  9704   0.170E+01    0.328E+00
DAV:   2    -0.592109679092E+03    0.45787E-01   -0.90525E-01 10672   0.592E+00    0.256E+00
DAV:   3    -0.592036161125E+03    0.73518E-01   -0.24277E-01 11616   0.238E+00    0.136E+00
DAV:   4    -0.592032288194E+03    0.38729E-02   -0.32546E-02 11248   0.838E-01    0.964E-01
DAV:   5    -0.592022403901E+03    0.98843E-02   -0.28275E-02 11400   0.118E+00    0.256E-01
DAV:   6    -0.592022443731E+03   -0.39831E-04   -0.84118E-03 10376   0.519E-01    0.161E-01
DAV:   7    -0.592022302701E+03    0.14103E-03   -0.17004E-03 11344   0.176E-01    0.127E-01
DAV:   8    -0.592021982823E+03    0.31988E-03   -0.10347E-03  9864   0.212E-01    0.632E-02
DAV:   9    -0.592022189531E+03   -0.20671E-03   -0.52443E-04 10264   0.148E-01    0.278E-02
DAV:  10    -0.592022618088E+03   -0.42856E-03   -0.50088E-04  9000   0.893E-02    0.293E-02
DAV:  11    -0.592022900226E+03   -0.28214E-03   -0.10176E-04  7608   0.577E-02    0.195E-02
DAV:  12    -0.592023523437E+03   -0.62321E-03   -0.91845E-05  6296   0.899E-02    0.191E-02
DAV:  13    -0.592024011180E+03   -0.48774E-03   -0.32214E-04  9016   0.633E-02    0.227E-02
DAV:  14    -0.592024131441E+03   -0.12026E-03   -0.45716E-05  6248   0.376E-02    0.163E-02
DAV:  15    -0.592024249725E+03   -0.11828E-03   -0.26243E-05  5344   0.301E-02    0.884E-03
DAV:  16    -0.592024382826E+03   -0.13310E-03   -0.53670E-05  6408   0.288E-02    0.842E-03
DAV:  17    -0.592024423106E+03   -0.40281E-04   -0.13114E-05  5304   0.203E-02    0.723E-03
DAV:  18    -0.592024456178E+03   -0.33072E-04   -0.73294E-06  4752   0.155E-02    0.551E-03
DAV:  19    -0.592024484137E+03   -0.27959E-04   -0.10300E-05  4792   0.138E-02    0.356E-03
DAV:  20    -0.592024473731E+03    0.10406E-04   -0.71974E-06  5256   0.170E-02
   1 F= -.59202447E+03 E0= -.59202447E+03  d E =-.360704E-21

  FREE ENERGIE OF THE ION-ELECTRON SYSTEM (eV)
  ---------------------------------------------------
  free  energy   TOTEN  =      -592.02447373 eV

  energy  without entropy=     -592.02447373  energy(sigma->0) =     -592.02447373

 dipolmoment           0.000000      0.000000      0.011226 electrons x Angstroem

 POSITION                                       TOTAL-FORCE (eV/Angst)
 -----------------------------------------------------------------------------------
      6.85203      2.25362      7.95681        -0.065100      0.068755     -0.172982
      5.99604      4.58454      8.21950        -0.002964     -0.126566     -0.193178
      3.41901      1.75422     14.41886         0.187444     -0.026233     -0.083604
      2.07674      3.84647     14.57634        -0.068827      0.029533      0.131405
      5.75510      3.41581     17.26795         0.099323      0.023232     -0.147969
      4.41475      5.50922     17.42672        -0.196624      0.039818      0.059233
      1.80422      2.68132     23.62376         0.012008      0.146846      0.186751
      7.56818      4.99193     23.92005         0.063445     -0.062703      0.197183
      5.84269      3.24899      7.74767        -0.014403     -0.005076      0.152443
      2.79502      2.77358     15.17245        -0.011282      0.034888     -0.049399
      5.03652      4.48902     16.67307         0.005138     -0.051512      0.038303
      8.59058      4.00890     24.12217         0.025746      0.016790     -0.152616
      6.63454      1.16271      7.11959         0.011412     -0.022592      0.124114
      6.86382      5.37730      7.44685         0.007085      0.005816      0.064870
      1.49499      2.76158      7.79779         0.024057      0.032761      0.032951
      4.74367      5.23062      8.27224        -0.038024      0.062039      0.088825
      6.78056      1.74546      9.32116        -0.015852     -0.066520      0.112526
      6.53095      4.57824      9.56246         0.056820      0.000005      0.094957
      3.45728      1.28465     10.41565        -0.028669      0.015499      0.044661
      2.88101      4.14630     10.45973        -0.024965     -0.013602      0.042424
      6.61511      1.10773     12.09540        -0.039703      0.006494     -0.004349
      5.85692      4.63052     12.28607        -0.000472     -0.025172     -0.047873
      2.59891      1.28504     13.34817        -0.062155      0.005883      0.012373
      2.70908      4.31183     13.37632         0.000387      0.007620     -0.078260
      4.64127      2.17810     13.82396         0.030689     -0.003114     -0.118355
      7.42958      3.47142     14.21591         0.090357     -0.068441      0.017817
      3.71933      0.64412     15.24022        -0.020523      0.037802     -0.007825
      8.69223      4.93927     15.46547         0.008614     -0.016180     -0.040595
      5.81024      2.32347     16.37897        -0.014611      0.001933      0.036221
      1.17469      0.61969     16.60371         0.017965     -0.022158      0.001507
      7.07257      3.79140     17.62731        -0.093301      0.068055     -0.025437
      3.19437      5.08689     18.02572        -0.043087      0.002245      0.130768
      5.12384      2.95091     18.46816        -0.027578     -0.027707      0.097691
      5.23827      5.98098     18.49277         0.067550     -0.002858     -0.011131
      1.95915      2.62601     19.55204        -0.003760      0.008517      0.045769
      4.91938      0.15352     19.76346         0.049301      0.006497     -0.018534
      4.88401      3.12529     21.38936         0.033327      0.007496     -0.022501
      4.31902      5.98340     21.43375         0.021747      0.002617     -0.029564
      7.96999      2.69974     22.26748        -0.064572     -0.006493     -0.103127
      7.60031      5.47343     22.54298         0.015615      0.088028     -0.129652
      3.06779      2.06210     23.59308         0.071595     -0.076449     -0.105584
      6.26313      4.48324     24.12532        -0.025706     -0.041550     -0.053287
      0.93114      1.85414     24.35627        -0.024653     -0.021560     -0.026167
      4.87103      0.10517     24.72571        -0.012306      0.020292     -0.121810
      3.86248      2.40183      8.47182         0.038118      0.073106     -0.064479
      8.94079      5.32164      8.58726        -0.006768      0.021286     -0.063133
      4.50022      5.92310     10.78533        -0.021561     -0.006743     -0.058476
      1.40978      2.76561     11.46875         0.027424      0.040294     -0.071382
      4.95878      2.84776     11.21945        -0.029789     -0.017109     -0.025245
      7.78394      5.69409     11.62607         0.003100     -0.029637     -0.006983
      6.85928      0.94052     14.38754        -0.017080      0.000216      0.084939
      5.15259      4.69374     14.42045        -0.019025      0.002135      0.065489
      2.68340      2.57133     17.42493         0.001335      0.001780     -0.058165
      4.71399      0.32205     17.45603         0.013233     -0.010274     -0.052346
      6.68632      1.59012     20.20345         0.014966      0.028087      0.023289
      6.34037      4.51767     20.38742         0.005728     -0.044339      0.051076
      2.79712      4.42931     20.64553         0.029914     -0.018562      0.028009
      3.29622      1.33599     21.06616        -0.001439      0.006588      0.066107
      5.53969      1.89439     23.20552        -0.002837     -0.038773      0.056276
      3.89532      4.89323     23.39502        -0.035805     -0.061037      0.056031
 -----------------------------------------------------------------------------------
    total drift:                                0.026176      0.069238      0.054599
```

The slab's point 2:

```
       N       E                     dE             d eps       ncg     rms          rms(c)
DAV:   1    -0.519738548408E+03   -0.51974E+03   -0.51550E+03 10484   0.367E+02    0.200E+01
DAV:   2    -0.588058483530E+03   -0.68320E+02   -0.70087E+02  9624   0.106E+02    0.473E+00
DAV:   3    -0.592308420322E+03   -0.42499E+01   -0.39595E+01 12392   0.230E+01    0.521E+00
DAV:   4    -0.592306863410E+03    0.15569E-02   -0.13334E+00 11184   0.456E+00    0.452E+00
DAV:   5    -0.592085476989E+03    0.22139E+00   -0.48160E-01 11528   0.453E+00    0.232E+00
DAV:   6    -0.592098509542E+03   -0.13033E-01   -0.42718E-01 11880   0.343E+00    0.122E+00
DAV:   7    -0.592083836530E+03    0.14673E-01   -0.16910E-01 11632   0.287E+00    0.308E-01
DAV:   8    -0.592087081326E+03   -0.32448E-02   -0.20552E-02 10544   0.925E-01    0.311E-01
DAV:   9    -0.592087204859E+03   -0.12353E-03   -0.33176E-03 10232   0.293E-01    0.300E-01
DAV:  10    -0.592085665181E+03    0.15397E-02   -0.62470E-03 11440   0.532E-01    0.834E-02
DAV:  11    -0.592085773795E+03   -0.10861E-03   -0.12702E-03 10240   0.156E-01    0.482E-02
DAV:  12    -0.592085836253E+03   -0.62459E-04   -0.14208E-04  9640   0.810E-02    0.348E-02
DAV:  13    -0.592086013592E+03   -0.17734E-03   -0.11178E-04  7416   0.114E-01    0.197E-02
DAV:  14    -0.592086061127E+03   -0.47534E-04   -0.12988E-04  8880   0.374E-02    0.237E-02
DAV:  15    -0.592086175867E+03   -0.11474E-03   -0.36966E-05  5944   0.635E-02    0.938E-03
DAV:  16    -0.592086289433E+03   -0.11357E-03   -0.70475E-05  6824   0.681E-02    0.144E-02
DAV:  17    -0.592086344409E+03   -0.54976E-04   -0.11031E-04  7952   0.516E-02    0.898E-03
DAV:  18    -0.592086364355E+03   -0.19946E-04   -0.27491E-05  5504   0.247E-02    0.686E-03
DAV:  19    -0.592086367026E+03   -0.26704E-05   -0.72256E-06  4824   0.167E-02
   1 F= -.59208637E+03 E0= -.59208637E+03  d E =-.126406E-59

  FREE ENERGIE OF THE ION-ELECTRON SYSTEM (eV)
  ---------------------------------------------------
  free  energy   TOTEN  =      -592.08636703 eV

  energy  without entropy=     -592.08636703  energy(sigma->0) =     -592.08636703

 dipolmoment           0.000000      0.000000      0.023044 electrons x Angstroem
```

The slab's point 3, which is its lowest:

```
       N       E                     dE             d eps       ncg     rms          rms(c)
DAV:   1    -0.565309918446E+03   -0.56531E+03   -0.20022E+03 10168   0.214E+02    0.124E+01
DAV:   2    -0.590464907004E+03   -0.25155E+02   -0.25394E+02  9584   0.633E+01    0.267E+00
DAV:   3    -0.592166877999E+03   -0.17020E+01   -0.15819E+01 12304   0.130E+01    0.329E+00
DAV:   4    -0.592160848894E+03    0.60291E-02   -0.50377E-01 11016   0.259E+00    0.273E+00
DAV:   5    -0.592094025551E+03    0.66823E-01   -0.21012E-01 11376   0.267E+00    0.123E+00
DAV:   6    -0.592108727012E+03   -0.14701E-01   -0.12560E-01 11888   0.158E+00    0.735E-01
DAV:   7    -0.592101617402E+03    0.71096E-02   -0.62268E-02 11424   0.160E+00    0.191E-01
DAV:   8    -0.592103028694E+03   -0.14113E-02   -0.83317E-03 10288   0.575E-01    0.211E-01
DAV:   9    -0.592103043561E+03   -0.14867E-04   -0.14138E-03 10232   0.202E-01    0.195E-01
DAV:  10    -0.592102420851E+03    0.62271E-03   -0.25650E-03 10856   0.299E-01    0.554E-02
DAV:  11    -0.592102480447E+03   -0.59596E-04   -0.35260E-04 10448   0.841E-02    0.385E-02
DAV:  12    -0.592102510318E+03   -0.29871E-04   -0.88958E-05  8008   0.671E-02    0.104E-02
DAV:  13    -0.592102503972E+03    0.63459E-05   -0.53208E-05  7256   0.327E-02
   1 F= -.59210250E+03 E0= -.59210250E+03  d E =-.110268E-48

  FREE ENERGIE OF THE ION-ELECTRON SYSTEM (eV)
  ---------------------------------------------------
  free  energy   TOTEN  =      -592.10250397 eV

  energy  without entropy=     -592.10250397  energy(sigma->0) =     -592.10250397

 dipolmoment           0.000000      0.000000      0.016158 electrons x Angstroem

 POSITION                                       TOTAL-FORCE (eV/Angst)
 -----------------------------------------------------------------------------------
      6.70398      2.23088      8.03333        -0.011240      0.003190     -0.000983
      6.01657      4.61495      8.26912        -0.017981      0.009220      0.006277
      3.41901      1.75422     14.41886         0.126725     -0.015158     -0.069910
      2.07674      3.84647     14.57634        -0.043013      0.039189      0.062741
      5.75510      3.41581     17.26795         0.048193     -0.006257     -0.077167
      4.41475      5.50922     17.42672        -0.135551      0.032768      0.056176
      1.82684      2.62816     23.57935         0.007611     -0.015125     -0.015262
      7.74761      4.98570     23.81889         0.008908      0.007936     -0.010384
      5.74040      3.27712      7.85879        -0.007858     -0.003752     -0.001615
      2.79502      2.77358     15.17245        -0.005535      0.016770     -0.037178
      5.03652      4.48902     16.67307         0.005405     -0.033168      0.026576
      2.06500      3.96702     24.00285        -0.001308     -0.002121     -0.000448
      6.46195      1.17915      7.15485        -0.000127     -0.000004     -0.007068
      6.89492      5.30712      7.42397        -0.002236      0.000501     -0.003717
      1.36765      2.69912      7.88963        -0.006489     -0.003400     -0.003344
      4.81694      5.36493      8.35423         0.005915     -0.009015     -0.002256
      6.60302      1.67595      9.37187        -0.004078      0.003315     -0.004170
      6.61281      4.61665      9.58324        -0.000895      0.000505     -0.005756
      3.29689      1.35696     10.42792         0.004744      0.000706      0.003912
      2.77060      4.24473     10.50150        -0.001524      0.005463     -0.008033
      6.54844      1.15602     12.11567        -0.002036     -0.010832      0.001250
      5.83035      4.58556     12.26978         0.007167     -0.002839      0.001650
      2.59891      1.28504     13.34817        -0.053679     -0.006161     -0.005808
      2.70908      4.31183     13.37632        -0.005317      0.005619     -0.042256
      4.64127      2.17810     13.82396        -0.000093      0.008739     -0.074443
      7.42958      3.47142     14.21591         0.073341     -0.051098      0.023807
      3.71933      0.64412     15.24022        -0.011653      0.026086      0.000764
      8.69223      4.93927     15.46547         0.007330     -0.012175     -0.024783
      5.81024      2.32347     16.37897        -0.007153      0.004704      0.022542
      1.17469      0.61969     16.60371         0.013107     -0.012462     -0.002514
      7.07257      3.79140     17.62731        -0.062469      0.055645     -0.021549
      3.19437      5.08689     18.02572        -0.012960     -0.012744      0.093694
      5.12384      2.95091     18.46816        -0.007984     -0.015586      0.067706
      5.23827      5.98098     18.49277         0.066177      0.005537      0.014627
      1.98422      2.66956     19.56787         0.005713      0.000705      0.002596
      4.99269      0.12897     19.73418         0.002280     -0.001018     -0.005290
      5.02043      3.04502     21.36127        -0.004141     -0.014894     -0.004418
      4.47458      5.91478     21.41152         0.010669      0.000465      0.007016
      7.90632      2.62999     22.25876        -0.002034     -0.003213      0.013101
      7.82375      5.52222     22.46775         0.019267      0.010963      0.008876
      3.04649      1.91549     23.48603        -0.007186     -0.018262      0.006998
      6.42501      4.49085     23.97517         0.012438      0.004830      0.017679
      0.96320      1.89782     24.40712         0.011885      0.010132      0.002442
      5.03564      0.06014     24.67649         0.005210     -0.004399      0.010175
      3.73536      2.52917      8.51296         0.011864      0.009860     -0.002096
      9.03281      5.17303      8.43665        -0.015907      0.008014     -0.016055
      4.43278      5.92792     10.84052        -0.003134      0.004681     -0.004675
      7.95542      2.82994     11.42984         0.002442     -0.004763     -0.000036
      4.79858      2.86111     11.25701         0.012507     -0.023764      0.007719
      7.70267      5.77524     11.68102         0.008976     -0.000991     -0.004750
      6.85928      0.94052     14.38754        -0.005780     -0.002562      0.090717
      5.15259      4.69374     14.42045        -0.016374      0.000740      0.060028
      2.68340      2.57133     17.42493         0.006115     -0.000030     -0.056905
      4.71399      0.32205     17.45603         0.004127      0.003628     -0.098480
      6.77098      1.51369     20.17735        -0.009909      0.011949      0.004923
      6.48408      4.45914     20.39758        -0.002202     -0.010587     -0.002982
      2.95720      4.41356     20.60686         0.002185     -0.017031     -0.004000
      3.36878      1.33178     21.00896         0.005251      0.011866      0.008927
      5.52224      1.98847     23.33893         0.003966     -0.004104     -0.013051
      4.07684      4.70803     23.32811        -0.031674      0.013789      0.008465
 -----------------------------------------------------------------------------------
    total drift:                               -0.048579      0.073305     -0.044912
```

For each point the relaxation's driver returned the following. Its force is the largest on a free atom, after the crystal's are taken off.

| Point | Energy (eV) | Work added back (eV) | Largest force (eV/Å) | Surface energy (J/m²) | Expected further fall (J/m²) | Electronic cycles |
| --- | --- | --- | --- | --- | --- | --- |
| 1 | −592.0245 | 0.0037 | 0.242 | 0.3707 | 0.0093 | 20 |
| 2 | −592.0864 | 0.0045 | 0.053 | 0.3585 | 0.0020 | 19 |
| 3 | −592.1025 | 0.0044 | 0.036 | 0.3552 | 0.0007 | 13 |

At the lowest point, γ = (E_slab + W − N e_crystal)/2A = (−592.1025 + (0.0044) − 60 × (−9.89787))/(2 × 40.01) = 0.02217 eV/Å², or 0.355 J/m². PET-MAD gave 0.308. The largest force on a held atom is 0.15 eV/Å. The relaxation ends here, since the forces on free atoms are under 0.04 eV/Å.

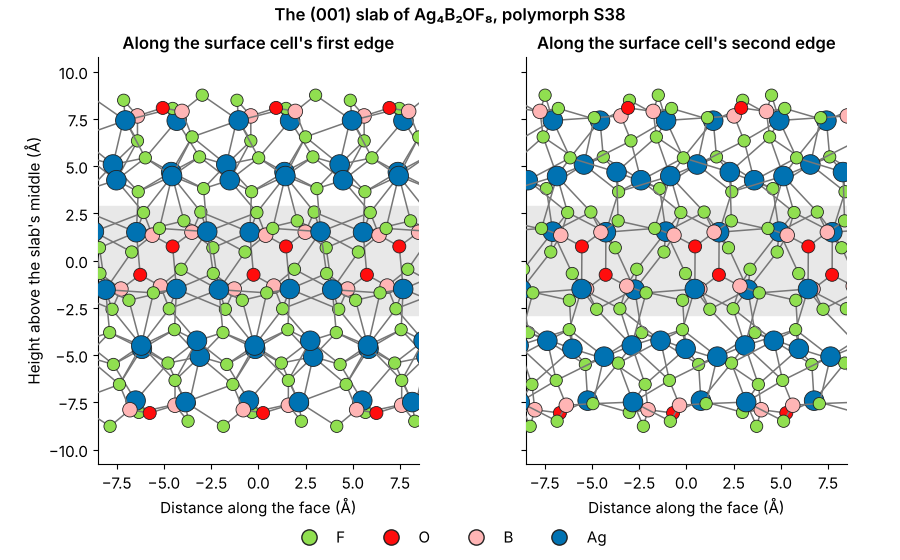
The (001) slab at its lowest point in DFT, seen edge on from two directions, with vacuum above and below. The grey band spans the atoms that were held where the crystal has them.

To test the thickness, the same cut is relaxed in PET-MAD with more repeats and a deeper skin of free atoms, in the cut's own symmetry. It returned:

| Atoms | Thickness (Å) | Energy (eV) | Crystal's energy per atom (eV) | γ (J/m²) |
| --- | --- | --- | --- | --- |
| 60 | 17.44 | −324.8463 | −5.438963 | 0.2986 |
| 90 | 26.62 | −488.0343 | −5.438963 | 0.2948 |
| 120 | 35.80 | −651.1843 | −5.438963 | 0.2986 |

To test the mesh, the first point is run again on 5×5×1, with the crystal on 5×5×4. The crystal's energy and then the slab's:

```
  FREE ENERGIE OF THE ION-ELECTRON SYSTEM (eV)
  ---------------------------------------------------
  free  energy   TOTEN  =      -296.93588417 eV

  energy  without entropy=     -296.93588417  energy(sigma->0) =     -296.93588417

  FREE ENERGIE OF THE ION-ELECTRON SYSTEM (eV)
  ---------------------------------------------------
  free  energy   TOTEN  =      -592.02436995 eV

  energy  without entropy=     -592.02436995  energy(sigma->0) =     -592.02436995
```

With 0.0035 eV of work added back, they give 0.3706 J/m² against 0.3707, a change of −0.0001.

Once relaxed it has F outermost. The atom that moved most is F 16, by 2.02 Å. The atoms are numbered in the order of VASP's output. In the table x and y lie in the face and z is the height above the slab's middle, all in Å. The move is from the atom's place in the crystal, and a positive outward move is away from the middle. Neighbours are counted out to the bonds' cutoffs.

| Atom | x | y | z | Move | Outward | Neighbours in the crystal, as cut and relaxed |
| --- | --- | --- | --- | --- | --- | --- |
| B 1 | 6.704 | 2.231 | −7.889 | 0.446 | +0.056 | 4, 4, 4 |
| B 2 | 6.017 | 4.615 | −7.653 | 0.874 | −0.021 | 4, 4, 4 |
| B 3 | 3.419 | 1.754 | −1.503 | held |  | 4, 4, 4 |
| B 4 | 2.077 | 3.846 | −1.346 | held |  | 4, 4, 4 |
| B 5 | 5.755 | 3.416 | 1.346 | held |  | 4, 4, 4 |
| B 6 | 4.415 | 5.509 | 1.505 | held |  | 4, 4, 4 |
| B 7 | 1.827 | 2.628 | 7.657 | 0.885 | −0.018 | 4, 4, 4 |
| B 8 | 7.748 | 4.986 | 7.897 | 0.478 | +0.064 | 4, 4, 4 |
| O 9 | 5.740 | 3.277 | −8.063 | 0.661 | −0.365 | 3, 2, 3 |
| O 10 | 2.795 | 2.774 | −0.750 | held |  | 3, 3, 3 |
| O 11 | 5.037 | 4.489 | 0.751 | held |  | 3, 3, 3 |
| O 12 | 8.736 | 3.967 | 8.081 | 0.648 | −0.349 | 3, 2, 3 |
| F 13 | 6.462 | 1.179 | −8.767 | 0.638 | +0.045 | 3, 2, 2 |
| F 14 | 6.895 | 5.307 | −8.498 | 1.717 | +0.001 | 3, 2, 2 |
| F 15 | 1.368 | 2.699 | −8.033 | 0.768 | +0.559 | 3, 3, 3 |
| F 16 | 4.817 | 5.365 | −7.568 | 2.016 | +0.493 | 4, 4, 3 |
| F 17 | 6.603 | 1.676 | −6.550 | 0.515 | −0.083 | 4, 4, 5 |
| F 18 | 6.613 | 4.617 | −6.339 | 0.458 | −0.269 | 5, 5, 5 |
| F 19 | 3.297 | 1.357 | −5.494 | 0.233 | +0.016 | 5, 5, 5 |
| F 20 | 2.771 | 4.245 | −5.421 | 0.464 | +0.050 | 5, 5, 6 |
| F 21 | 6.548 | 1.156 | −3.807 | 0.030 | +0.001 | 5, 5, 5 |
| F 22 | 5.830 | 4.586 | −3.652 | 0.190 | −0.052 | 5, 5, 5 |
| F 23 | 2.599 | 1.285 | −2.574 | held |  | 4, 4, 4 |
| F 24 | 2.709 | 4.312 | −2.546 | held |  | 4, 4, 5 |
| F 25 | 4.641 | 2.178 | −2.098 | held |  | 4, 4, 4 |
| F 26 | 7.430 | 3.471 | −1.706 | held |  | 3, 3, 4 |
| F 27 | 3.719 | 0.644 | −0.682 | held |  | 3, 3, 3 |
| F 28 | 8.692 | 4.939 | −0.457 | held |  | 3, 3, 3 |
| F 29 | 5.810 | 2.323 | 0.457 | held |  | 3, 3, 3 |
| F 30 | 1.175 | 0.620 | 0.681 | held |  | 3, 3, 3 |
| F 31 | 7.073 | 3.791 | 1.705 | held |  | 3, 3, 4 |
| F 32 | 3.194 | 5.087 | 2.104 | held |  | 4, 4, 4 |
| F 33 | 5.124 | 2.951 | 2.546 | held |  | 4, 4, 5 |
| F 34 | 5.238 | 5.981 | 2.571 | held |  | 5, 5, 4 |
| F 35 | 1.984 | 2.670 | 3.646 | 0.203 | −0.055 | 5, 5, 5 |
| F 36 | 4.993 | 0.129 | 3.812 | 0.047 | +0.003 | 5, 5, 5 |
| F 37 | 5.020 | 3.045 | 5.439 | 0.503 | +0.066 | 5, 5, 6 |
| F 38 | 1.538 | −0.083 | 5.489 | 0.244 | +0.014 | 5, 5, 5 |
| F 39 | 1.235 | 2.630 | 6.337 | 0.461 | −0.268 | 4, 4, 4 |
| F 40 | 7.824 | 5.522 | 6.546 | 0.615 | −0.088 | 4, 4, 5 |
| F 41 | 3.046 | 1.915 | 7.564 | 1.992 | +0.483 | 4, 4, 3 |
| F 42 | 6.425 | 4.491 | 8.053 | 0.828 | +0.580 | 3, 3, 3 |
| F 43 | 0.963 | 1.898 | 8.485 | 1.701 | −0.012 | 3, 2, 2 |
| F 44 | 5.036 | 0.060 | 8.754 | 0.612 | +0.032 | 3, 2, 2 |
| Ag 45 | 3.735 | 2.529 | −7.409 | 1.585 | −0.267 | 7, 6, 4 |
| Ag 46 | 9.033 | 5.173 | −7.486 | 0.564 | −0.160 | 8, 6, 7 |
| Ag 47 | 4.433 | 5.928 | −5.082 | 0.216 | −0.133 | 6, 6, 7 |
| Ag 48 | 7.955 | 2.830 | −4.492 | 0.212 | −0.102 | 5, 5, 9 |
| Ag 49 | 4.799 | 2.861 | −4.665 | 0.377 | +0.086 | 6, 6, 6 |
| Ag 50 | 7.703 | 5.775 | −4.241 | 0.307 | +0.276 | 6, 6, 6 |
| Ag 51 | 6.859 | 0.941 | −1.535 | held |  | 8, 8, 8 |
| Ag 52 | 5.153 | 4.694 | −1.502 | held |  | 7, 7, 7 |
| Ag 53 | 2.683 | 2.571 | 1.503 | held |  | 7, 7, 7 |
| Ag 54 | 4.714 | 0.322 | 1.534 | held |  | 8, 8, 8 |
| Ag 55 | 6.771 | 1.514 | 4.255 | 0.329 | +0.291 | 6, 6, 6 |
| Ag 56 | 6.484 | 4.459 | 4.475 | 0.223 | −0.109 | 5, 5, 8 |
| Ag 57 | 2.957 | 4.414 | 4.685 | 0.394 | +0.085 | 6, 6, 6 |
| Ag 58 | 3.369 | 1.332 | 5.087 | 0.237 | −0.127 | 6, 6, 7 |
| Ag 59 | 5.522 | 1.988 | 7.417 | 0.649 | −0.228 | 8, 6, 7 |
| Ag 60 | 1.140 | −1.289 | 7.406 | 1.612 | −0.271 | 7, 6, 4 |

These are the cut slab's bonds that have an atom within 2 Å of the outermost ones, with the same pairs of atoms after relaxing.

| Bond | Count | Mean and range as cut (Å) | Relaxed (Å) |
| --- | --- | --- | --- |
| Ag–F | 26 | 2.592 (2.26 to 2.85) | 2.883 (2.29 to 4.06) |
| B–F | 12 | 1.421 (1.41 to 1.43) | 1.422 (1.39 to 1.46) |
| B–O | 4 | 1.417 (1.41 to 1.42) | 1.429 (1.42 to 1.43) |

The surface stress f is the face's pull on the crystal along it. VASP printed these stresses for the slab's lowest point and then for the crystal, where a negative one is tension. x and y are those of the coordinates above, in which the surface cell's edges are (6.671, 0.000) and (2.937, 5.997) Å.

```
  Direction    XX          YY          ZZ          XY          YZ          ZX
  in kB      -5.96857    -4.99131    -3.14859     0.55606    -0.18611     0.76346

  Direction    XX          YY          ZZ          XY          YZ          ZX
  in kB      -6.83522    -7.06959    -6.79291    -0.14617    -0.02550    -0.06880
```

With the slab's cell of 1274.0 Å³, and the 734.5 Å³ that its atoms fill in the crystal, f = −0.01 (σ_slab V_slab − σ_crystal V_crystal)/2A in N/m. So f_xx = −0.01 × (−5.969 × 1274.0 − (−6.835) × 734.5)/(2 × 40.01) = 0.32 N/m, and likewise f_yy = 0.15 and f_xy = −0.10. Its principal values are 0.10 and 0.37 N/m. A positive value means that the face would shrink, and each is the mean of the slab's two sides.

At point 2, one step from the lowest, the slab's stress was:

```
  Direction    XX          YY          ZZ          XY          YZ          ZX
  in kB      -6.48175    -4.99557    -3.78487     0.43338    -0.23877     0.89489
```

That step changes a principal value by at most 0.06 N/m.

At the starting geometry the slab's stress on the usual mesh, and then the slab's and the crystal's on the finer mesh, were:

```
  Direction    XX          YY          ZZ          XY          YZ          ZX
  in kB      -8.46940    -5.63162    -5.24500    -0.35135    -0.61541     1.02062

  Direction    XX          YY          ZZ          XY          YZ          ZX
  in kB      -8.50720    -5.67520    -5.27858    -0.35613    -0.61557     1.02017

  Direction    XX          YY          ZZ          XY          YZ          ZX
  in kB      -6.84589    -7.08636    -6.80820    -0.15133    -0.03562    -0.06593
```

There f_xx, f_yy and f_xy are 0.72, 0.25 and 0.04 N/m on the usual mesh, and 0.73, 0.25 and 0.04 on the finer. The largest change of a principal value is 0.01 N/m.

The error bar of this face's principal stresses, in N/m, is 0.059 for the last step and 0.005 for the mesh, which combine as √(0.059² + 0.005²) = 0.059. It leaves out the thickness and the held atoms.

By Tersoff and Hamann's rule, an STM's current follows the density of the states between the Fermi level and the bias, at the tip. The tip is set to follow the density that those states have on average 2.5 Å above the outermost atom, or 8 times their largest near 5 Å if that is more. From VASP's partial densities the program returned:

| States | Window on the slab's zero (eV) | Levels in it | Density followed (e/Å³) | Lowest and highest tip (Å) | Corrugation (Å) |
| --- | --- | --- | --- | --- | --- |
| empty | −0.25 to 0.26 | 4 | 1.48e−06 | 2.20 and 2.54 | 0.34 |

The tip is kept between −2.0 and 5 Å. An image that rests on few levels depends on the k-mesh. A crystal with a gap would have to be doped, or be a thin film on a conductor, to be imaged.

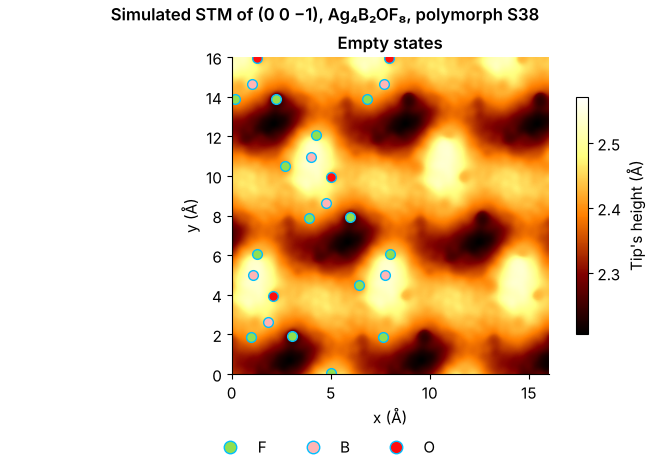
The (001) slab's upper side, which is (0 0 −1), in a simulated constant-current STM, from its empty states within 0.5 eV of the gap. Heights are from the outermost atom, and the atoms within 1.2 Å of that are marked in the left half.

#### The (010) face

The slab has 60 atoms in 2 repeats of the crystal, and as cut is 11.6 Å thick between its outermost atoms, with 14.4 Å of vacuum. Its surface cell is 6.671 by 9.382 Å at 96.7°, with an area of 62.16 Å², and its k-mesh is 4×3×1. The cut breaks 16 Ag–F bonds in each surface cell. For speed the projectors are applied in real space, here and in the crystal's run. Its two sides differ, so a dipole correction is applied, and the energy is the mean of the two. The 22 atoms nearest the middle are held.

The crystal itself is calculated first, in a cell with the same surface vectors and a 4×3×4 mesh, so that errors of the mesh cancel. VASP printed:

```
  FREE ENERGIE OF THE ION-ELECTRON SYSTEM (eV)
  ---------------------------------------------------
  free  energy   TOTEN  =      -296.93607415 eV

  energy  without entropy=     -296.93607415  energy(sigma->0) =     -296.93607415

 POSITION                                       TOTAL-FORCE (eV/Angst)
 -----------------------------------------------------------------------------------
      3.66101      5.31482      2.18949         0.013567     -0.013519     -0.006143
      1.32300      2.22082      3.33692         0.003957      0.005685     -0.011509
     -1.66946      4.79817      4.22435         0.017457     -0.000853      0.025547
      2.66527      1.70564      5.37086         0.010354      0.013907     -0.010818
      4.28278      4.39685      3.06478        -0.003641      0.002967      0.003854
      2.04129      2.62341      4.49638        -0.006885     -0.021520      0.004365
      5.90265      3.35580      0.69784         0.000846      0.000463     -0.016965
     -1.61432      3.73447      5.14741        -0.002954      0.004334      0.003603
      1.26767      3.28475      2.41343        -0.000618     -0.014665      0.002763
      3.35800      4.69474      0.95654        -0.005249     -0.001070     -0.000208
      0.53027      7.68388      2.01690         0.005329     -0.003104     -0.005614
      4.89989      0.01694      2.24882         0.004275     -0.000238     -0.002856
      1.95534      1.11879      2.67198        -0.012834      0.006628      0.009745
      4.48454      6.44616      1.90823         0.008957      0.012835     -0.006574
      1.84517      0.57019      5.64878        -0.005786      0.005389     -0.001142
     -2.30072      5.90046      4.88886        -0.001097      0.001976     -0.004976
      2.44063      5.83221      2.70861        -0.006716      0.009616      0.002658
      0.00502      1.80123      3.64435         0.023038      0.008966     -0.008477
     -0.35199      5.21680      3.91621        -0.009879     -0.007186      0.004782
      3.88753      1.19257      4.85093        -0.006223     -0.002140      0.003441
      1.41556      7.00063      5.30406         0.003459      0.000236     -0.003048
     -0.88535     -0.66009      5.53574        -0.008621      0.000762      0.007637
      2.43020      8.07446      0.68681        -0.003893     -0.007471     -0.002187
      0.15088     -0.02052      0.94565         0.004374      0.007505      0.000491
     -0.74617      8.16654      3.76263         0.000074      0.004818      0.006736
      2.58624      8.18127      3.76648        -0.006661     -0.010957      0.010628
      1.92966      4.80748      5.08325         0.011118      0.004659      0.003447
      2.37177      2.56685      0.25912         0.004489     -0.006162     -0.002815
      0.22648      5.48312      1.39642        -0.011516     -0.000536     -0.006035
      4.39885      2.21307      2.47546        -0.018720     -0.001328     -0.000330
 -----------------------------------------------------------------------------------
    total drift:                                0.059718      0.024796      0.011824
```

Its 30 atoms have −296.9361 eV, or −9.89787 eV each, and its largest force is 0.031 eV/Å. Those leftover forces are taken off the slab's, and the work that they do is added back to its energy, so that only the face moves the atoms.

The slab's point 1:

```
       N       E                     dE             d eps       ncg     rms          rms(c)
DAV:   1    -0.590545595517E+03   -0.59055E+03   -0.13388E+01  6776   0.171E+01    0.339E+00
DAV:   2    -0.590493889514E+03    0.51706E-01   -0.10045E+00  7360   0.628E+00    0.260E+00
DAV:   3    -0.590420042631E+03    0.73847E-01   -0.26799E-01  8160   0.246E+00    0.140E+00
DAV:   4    -0.590416934685E+03    0.31079E-02   -0.33877E-02  7728   0.894E-01    0.997E-01
DAV:   5    -0.590406981676E+03    0.99530E-02   -0.29899E-02  8072   0.122E+00    0.247E-01
DAV:   6    -0.590406951588E+03    0.30088E-04   -0.85969E-03  7480   0.496E-01    0.175E-01
DAV:   7    -0.590406749606E+03    0.20198E-03   -0.21354E-03  7880   0.209E-01    0.129E-01
DAV:   8    -0.590406401749E+03    0.34786E-03   -0.10803E-03  7080   0.232E-01    0.596E-02
DAV:   9    -0.590406580272E+03   -0.17852E-03   -0.58825E-04  7232   0.209E-01    0.303E-02
DAV:  10    -0.590407056969E+03   -0.47670E-03   -0.75159E-04  6848   0.124E-01    0.357E-02
DAV:  11    -0.590407340039E+03   -0.28307E-03   -0.20211E-04  5760   0.685E-02    0.258E-02
DAV:  12    -0.590408132446E+03   -0.79241E-03   -0.89020E-05  3936   0.150E-01    0.195E-02
DAV:  13    -0.590408640912E+03   -0.50847E-03   -0.53704E-04  6168   0.744E-02    0.323E-02
DAV:  14    -0.590408680949E+03   -0.40037E-04   -0.79837E-05  4864   0.539E-02    0.258E-02
DAV:  15    -0.590408919992E+03   -0.23904E-03   -0.17338E-05  3208   0.385E-02    0.134E-02
DAV:  16    -0.590409178026E+03   -0.25803E-03   -0.12739E-04  5000   0.469E-02    0.142E-02
DAV:  17    -0.590409206908E+03   -0.28882E-04   -0.31831E-05  4264   0.354E-02    0.101E-02
DAV:  18    -0.590409270658E+03   -0.63751E-04   -0.85985E-06  3280   0.148E-02    0.912E-03
DAV:  19    -0.590409365048E+03   -0.94390E-04   -0.18638E-05  3328   0.325E-02    0.579E-03
DAV:  20    -0.590409335080E+03    0.29968E-04   -0.12506E-05  3648   0.250E-02    0.534E-03
DAV:  21    -0.590409342468E+03   -0.73872E-05   -0.93467E-06  3608   0.177E-02
   1 F= -.59040934E+03 E0= -.59040934E+03  d E =-.200797E-52

  FREE ENERGIE OF THE ION-ELECTRON SYSTEM (eV)
  ---------------------------------------------------
  free  energy   TOTEN  =      -590.40934247 eV

  energy  without entropy=     -590.40934247  energy(sigma->0) =     -590.40934247

 dipolmoment           0.000000      0.000000      0.019819 electrons x Angstroem

 POSITION                                       TOTAL-FORCE (eV/Angst)
 -----------------------------------------------------------------------------------
      4.25498      5.21047      8.08271        -0.023603     -0.085634     -0.012539
      1.30369      2.11831      9.59941        -0.002841      0.006473     -0.072254
      5.02043      4.81026     10.47775        -0.014584     -0.034435     -0.086245
      2.66527      1.70564     11.62521         0.149184      0.366735     -0.296371
      0.72396      4.28274     14.35175        -0.159285     -0.345626      0.336664
      5.03513      1.17710     15.50085         0.041069     -0.003995      0.083055
      2.08096      3.87179     16.38194         0.013553     -0.016902      0.050991
      5.77232      0.79291     17.90955         0.015921      0.083897      0.006525
      4.35569      4.42017      9.28782         0.013133      0.062224      0.092030
      2.02002      2.61550     10.74744        -0.019390     -0.004022      0.019509
      1.36720      3.37359     15.23164         0.011204     -0.015500     -0.020652
      5.69590      1.56823     16.69117        -0.016311     -0.056073     -0.064811
      3.32530      4.59226      7.22477         0.039028      0.058991      0.095627
      5.48004      5.37112      7.43446         0.039258      0.024961     -0.015370
      0.61959      7.62004      8.25128         0.213928     -0.066046      0.163113
      4.67419      0.20507      8.11421        -0.133762     -0.014028      0.066679
      1.08881      3.13143      8.65585         0.004593     -0.024598      0.053556
      1.99839      1.05056      8.98879        -0.047091      0.032058      0.035800
      3.74377      6.51905      8.38268        -0.027757      0.090675      0.055906
      0.01878      1.60583      9.97752         0.042052     -0.014908      0.022941
     -0.31947      5.25684     10.25361        -0.028447      0.010239      0.017015
      3.88753      1.19257     11.10528        -0.119088     -0.060543      0.046428
      4.37010      5.90046     11.14321        -0.164840     -0.042262      0.010984
      5.05650      3.73447     11.40177        -0.094213      0.113216     -0.129775
      1.41556      7.00063     11.55841         0.374589     -0.002424     -0.140990
      4.69381      8.65789     11.79009        -0.158236     -0.037347      0.037066
      1.84517      0.57019     11.90313         0.010977     -0.136180      0.240352
      2.96560      2.32372     12.86010        -0.062974     -0.048838     -0.057394
      0.42095      3.66265     13.11880         0.068000      0.044800      0.030789
      1.54748      5.41407     14.07048        -0.012685      0.148828     -0.260550
      4.26404      6.65180     14.17915         0.185015      0.037818     -0.059272
      0.87118      8.30283     14.41107        -0.373322      0.014001      0.104464
      5.00144      2.25266     14.57568         0.090641     -0.108256      0.114914
      5.68911      0.08670     14.83424         0.158070      0.054165      0.007130
     -0.49642      4.80012     14.87086         0.106819      0.076683     -0.056120
      3.70420      0.72846     15.71924         0.039469     -0.012330     -0.024639
      3.36382      4.38653     16.00437        -0.026219      0.018615     -0.041641
      5.20178      8.79983     17.63365         0.028609     -0.103402     -0.065540
      1.38426      4.93470     16.99499         0.034101     -0.018470     -0.047011
      2.29726      2.85697     17.32378        -0.004972      0.003757     -0.047275
      5.34574      5.79908     17.83498         0.145730      0.029424     -0.071606
      1.62843      7.69381     17.68574        -0.183134      0.073526     -0.151631
      4.53524      0.63337     18.53388        -0.043468     -0.023764      0.007568
      0.01309      1.42201     18.77636        -0.029451     -0.053854     -0.116263
      5.41859      8.54683      7.80429        -0.043599     -0.000370     -0.100130
      1.24807      5.46016      8.25295         0.028470     -0.026053     -0.015025
      4.46070      2.29912      8.69607        -0.030184     -0.056533      0.048651
     -0.33392      8.20502     10.30039         0.013655     -0.024705     -0.061796
      2.68360      8.23590      9.87861         0.010097      0.043084     -0.063552
      1.92966      4.80748     11.33760         0.125976     -0.103579     -0.213538
      6.10554      1.53476     12.42137        -0.089157      0.043371      0.051945
     -0.50685      7.04238     12.84907        -0.229184     -0.139628      0.340124
      2.79300      8.26537     13.10790         0.226493      0.137521     -0.304984
      3.96025      4.45104     13.55868         0.076638     -0.032111     -0.029630
      1.46180      1.18098     14.63771        -0.137512      0.105860      0.225940
      2.61927      7.10533     15.65860        -0.027374      0.032435      0.083363
     -0.44005      7.11116     16.07927        -0.013026     -0.074551      0.081489
      5.60045      3.70203     17.26687         0.024007      0.046413     -0.029353
      2.09510      0.53716     17.69586        -0.034694      0.020721      0.021485
      3.51241      6.78289     18.16218         0.020125      0.006475      0.103854
 -----------------------------------------------------------------------------------
    total drift:                                0.006269     -0.065039     -0.030454
```

The slab's point 2, which is its lowest:

```
       N       E                     dE             d eps       ncg     rms          rms(c)
DAV:   1    -0.562720187909E+03   -0.56272E+03   -0.22254E+03  6844   0.227E+02    0.122E+01
DAV:   2    -0.588684921229E+03   -0.25965E+02   -0.25863E+02  6132   0.685E+01    0.272E+00
DAV:   3    -0.590575576604E+03   -0.18907E+01   -0.18046E+01  8632   0.143E+01    0.368E+00
DAV:   4    -0.590554428652E+03    0.21148E-01   -0.52236E-01  7624   0.297E+00    0.303E+00
DAV:   5    -0.590473077727E+03    0.81351E-01   -0.17183E-01  8096   0.268E+00    0.170E+00
DAV:   6    -0.590472889412E+03    0.18831E-03   -0.16752E-01  7992   0.227E+00    0.848E-01
DAV:   7    -0.590470133132E+03    0.27563E-02   -0.53406E-02  8032   0.163E+00    0.240E-01
DAV:   8    -0.590471744967E+03   -0.16118E-02   -0.89906E-03  7072   0.658E-01    0.282E-01
DAV:   9    -0.590471435841E+03    0.30913E-03   -0.14373E-03  7384   0.221E-01    0.254E-01
DAV:  10    -0.590470525603E+03    0.91024E-03   -0.58803E-03  7488   0.512E-01    0.747E-02
DAV:  11    -0.590470768439E+03   -0.24284E-03   -0.82955E-04  6808   0.128E-01    0.342E-02
DAV:  12    -0.590470918841E+03   -0.15040E-03   -0.13100E-04  5768   0.560E-02    0.210E-02
DAV:  13    -0.590471058736E+03   -0.13990E-03   -0.96501E-05  4288   0.448E-02    0.135E-02
DAV:  14    -0.590471271998E+03   -0.21326E-03   -0.33217E-05  3880   0.491E-02    0.917E-03
DAV:  15    -0.590471447075E+03   -0.17508E-03   -0.10739E-04  4880   0.328E-02    0.119E-02
DAV:  16    -0.590471551680E+03   -0.10460E-03   -0.27092E-05  3568   0.322E-02    0.580E-03
DAV:  17    -0.590471620232E+03   -0.68551E-04   -0.38703E-05  3968   0.303E-02    0.559E-03
DAV:  18    -0.590471653762E+03   -0.33530E-04   -0.44966E-05  4616   0.281E-02    0.672E-03
DAV:  19    -0.590471657799E+03   -0.40371E-05   -0.62643E-06  3400   0.130E-02
   1 F= -.59047166E+03 E0= -.59047166E+03  d E =-.219568E-37

  FREE ENERGIE OF THE ION-ELECTRON SYSTEM (eV)
  ---------------------------------------------------
  free  energy   TOTEN  =      -590.47165780 eV

  energy  without entropy=     -590.47165780  energy(sigma->0) =     -590.47165780

 dipolmoment           0.000000      0.000000      0.010911 electrons x Angstroem

 POSITION                                       TOTAL-FORCE (eV/Angst)
 -----------------------------------------------------------------------------------
      4.31804      5.24534      8.09620        -0.009113      0.002057     -0.000082
      1.29523      2.11036      9.60313         0.005050      0.018334      0.008531
      5.02991      4.81426     10.48183         0.006273     -0.007324      0.032134
      2.66527      1.70564     11.62521         0.083172      0.311232     -0.265843
      0.72396      4.28274     14.35175        -0.095784     -0.291596      0.259022
      5.02742      1.17173     15.49535         0.015673      0.011738     -0.017434
      2.09467      3.87468     16.36994         0.004238      0.003472      0.028565
      5.72510      0.75103     17.88652         0.010266      0.002852     -0.000221
      4.38498      4.42871      9.28339        -0.001898      0.011213     -0.005899
      2.02053      2.61432     10.74440        -0.009719     -0.015870      0.000110
      1.36767      3.37240     15.23031         0.000237     -0.003160      0.009002
      5.67093      1.56105     16.69335        -0.006609     -0.028017      0.016794
      3.38717      4.66785      7.21879         0.003556     -0.004855     -0.012392
      5.55314      5.41057      7.46289         0.013834     -0.013138     -0.001339
      0.74389      7.60320      8.38915        -0.022644      0.009104     -0.005093
      4.72923      0.19678      8.13910         0.033300     -0.013768     -0.012239
      1.04844      3.12830      8.67295        -0.003510     -0.000440     -0.001675
      1.99239      1.06040      8.97279        -0.006881      0.010667      0.006739
      3.83204      6.56220      8.42330         0.004444     -0.003892      0.005183
      0.02517      1.57506      9.99834         0.025284      0.007526     -0.003306
     -0.31140      5.26791     10.27502        -0.006187     -0.010311      0.006131
      3.88753      1.19257     11.10528        -0.096326     -0.032494      0.063635
      4.37010      5.90046     11.14321        -0.188575     -0.056863      0.042914
      5.05650      3.73447     11.40177        -0.088117      0.097732     -0.127041
      1.41556      7.00063     11.55841         0.382537     -0.019918     -0.107402
      4.69381      8.65789     11.79009        -0.161202     -0.024715      0.035786
      1.84517      0.57019     11.90313         0.034884     -0.096135      0.227591
      2.96560      2.32372     12.86010        -0.061202     -0.037323     -0.075252
      0.42095      3.66265     13.11880         0.055517      0.038383      0.032441
      1.54748      5.41407     14.07048        -0.037054      0.113803     -0.234567
      4.26404      6.65180     14.17915         0.179177      0.031323     -0.054878
      0.87118      8.30283     14.41107        -0.371176      0.027584      0.082711
      5.00144      2.25266     14.57568         0.080398     -0.105493      0.108532
      5.68911      0.08670     14.83424         0.189668      0.052450     -0.042044
     -0.49642      4.80012     14.87086         0.094184      0.037029     -0.059296
      3.69776      0.71648     15.69995         0.024117      0.009961     -0.011639
      3.36472      4.40711     15.97444        -0.010256     -0.005706     -0.002647
      5.12120      8.74981     17.57073        -0.004354     -0.002520     -0.007300
      1.40036      4.92569     17.00069        -0.003104      0.000846     -0.001662
      2.33934      2.85590     17.30011         0.009320     -0.004637      0.006046
      5.31720      5.80350     17.81821        -0.022700      0.012859      0.006149
      1.53950      7.71009     17.57036         0.012550     -0.010133      0.005002
      4.48422      0.59063     18.50875        -0.011404      0.014800      0.001705
     -0.02126      1.33201     18.76845        -0.004907      0.002709     -0.005214
      5.48835      8.49847      7.75730         0.006318     -0.000667     -0.014669
      1.33248      5.43875      8.31905        -0.005404     -0.000837      0.020217
      4.47253      2.28532      8.73235        -0.012444     -0.008365      0.012889
     -0.36558      8.18626     10.29967        -0.012558     -0.006522      0.009841
      2.71098      8.25962      9.88641        -0.006834     -0.002896      0.023356
      1.92966      4.80748     11.33760         0.134549     -0.066468     -0.189282
      6.10554      1.53476     12.42137        -0.085383      0.040946      0.086102
     -0.50685      7.04238     12.84907        -0.168977     -0.134123      0.360260
      2.79300      8.26537     13.10790         0.162425      0.122312     -0.318793
      3.96025      4.45104     13.55868         0.076353     -0.027076     -0.083461
      1.46180      1.18098     14.63771        -0.143630      0.054432      0.193572
      2.65667      7.12637     15.66666         0.008070      0.006871     -0.003592
     -0.43658      7.07214     16.07507        -0.000423     -0.017992     -0.011205
      5.59104      3.71001     17.23997         0.007038      0.006699     -0.011762
      2.03156      0.55196     17.64669        -0.000763      0.001737     -0.014953
      3.46372      6.81383     18.21198        -0.003294     -0.007412      0.011222
 -----------------------------------------------------------------------------------
    total drift:                                0.007175     -0.050330     -0.018393
```

For each point the relaxation's driver returned the following. Its force is the largest on a free atom, after the crystal's are taken off.

| Point | Energy (eV) | Work added back (eV) | Largest force (eV/Å) | Surface energy (J/m²) | Expected further fall (J/m²) | Electronic cycles |
| --- | --- | --- | --- | --- | --- | --- |
| 1 | −590.4093 | −0.0029 | 0.276 | 0.4459 | 0.0078 | 21 |
| 2 | −590.4717 | −0.0045 | 0.035 | 0.4377 | 0.0003 | 19 |

At the lowest point, γ = (E_slab + W − N e_crystal)/2A = (−590.4717 + (−0.0045) − 60 × (−9.89787))/(2 × 62.16) = 0.02732 eV/Å², or 0.438 J/m². PET-MAD gave 0.401. The largest force on a held atom is 0.42 eV/Å. The relaxation ends here, since the forces on free atoms are under 0.04 eV/Å.

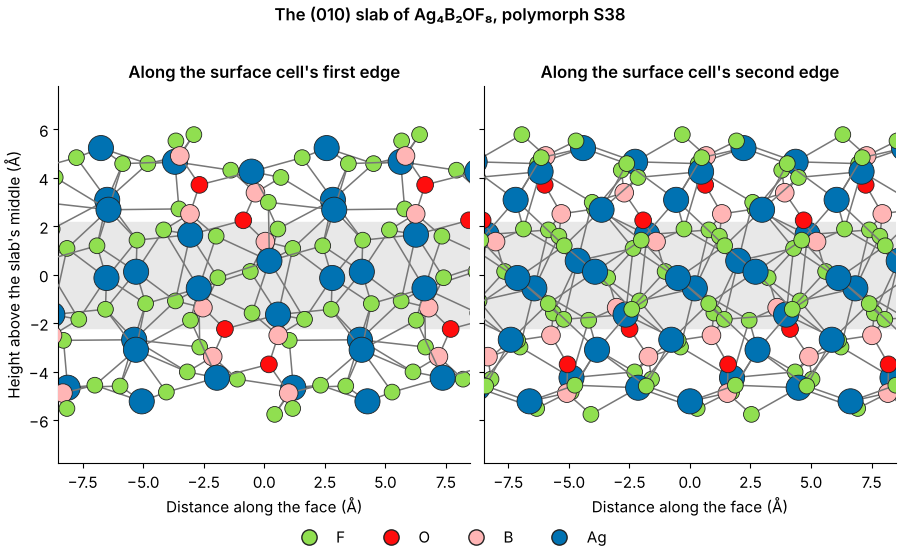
The (010) slab at its lowest point in DFT, seen edge on from two directions, with vacuum above and below. The grey band spans the atoms that were held where the crystal has them.

To test the thickness, the same cut is relaxed in PET-MAD with more repeats and a deeper skin of free atoms, in the cut's own symmetry. It returned:

| Atoms | Thickness (Å) | Energy (eV) | Crystal's energy per atom (eV) | γ (J/m²) |
| --- | --- | --- | --- | --- |
| 60 | 11.57 | −323.2215 | −5.438859 | 0.4008 |
| 90 | 17.48 | −486.5519 | −5.438859 | 0.3796 |
| 120 | 23.38 | −649.8045 | −5.438859 | 0.3684 |

Once relaxed it has F and Ag outermost. The atom that moved most is F 38, by 1.68 Å. The atoms are numbered in the order of VASP's output. In the table x and y lie in the face and z is the height above the slab's middle, all in Å. The move is from the atom's place in the crystal, and a positive outward move is away from the middle. Neighbours are counted out to the bonds' cutoffs.

| Atom | x | y | z | Move | Outward | Neighbours in the crystal, as cut and relaxed |
| --- | --- | --- | --- | --- | --- | --- |
| B 1 | 4.318 | 5.245 | −4.888 | 0.747 | +0.348 | 4, 4, 4 |
| B 2 | 1.295 | 2.110 | −3.381 | 0.115 | −0.012 | 4, 4, 4 |
| B 3 | 5.030 | 4.814 | −2.502 | 0.033 | −0.003 | 4, 4, 4 |
| B 4 | 2.665 | 1.706 | −1.359 | held |  | 4, 4, 4 |
| B 5 | 0.724 | 4.283 | 1.368 | held |  | 4, 4, 4 |
| B 6 | 5.027 | 1.172 | 2.511 | 0.034 | −0.004 | 4, 4, 4 |
| B 7 | 2.095 | 3.875 | 3.386 | 0.114 | −0.017 | 4, 4, 4 |
| B 8 | 5.725 | 0.751 | 4.903 | 0.765 | +0.353 | 4, 4, 4 |
| O 9 | 4.385 | 4.429 | −3.701 | 0.113 | +0.036 | 3, 3, 3 |
| O 10 | 2.021 | 2.614 | −2.240 | 0.024 | +0.006 | 3, 3, 3 |
| O 11 | 1.368 | 3.372 | 2.246 | 0.023 | +0.003 | 3, 3, 3 |
| O 12 | 5.671 | 1.561 | 3.709 | 0.114 | +0.035 | 3, 3, 3 |
| F 13 | 3.387 | 4.668 | −5.765 | 0.040 | −0.008 | 3, 1, 2 |
| F 14 | 5.553 | 5.411 | −5.521 | 1.644 | +0.700 | 5, 3, 2 |
| F 15 | 0.744 | 7.603 | −4.595 | 0.257 | −0.118 | 5, 4, 4 |
| F 16 | 4.729 | 0.197 | −4.845 | 0.440 | +0.364 | 5, 4, 3 |
| F 17 | 1.048 | 3.128 | −4.311 | 0.269 | −0.005 | 3, 2, 2 |
| F 18 | 1.992 | 1.060 | −4.011 | 0.083 | −0.046 | 4, 3, 4 |
| F 19 | 3.832 | 6.562 | −4.561 | 1.661 | +0.540 | 4, 4, 4 |
| F 20 | 0.025 | 1.575 | −2.986 | 0.248 | −0.100 | 3, 3, 4 |
| F 21 | −0.311 | 5.268 | −2.709 | 0.123 | −0.104 | 3, 3, 4 |
| F 22 | 3.888 | 1.193 | −1.879 | held |  | 4, 4, 4 |
| F 23 | 4.370 | 5.900 | −1.841 | held |  | 4, 4, 4 |
| F 24 | 5.056 | 3.734 | −1.582 | held |  | 3, 3, 3 |
| F 25 | 1.416 | 7.001 | −1.426 | held |  | 5, 5, 5 |
| F 26 | 4.694 | 8.658 | −1.194 | held |  | 5, 5, 5 |
| F 27 | 1.845 | 0.570 | −1.081 | held |  | 4, 4, 5 |
| F 28 | 2.966 | 2.324 | −0.124 | held |  | 3, 3, 3 |
| F 29 | 0.421 | 3.663 | 0.135 | held |  | 3, 3, 3 |
| F 30 | 1.547 | 5.414 | 1.086 | held |  | 5, 5, 5 |
| F 31 | 4.264 | 6.652 | 1.195 | held |  | 5, 5, 5 |
| F 32 | 0.871 | 8.303 | 1.427 | held |  | 5, 5, 5 |
| F 33 | 5.001 | 2.253 | 1.592 | held |  | 3, 3, 3 |
| F 34 | 5.689 | 0.087 | 1.850 | held |  | 4, 4, 4 |
| F 35 | −0.496 | 4.800 | 1.887 | held |  | 4, 4, 4 |
| F 36 | 3.698 | 0.716 | 2.716 | 0.126 | −0.107 | 3, 3, 4 |
| F 37 | 3.365 | 4.407 | 2.990 | 0.246 | −0.104 | 3, 3, 4 |
| F 38 | −0.458 | −0.568 | 4.587 | 1.681 | +0.558 | 4, 4, 4 |
| F 39 | 1.400 | 4.926 | 4.017 | 0.083 | −0.050 | 4, 3, 3 |
| F 40 | 2.339 | 2.856 | 4.316 | 0.268 | −0.010 | 3, 2, 2 |
| F 41 | 5.317 | 5.803 | 4.834 | 0.423 | +0.352 | 5, 4, 3 |
| F 42 | 1.540 | 7.710 | 4.586 | 0.266 | −0.128 | 5, 4, 4 |
| F 43 | 3.393 | 9.909 | 5.525 | 1.671 | +0.698 | 4, 2, 2 |
| F 44 | −0.021 | 1.332 | 5.784 | 0.064 | 0.000 | 3, 1, 2 |
| Ag 45 | −1.182 | 8.498 | −5.227 | 1.004 | −0.557 | 6, 3, 3 |
| Ag 46 | 1.332 | 5.439 | −4.665 | 1.293 | −0.668 | 8, 5, 6 |
| Ag 47 | 4.473 | 2.285 | −4.252 | 0.103 | −0.003 | 7, 5, 5 |
| Ag 48 | −0.366 | 8.186 | −2.684 | 0.474 | −0.283 | 5, 5, 7 |
| Ag 49 | 2.711 | 8.260 | −3.098 | 0.199 | +0.134 | 6, 6, 7 |
| Ag 50 | 1.930 | 4.807 | −1.646 | held |  | 7, 7, 6 |
| Ag 51 | 6.106 | 1.535 | −0.563 | held |  | 8, 8, 8 |
| Ag 52 | −0.507 | 7.042 | −0.135 | held |  | 6, 6, 6 |
| Ag 53 | 2.793 | 8.265 | 0.124 | held |  | 6, 6, 6 |
| Ag 54 | 3.960 | 4.451 | 0.575 | held |  | 8, 8, 8 |
| Ag 55 | 1.462 | 1.181 | 1.654 | held |  | 7, 7, 6 |
| Ag 56 | 2.657 | 7.126 | 2.683 | 0.420 | −0.258 | 5, 5, 7 |
| Ag 57 | −0.437 | 7.072 | 3.091 | 0.186 | +0.146 | 6, 6, 6 |
| Ag 58 | 5.591 | 3.710 | 4.256 | 0.098 | −0.006 | 7, 5, 5 |
| Ag 59 | 2.032 | 0.552 | 4.663 | 1.327 | −0.683 | 8, 5, 6 |
| Ag 60 | 3.464 | 6.814 | 5.228 | 0.999 | −0.545 | 6, 3, 3 |

These are the cut slab's bonds that have an atom within 2 Å of the outermost ones, with the same pairs of atoms after relaxing.

| Bond | Count | Mean and range as cut (Å) | Relaxed (Å) |
| --- | --- | --- | --- |
| Ag–F | 37 | 2.554 (2.21 to 2.91) | 2.675 (2.15 to 4.04) |
| Ag–O | 2 | 2.265 (2.26) | 2.217 (2.21 to 2.22) |
| B–F | 10 | 1.422 (1.41 to 1.43) | 1.410 (1.40 to 1.44) |
| B–O | 2 | 1.413 (1.41) | 1.443 (1.44) |

The surface stress f is the face's pull on the crystal along it. VASP printed these stresses for the slab's lowest point and then for the crystal, where a negative one is tension. x and y are those of the coordinates above, in which the surface cell's edges are (6.671, 0.000) and (−1.092, 9.318) Å.

```
  Direction    XX          YY          ZZ          XY          YZ          ZX
  in kB      -4.94058    -5.57363    -2.38897    -0.26216    -0.25438    -0.16334

  Direction    XX          YY          ZZ          XY          YZ          ZX
  in kB      -6.93203    -6.75286    -7.01079    -0.06148     0.06267     0.10044
```

With the slab's cell of 1614.1 Å³, and the 734.5 Å³ that its atoms fill in the crystal, f = −0.01 (σ_slab V_slab − σ_crystal V_crystal)/2A in N/m. So f_xx = −0.01 × (−4.941 × 1614.1 − (−6.932) × 734.5)/(2 × 62.16) = 0.23 N/m, and likewise f_yy = 0.32 and f_xy = 0.03. Its principal values are 0.22 and 0.33 N/m. A positive value means that the face would shrink, and each is the mean of the slab's two sides.

At point 1, one step from the lowest, the slab's stress was:

```
  Direction    XX          YY          ZZ          XY          YZ          ZX
  in kB      -4.73979    -5.56253    -4.37084    -0.55204    -0.27800    -0.36642
```

That step changes a principal value by at most 0.05 N/m.

The error bar of this face's principal stresses, in N/m, is 0.048 for the last step and 0.005 for the mesh, as tested on (001), which combine as √(0.048² + 0.005²) = 0.048. It leaves out the thickness and the held atoms.

By Tersoff and Hamann's rule, an STM's current follows the density of the states between the Fermi level and the bias, at the tip. The tip is set to follow the density that those states have on average 2.5 Å above the outermost atom, or 8 times their largest near 5 Å if that is more. From VASP's partial densities the program returned:

| States | Window on the slab's zero (eV) | Levels in it | Density followed (e/Å³) | Lowest and highest tip (Å) | Corrugation (Å) |
| --- | --- | --- | --- | --- | --- |
| filled | −2.98 to −2.47 | 47 | 4.40e−05 | −0.44 and 2.59 | at least 3.03 |
| empty | −0.93 to −0.42 | 3 | 1.97e−06 | 1.65 and 3.01 | 1.36 |

The tip is kept between −2.0 and 5 Å. An image that rests on few levels depends on the k-mesh. A crystal with a gap would have to be doped, or be a thin film on a conductor, to be imaged.

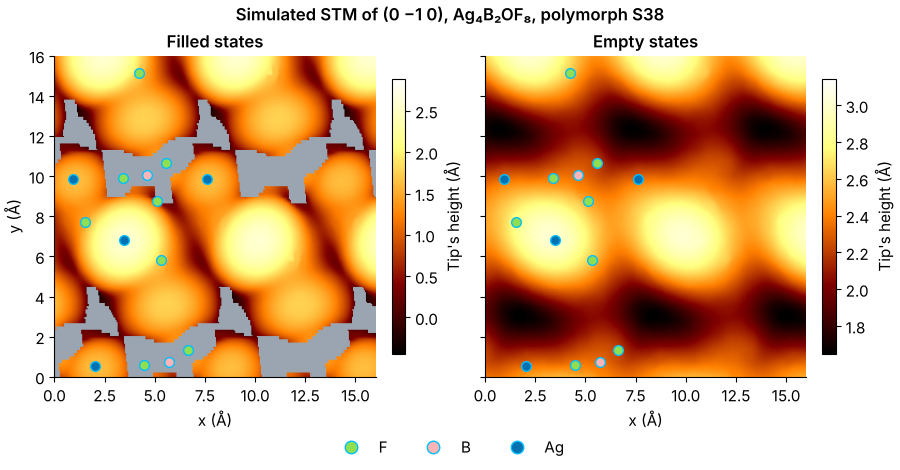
The (010) slab's upper side, which is (0 −1 0), in a simulated constant-current STM, from its filled and empty states within 0.5 eV of the gap. Heights are from the outermost atom, and the atoms within 1.2 Å of that are marked in the left half. In the grey areas the tip came within 1.5 Å of an atom, or within 0.15 Å of its lowest allowed height, before it reached that current, and gaps of under about 1 Å between such areas are grey too.

#### The (100) face

The slab has 60 atoms in 2 repeats of the crystal, and as cut is 12.1 Å thick between its outermost atoms, with 14.4 Å of vacuum. Its surface cell is 6.678 by 9.382 Å at 84.1°, with an area of 62.32 Å², and its k-mesh is 4×3×1. The cut breaks 13 Ag–F bonds in each surface cell. For speed the projectors are applied in real space, here and in the crystal's run. Its two sides differ, so a dipole correction is applied, and the energy is the mean of the two. The 20 atoms nearest the middle are held.

The crystal itself is calculated first, in a cell with the same surface vectors and a 4×3×4 mesh, so that errors of the mesh cancel. VASP printed:

```
  FREE ENERGIE OF THE ION-ELECTRON SYSTEM (eV)
  ---------------------------------------------------
  free  energy   TOTEN  =      -296.93601517 eV

  energy  without entropy=     -296.93601517  energy(sigma->0) =     -296.93601517

 POSITION                                       TOTAL-FORCE (eV/Angst)
 -----------------------------------------------------------------------------------
      2.66844      4.27839      1.19210         0.017258      0.020005     -0.006284
      2.25611      7.91683      5.22378        -0.010282      0.005103      0.002137
      3.95900      4.81828      3.25295        -0.007998      0.013675      0.003607
      6.47871      7.37355      1.39359         0.017058     -0.003163      0.017319
      3.31121      5.20155      2.04651         0.002938     -0.004966      0.000989
      5.83766      6.45016      0.53757         0.009857      0.020330     -0.006646
      0.66566      6.70261      2.28744        -0.016906      0.001082     -0.003403
      4.91577      5.78836      3.61361         0.003717     -0.007610      0.000091
      1.29901      6.94654      4.86277         0.001909      0.014433      0.000519
      1.80677      4.95071      0.29656         0.000086     -0.002658     -0.005871
      0.59263      2.54064      4.48536        -0.007678      0.003405      0.003061
      2.03487      0.34694      1.76528        -0.005186     -0.001282      0.004073
      1.56006      9.16272      5.36427         0.008137     -0.014018     -0.004862
      1.88256      3.32598      1.90801        -0.013278     -0.012856      0.008190
      0.58283      8.33087      0.67875         0.000458     -0.006813     -0.003522
      4.65417      3.57235      3.11323        -0.005018     -0.001810     -0.002997
      3.58448      3.52483      0.40500         0.003088     -0.013378     -0.003569
      3.17260      8.08733      4.15672        -0.020014     -0.005377      0.017504
      3.04225      4.64871      4.31912         0.007710      0.003072     -0.003826
      5.56046      8.12326      2.18242         0.005096     -0.001404     -0.006300
      6.15091      1.97432      0.80712        -0.006451      0.000195      0.003448
      4.65792      0.85668      3.98029         0.008252     -0.003026     -0.003231
     -1.48007      2.58612      5.59590        -0.000751      0.005000     -0.008646
      0.04251      0.81408      2.86316        -0.004424     -0.009185      0.009200
      2.62386      1.70048      4.20598         0.003729     -0.006596      0.004570
      4.09327      1.14411      1.26039         0.011673      0.008577     -0.001709
      6.06840      4.23269      0.93332        -0.004528      0.000960      0.009853
     -0.98153      8.02706      4.77878        -0.004787      0.004967      0.002281
      0.51744      4.71018      3.70559        -0.001192     -0.003122     -0.013090
      3.07630      7.41969      1.65360         0.007526     -0.003539     -0.012884
 -----------------------------------------------------------------------------------
    total drift:                                0.016117      0.037746      0.025224
```

Its 30 atoms have −296.9360 eV, or −9.89787 eV each, and its largest force is 0.027 eV/Å. Those leftover forces are taken off the slab's, and the work that they do is added back to its energy, so that only the face moves the atoms.

The slab's point 1:

```
       N       E                     dE             d eps       ncg     rms          rms(c)
DAV:   1    -0.591254078690E+03   -0.59125E+03   -0.12526E+01  7232   0.237E+01    0.858E+00
DAV:   2    -0.589930168456E+03    0.13239E+01   -0.27641E+00  7808   0.194E+01    0.415E+00
DAV:   3    -0.589831602248E+03    0.98566E-01   -0.67860E-01  7568   0.534E+00    0.345E+00
DAV:   4    -0.589585836840E+03    0.24577E+00   -0.32224E-01  7824   0.521E+00    0.184E+00
DAV:   5    -0.589588716875E+03   -0.28800E-02   -0.29188E-01  8096   0.323E+00    0.202E+00
DAV:   6    -0.589565120238E+03    0.23597E-01   -0.60982E-02  7592   0.275E+00    0.100E+00
DAV:   7    -0.589578055517E+03   -0.12935E-01   -0.48775E-02  7992   0.140E+00    0.899E-01
DAV:   8    -0.589558041253E+03    0.20014E-01   -0.12639E-02  7600   0.111E+00    0.541E-01
DAV:   9    -0.589553153712E+03    0.48875E-02   -0.64630E-03  8072   0.569E-01    0.200E-01
DAV:  10    -0.589553227476E+03   -0.73764E-04   -0.21850E-03  7280   0.238E-01    0.901E-02
DAV:  11    -0.589553527114E+03   -0.29964E-03   -0.69354E-04  6480   0.203E-01    0.674E-02
DAV:  12    -0.589554243818E+03   -0.71670E-03   -0.35611E-04  6120   0.154E-01    0.430E-02
DAV:  13    -0.589554848295E+03   -0.60448E-03   -0.45646E-04  6696   0.104E-01    0.544E-02
DAV:  14    -0.589555253974E+03   -0.40568E-03   -0.20659E-04  6272   0.672E-02    0.567E-02
DAV:  15    -0.589555614939E+03   -0.36097E-03   -0.39034E-05  3920   0.536E-02    0.378E-02
DAV:  16    -0.589556031798E+03   -0.41686E-03   -0.11031E-04  5088   0.878E-02    0.270E-02
DAV:  17    -0.589556328029E+03   -0.29623E-03   -0.15814E-04  5776   0.448E-02    0.300E-02
DAV:  18    -0.589556445606E+03   -0.11758E-03   -0.13750E-05  3584   0.307E-02    0.135E-02
DAV:  19    -0.589556555174E+03   -0.10957E-03   -0.46349E-05  4376   0.264E-02    0.784E-03
DAV:  20    -0.589556622363E+03   -0.67189E-04   -0.16147E-05  3680   0.247E-02    0.522E-03
DAV:  21    -0.589556669078E+03   -0.46715E-04   -0.11483E-05  3456   0.164E-02    0.489E-03
DAV:  22    -0.589556674391E+03   -0.53135E-05   -0.98244E-06  3488   0.287E-02
   1 F= -.58955667E+03 E0= -.58955418E+03  d E =-.499831E-02

  FREE ENERGIE OF THE ION-ELECTRON SYSTEM (eV)
  ---------------------------------------------------
  free  energy   TOTEN  =      -589.55667439 eV

  energy  without entropy=     -589.55167608  energy(sigma->0) =     -589.55417524

 dipolmoment           0.000000      0.000000      0.748190 electrons x Angstroem

 POSITION                                       TOTAL-FORCE (eV/Angst)
 -----------------------------------------------------------------------------------
      5.44211      7.28527      8.12408        -0.059383     -0.068853     -0.121341
      2.64408      4.26034     10.08394        -0.016698     -0.033670      0.003215
      6.52488      7.44081     10.34109         0.040414      0.112734      0.090748
      3.95900      4.81828     12.18868        -0.091543     -0.443044      0.442424
      2.25611      7.91683     14.15951        -0.038241     -0.036111      1.039899
      6.42165      5.38932     16.02661         0.003365      0.006726      0.207907
      3.55245      8.46768     16.22309         0.010070     -0.010600      0.205523
      0.99089      5.97403     18.12320        -0.012653     -0.015112      0.188421
      5.92268      6.64986      9.33832        -0.002384      0.018184     -0.027436
      3.33055      5.16688     10.94011        -0.006150     -0.008601     -0.105342
      2.90374      7.53228     15.36576        -0.064976     -0.053373     -0.338290
      7.07486      6.32745     16.85270        -0.029359     -0.002264     -0.102918
      6.51803      7.37789      7.19843        -0.122297      0.044340      0.124194
      4.39066      6.51027      7.55140         0.123678     -0.030878      0.098804
      4.89777      8.56199      8.37972         0.073083     -0.024858     -0.011830
      1.82968      4.96850      9.15425         0.020660     -0.071054      0.058470
      3.50202      3.43487      9.31094        -0.033997      0.049634      0.023288
      7.38500      8.45797      9.76039        -0.048140     -0.053261      0.031621
      6.06817      2.26679      9.49808        -0.082115      0.047688      0.005856
      2.16664      0.26632     10.76034         0.028633     -0.081436      0.033585
      1.79318      3.37488     10.81086         0.016574      0.054891     -0.046388
      5.56046      8.12326     11.11816         0.168162      0.137848      0.023816
      7.34359      6.70261     11.22318        -0.205666     -0.027132     -0.325864
      4.65417      3.57235     12.04896         0.064073      0.028533     -0.171029
      4.91578      5.78836     12.54934        -0.210657     -0.040799     -0.330250
      4.65792      0.85668     12.91602         0.101529     -0.008104     -0.341089
      3.17260      8.08733     13.09245         0.105714      0.027486     -0.326948
      3.04225      4.64871     13.25485         0.133848      0.191968     -0.652203
      0.59263      2.54064     13.42110        -0.064698     -0.127146     -0.324937
      1.29901      6.94654     13.79850        -0.037914     -0.042486     -0.235225
      1.56006      9.16272     14.30000         0.006110     -0.010033     -0.315360
      5.55077      6.03282     15.12474        -0.100487      0.210868     -0.326955
      0.65055      4.60694     15.23319         0.048872      0.051913     -0.118021
      3.43659      0.01526     15.46810         0.005941     -0.003859     -0.093793
      3.17352      3.02437     15.49066        -0.036301     -0.038869     -0.096226
      5.61098      1.39026     16.63997         0.062838      0.011574     -0.038231
      5.63441      4.43774     16.73077         0.024268      0.007494     -0.043158
      2.65328      9.27047     16.93695         0.027038     -0.009561     -0.083698
      4.38088      7.78378     17.15670        -0.058252      0.065765     -0.087062
      1.70486      4.74036     17.98736        -0.024549      0.008565     -0.047515
      1.92875      6.94917     18.49953        -0.049154     -0.015914     -0.041016
      1.68789      2.08708     18.64199         0.165919     -0.125357     -0.079069
      6.69301      5.82886     19.12073         0.101568      0.001781     -0.118881
      4.61090      3.74934     19.28851        -0.166450      0.029935      0.014573
      2.12849      7.10453      8.13201        -0.026883      0.135698     -0.017792
      1.38910      1.44409      9.03787         0.051942      0.030038     -0.037616
      5.91824      4.46616      9.71984        -0.015706     -0.091638      0.025040
      4.24776      1.24868     10.41608        -0.002090      0.000061      0.075601
      3.16688      7.36090     10.73075         0.063928      0.151543      0.037694
      6.72044      0.81408     11.79889         0.148792      0.125125      0.356880
      0.51744      4.71018     12.64132        -0.021703     -0.024420      0.327924
      2.62386      1.70048     13.14171        -0.081770      0.080436      0.412970
      5.69640      8.02706     13.71451         0.049835     -0.092320      0.423367
      5.19786      2.58612     14.53163         0.102718      0.018344      0.449796
      3.10262      5.29202     15.78538         0.000247      0.027451      0.125017
      1.07795      2.28444     16.25353        -0.005711     -0.013429      0.110178
      6.85604      8.52936     16.61613         0.005334     -0.016419     -0.001182
      3.73716      2.13537     17.77508        -0.011673      0.004649      0.063387
      4.13998      5.77274     18.49213        -0.000720     -0.074582      0.032365
      6.52583      2.96159     18.99687        -0.026830      0.013914     -0.025902
 -----------------------------------------------------------------------------------
    total drift:                               -0.032832      0.031271      0.050788
```

The slab's point 2, which is its lowest:

```
       N       E                     dE             d eps       ncg     rms          rms(c)
DAV:   1    -0.566058471254E+03   -0.56606E+03   -0.16697E+03  7032   0.201E+02    0.119E+01
DAV:   2    -0.587833685281E+03   -0.21775E+02   -0.21952E+02  6132   0.611E+01    0.233E+00
DAV:   3    -0.589678389259E+03   -0.18447E+01   -0.17357E+01  8768   0.132E+01    0.333E+00
DAV:   4    -0.589672543041E+03    0.58462E-02   -0.48435E-01  7544   0.282E+00    0.274E+00
DAV:   5    -0.589625687801E+03    0.46855E-01   -0.71819E-02  8512   0.155E+00    0.204E+00
DAV:   6    -0.589598808447E+03    0.26879E-01   -0.17042E-01  8016   0.256E+00    0.863E-01
DAV:   7    -0.589610241192E+03   -0.11433E-01   -0.56584E-02  8488   0.908E-01    0.682E-01
DAV:   8    -0.589603773696E+03    0.64675E-02   -0.29275E-02  7888   0.116E+00    0.215E-01
DAV:   9    -0.589604458850E+03   -0.68515E-03   -0.44045E-03  7064   0.256E-01    0.205E-01
DAV:  10    -0.589604319708E+03    0.13914E-03   -0.44683E-04  7560   0.126E-01    0.179E-01
DAV:  11    -0.589603903488E+03    0.41622E-03   -0.17043E-03  7760   0.236E-01    0.688E-02
DAV:  12    -0.589603987057E+03   -0.83570E-04   -0.43076E-04  7400   0.964E-02    0.341E-02
DAV:  13    -0.589604013009E+03   -0.25951E-04   -0.89944E-05  5528   0.677E-02    0.162E-02
DAV:  14    -0.589604077791E+03   -0.64783E-04   -0.30345E-05  3824   0.283E-02    0.114E-02
DAV:  15    -0.589604094520E+03   -0.16729E-04   -0.15581E-05  3472   0.279E-02
   1 F= -.58960409E+03 E0= -.58960197E+03  d E =-.424473E-02

  FREE ENERGIE OF THE ION-ELECTRON SYSTEM (eV)
  ---------------------------------------------------
  free  energy   TOTEN  =      -589.60409452 eV

  energy  without entropy=     -589.59984979  energy(sigma->0) =     -589.60197216

 dipolmoment           0.000000      0.000000      0.736611 electrons x Angstroem

 POSITION                                       TOTAL-FORCE (eV/Angst)
 -----------------------------------------------------------------------------------
      5.39867      7.22480      8.14244        -0.011745      0.009105      0.029288
      2.63316      4.29508     10.07622         0.019271      0.023023     -0.004373
      6.52036      7.43444     10.34248         0.014727     -0.019793      0.035244
      3.95900      4.81828     12.18868        -0.129256     -0.345634      0.415743
      2.25611      7.91683     14.15951        -0.064246     -0.052700      1.073027
      6.41715      5.38389     16.03062         0.013132      0.009131      0.015804
      3.55365      8.46832     16.22068         0.018388      0.010960      0.030303
      0.98951      5.94479     18.12483        -0.008619     -0.018360      0.007190
      5.91323      6.62276      9.35866         0.006884      0.010649     -0.006309
      3.34016      5.17663     10.93553         0.005022      0.007061     -0.003646
      2.90374      7.53228     15.36576        -0.085425     -0.135295     -0.350687
      7.06584      6.31722     16.86070         0.005002     -0.002026     -0.004025
      6.46112      7.39676      7.22503        -0.003656     -0.004029     -0.003425
      4.39624      6.39049      7.58787        -0.014370     -0.016623      0.019086
      4.77818      8.47500      8.39989         0.014892     -0.021183     -0.004707
      1.83340      5.01770      9.15393         0.002215     -0.000119     -0.015622
      3.47112      3.44816      9.30108        -0.000119     -0.009559     -0.012032
      7.36431      8.45049      9.74845        -0.012441     -0.007586     -0.007994
      6.03872      2.23138      9.55282        -0.005469      0.008810     -0.005139
      2.12103      0.26566     10.72528        -0.008487      0.000170      0.014025
      1.76713      3.41999     10.80042        -0.018918     -0.019632      0.003387
      5.56046      8.12326     11.11816         0.124965      0.196915      0.087577
      7.34359      6.70261     11.22318        -0.143541      0.004456     -0.264871
      4.65417      3.57235     12.04896         0.053127      0.011416     -0.176832
      4.91578      5.78836     12.54934        -0.190106     -0.050373     -0.300861
      4.65792      0.85668     12.91602         0.094768     -0.025404     -0.294405
      3.17260      8.08733     13.09245         0.124606      0.058505     -0.323666
      3.04225      4.64871     13.25485         0.153221      0.217768     -0.704361
      0.59263      2.54064     13.42110        -0.073440     -0.137779     -0.333418
      1.29901      6.94654     13.79850        -0.035597     -0.036777     -0.234997
      1.56006      9.16272     14.30000         0.006946     -0.015458     -0.327056
      5.55077      6.03282     15.12474        -0.108988      0.174412     -0.266905
      0.65055      4.60694     15.23319         0.029570      0.066378     -0.078975
      3.44156      0.00756     15.45122         0.001953     -0.002364     -0.018365
      3.14823      3.00286     15.43365        -0.009171     -0.006510     -0.020827
      5.62499      1.38160     16.62601         0.000367     -0.007229     -0.024953
      5.62821      4.42721     16.72310        -0.016366     -0.007940     -0.004142
      2.65313      9.27917     16.91790         0.010278     -0.004989     -0.013053
      4.37586      7.79149     17.15708        -0.016764      0.002739     -0.005776
      1.70141      4.71087     17.96143         0.003637      0.002871     -0.019361
      1.92757      6.91571     18.50424         0.000607     -0.003241     -0.002550
      1.70115      2.03038     18.65034         0.005732     -0.004971     -0.007778
      6.70119      5.77854     19.12040         0.013567      0.009572     -0.005626
      4.57309      3.71321     19.27419         0.004232     -0.006329     -0.009180
      2.13967      7.20489      8.15283         0.000672     -0.002053     -0.011516
      1.42074      1.55233      9.02236         0.004428      0.013072      0.008124
      5.91591      4.43336      9.72707        -0.016733      0.007546      0.027514
      4.18950      1.28395     10.50752         0.037599      0.008280      0.003709
      3.18857      7.38024     10.74715         0.004534     -0.014624      0.004587
      6.72044      0.81408     11.79889         0.155575      0.116624      0.339580
      0.51744      4.71018     12.64132        -0.033870      0.000401      0.354048
      2.62386      1.70048     13.14171        -0.135569      0.113324      0.455386
      5.69640      8.02706     13.71451         0.066216     -0.121930      0.414517
      5.19786      2.58612     14.53163         0.145994      0.033420      0.444415
      3.10432      5.28455     15.81786        -0.005872     -0.009042      0.016961
      1.08054      2.30358     16.29992         0.008094      0.014153      0.028435
      6.86134      8.51733     16.61000         0.002124      0.003576      0.000716
      3.73487      2.09813     17.75700        -0.001648     -0.000745      0.024758
      4.13785      5.74641     18.51057         0.003702     -0.013173     -0.002045
      6.51669      2.93059     18.97541        -0.005631     -0.010865      0.016052
 -----------------------------------------------------------------------------------
    total drift:                               -0.003918     -0.001325      0.034841
```

For each point the relaxation's driver returned the following. Its force is the largest on a free atom, after the crystal's are taken off.

| Point | Energy (eV) | Work added back (eV) | Largest force (eV/Å) | Surface energy (J/m²) | Expected further fall (J/m²) | Electronic cycles |
| --- | --- | --- | --- | --- | --- | --- |
| 1 | −589.5542 | −0.0023 | 0.215 | 0.5547 | 0.0055 | 22 |
| 2 | −589.6020 | −0.0012 | 0.032 | 0.5487 | 0.0004 | 15 |

At the lowest point, γ = (E_slab + W − N e_crystal)/2A = (−589.6020 + (−0.0012) − 60 × (−9.89787))/(2 × 62.32) = 0.03425 eV/Å², or 0.549 J/m². PET-MAD gave 0.508. The largest force on a held atom is 1.08 eV/Å. The relaxation ends here, since the forces on free atoms are under 0.04 eV/Å.

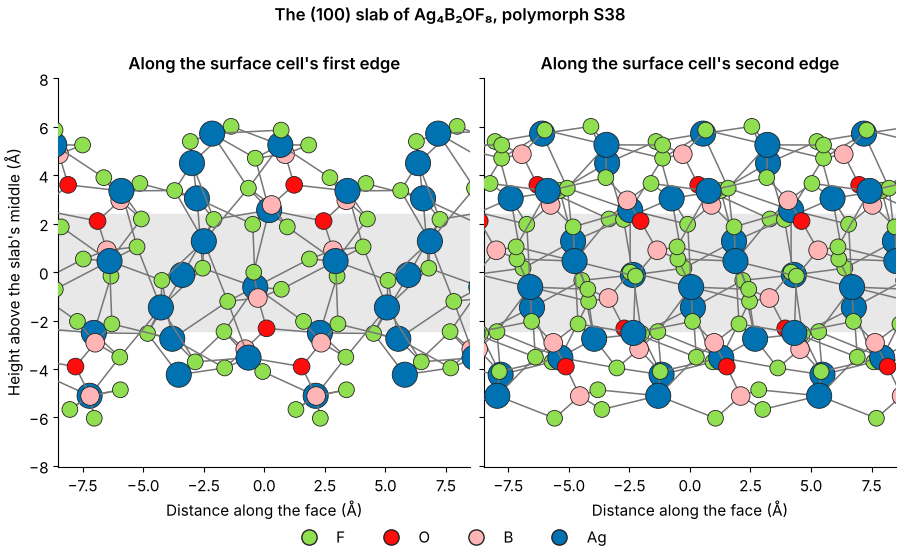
The (100) slab at its lowest point in DFT, seen edge on from two directions, with vacuum above and below. The grey band spans the atoms that were held where the crystal has them.

The crystal has a gap of 1.38 eV, but this slab has only 0.02 eV, from −1.605 to −1.582 eV. The vacuum levels of its two sides differ by 2.14 eV, so it is polar, and charge can cross it by an amount that depends on the thickness. PET-MAD has no long-range field and can't test that, so this γ is rough and has no error bar.

Once relaxed it has F and Ag outermost on top and F below. The atom that moved most is F 14, by 0.64 Å. The atoms are numbered in the order of VASP's output. In the table x and y lie in the face and z is the height above the slab's middle, all in Å. The move is from the atom's place in the crystal, and a positive outward move is away from the middle. Neighbours are counted out to the bonds' cutoffs.

| Atom | x | y | z | Move | Outward | Neighbours in the crystal, as cut and relaxed |
| --- | --- | --- | --- | --- | --- | --- |
| B 1 | 5.399 | 7.225 | −5.114 | 0.460 | +0.125 | 4, 4, 4 |
| B 2 | 2.633 | 4.295 | −3.181 | 0.065 | +0.052 | 4, 4, 4 |
| B 3 | 6.520 | 7.434 | −2.914 | 0.075 | −0.013 | 4, 4, 4 |
| B 4 | 3.959 | 4.818 | −1.068 | held |  | 4, 4, 4 |
| B 5 | 2.256 | 7.917 | 0.903 | held |  | 4, 4, 4 |
| B 6 | 6.417 | 5.384 | 2.774 | 0.026 | +0.010 | 4, 4, 4 |
| B 7 | 3.554 | 8.468 | 2.964 | 0.015 | −0.001 | 4, 4, 4 |
| B 8 | 0.990 | 5.945 | 4.868 | 0.072 | +0.044 | 4, 4, 4 |
| O 9 | 5.913 | 6.623 | −3.898 | 0.221 | +0.115 | 3, 3, 3 |
| O 10 | 3.340 | 5.177 | −2.321 | 0.060 | +0.047 | 3, 3, 3 |
| O 11 | 2.904 | 7.532 | 2.109 | held |  | 3, 3, 3 |
| O 12 | 7.066 | 6.317 | 3.604 | 0.038 | −0.014 | 3, 3, 3 |
| F 13 | 6.461 | 7.397 | −6.032 | 0.529 | −0.025 | 3, 2, 2 |
| F 14 | 4.396 | 6.390 | −5.669 | 0.636 | +0.318 | 3, 2, 2 |
| F 15 | 4.778 | 8.475 | −4.857 | 0.486 | +0.008 | 4, 3, 2 |
| F 16 | 1.833 | 5.018 | −4.103 | 0.106 | +0.078 | 3, 3, 3 |
| F 17 | 3.471 | 3.448 | −3.956 | 0.142 | +0.040 | 4, 3, 4 |
| F 18 | 7.364 | 8.450 | −3.508 | 0.207 | −0.134 | 4, 4, 4 |
| F 19 | 6.039 | 2.231 | −3.704 | 0.339 | +0.190 | 5, 4, 4 |
| F 20 | 2.121 | 0.266 | −2.531 | 0.121 | −0.024 | 5, 5, 5 |
| F 21 | 1.767 | 3.420 | −2.456 | 0.155 | +0.043 | 5, 5, 4 |
| F 22 | 5.560 | 8.123 | −2.139 | held |  | 4, 4, 4 |
| F 23 | 7.344 | 6.703 | −2.034 | held |  | 3, 3, 3 |
| F 24 | 4.654 | 3.572 | −1.208 | held |  | 4, 4, 5 |
| F 25 | 4.916 | 5.788 | −0.707 | held |  | 3, 3, 3 |
| F 26 | 4.658 | 0.857 | −0.341 | held |  | 5, 5, 5 |
| F 27 | 3.173 | 8.087 | −0.164 | held |  | 3, 3, 3 |
| F 28 | 3.042 | 4.649 | −0.002 | held |  | 3, 3, 3 |
| F 29 | 0.593 | 2.541 | 0.164 | held |  | 5, 5, 5 |
| F 30 | 1.299 | 6.947 | 0.542 | held |  | 3, 3, 3 |
| F 31 | 1.560 | 9.163 | 1.043 | held |  | 4, 4, 4 |
| F 32 | 5.551 | 6.033 | 1.868 | held |  | 3, 3, 3 |
| F 33 | 0.651 | 4.607 | 1.976 | held |  | 4, 4, 4 |
| F 34 | 3.442 | 0.008 | 2.194 | 0.118 | −0.056 | 4, 4, 3 |
| F 35 | 3.148 | 3.003 | 2.177 | 0.220 | −0.202 | 5, 5, 5 |
| F 36 | 5.625 | 1.382 | 3.369 | 0.164 | +0.033 | 5, 5, 4 |
| F 37 | 5.628 | 4.427 | 3.466 | 0.023 | −0.013 | 5, 5, 5 |
| F 38 | 2.653 | 9.279 | 3.661 | 0.121 | −0.093 | 4, 3, 3 |
| F 39 | 4.376 | 7.791 | 3.900 | 0.054 | +0.041 | 3, 3, 3 |
| F 40 | 1.701 | 4.711 | 4.705 | 0.063 | +0.020 | 4, 3, 4 |
| F 41 | 1.928 | 6.916 | 5.247 | 0.094 | +0.062 | 3, 2, 2 |
| F 42 | 1.701 | 2.030 | 5.394 | 0.184 | −0.158 | 5, 3, 3 |
| F 43 | 6.701 | 5.779 | 5.864 | 0.101 | −0.027 | 3, 2, 3 |
| F 44 | 4.573 | 3.713 | 6.017 | 0.256 | −0.039 | 5, 3, 3 |
| Ag 45 | 2.140 | 7.205 | −5.104 | 0.460 | −0.331 | 8, 5, 5 |
| Ag 46 | 1.421 | 1.552 | −4.234 | 0.388 | −0.383 | 6, 3, 4 |
| Ag 47 | 5.916 | 4.433 | −3.530 | 0.289 | +0.142 | 7, 6, 6 |
| Ag 48 | 4.189 | 1.284 | −2.749 | 0.355 | −0.311 | 6, 5, 6 |
| Ag 49 | 3.189 | 7.380 | −2.510 | 0.198 | −0.158 | 7, 7, 6 |
| Ag 50 | 6.720 | 0.814 | −1.458 | held |  | 6, 6, 6 |
| Ag 51 | 0.517 | 4.710 | −0.615 | held |  | 8, 8, 8 |
| Ag 52 | 2.624 | 1.700 | −0.115 | held |  | 5, 5, 4 |
| Ag 53 | 5.696 | 8.027 | 0.458 | held |  | 8, 8, 8 |
| Ag 54 | 5.198 | 2.586 | 1.275 | held |  | 6, 6, 6 |
| Ag 55 | 3.104 | 5.285 | 2.561 | 0.071 | +0.056 | 7, 7, 7 |
| Ag 56 | 1.081 | 2.304 | 3.043 | 0.238 | +0.211 | 6, 6, 6 |
| Ag 57 | 6.861 | 8.517 | 3.353 | 0.136 | +0.128 | 7, 6, 6 |
| Ag 58 | 3.735 | 2.098 | 4.500 | 0.219 | +0.066 | 6, 5, 4 |
| Ag 59 | 4.138 | 5.746 | 5.254 | 0.134 | −0.023 | 8, 6, 6 |
| Ag 60 | 6.517 | 2.931 | 5.719 | 0.218 | −0.059 | 5, 4, 5 |

These are the cut slab's bonds that have an atom within 2 Å of the outermost ones, with the same pairs of atoms after relaxing.

| Bond | Count | Mean and range as cut (Å) | Relaxed (Å) |
| --- | --- | --- | --- |
| Ag–F | 27 | 2.572 (2.21 to 2.91) | 2.540 (2.09 to 3.13) |
| B–F | 7 | 1.419 (1.41 to 1.43) | 1.415 (1.40 to 1.43) |
| B–O | 2 | 1.422 (1.42) | 1.450 (1.45) |

No surface stress is taken from this slab, since a held atom is under more than 0.5 eV/Å or has lost a neighbour.

### What the slabs give

| Face | DFT (J/m²) | PET-MAD (J/m²) | Ratio | 2γ in DFT (meV/Å²) |
| --- | --- | --- | --- | --- |
| (001) | 0.355 | 0.308 | 1.15 | 44.3 |
| (010) | 0.438 | 0.401 | 1.09 | 54.6 |
| (100) | 0.549 | 0.508 | 1.08 | 68.5 |

The errors of (001) in J/m² are 0.001 for further relaxation, 0.004 for the thickness and 0.000 for the mesh, which combine as √(0.001² + 0.004² + 0.000²) = 0.004 (rounded up to 0.01). The errors of (010) in J/m² are 0.000 for further relaxation, 0.032 for the thickness and 0.000 for the mesh, which combine as √(0.000² + 0.032² + 0.000²) = 0.032. The mesh's was found on (001), and is taken for every face. The error bars cover further relaxation, the thickness and the mesh. They don't cover the functional's own error.

The least work that parts the crystal along (001) is that of making two faces, 2γ = 0.710 J/m². A real crack takes more.

### Result

Of the 3 faces calculated in r²SCAN+rVV10, the lowest is (001) at 0.36 ± 0.01 J/m², with F outermost. Its cut breaks 4 Ag–F bonds and 2 Ag–O bonds in each surface cell. Making two such faces takes 2γ = 0.71 J/m², or 44 meV/Å². Next come (010) at 0.44 ± 0.03 and (100) at roughly 0.55 J/m². PET-MAD gives 0.31, 0.40 and 0.51 for these. The error bars cover further relaxation, the thickness and the mesh. They don't cover the functional's own error. In PET-MAD the 12 faces run from 0.31 to 0.61 J/m².

By PET-MAD's energies the equilibrium crystal has the most area on (001) (37% of its area), (010) (22%) and (1 −1 0) (20%), with a mean of 0.38 J/m².

### Limits

The faces are clean, in vacuum and at 0 K, and have the crystal's own composition. A rearrangement that one shake missed, a reconstruction in a larger cell, another termination or adsorbed molecules could lower them. The two sides of (001) differ, so its energy is their mean. The two sides of (010) differ, so its energy is their mean. The two sides of (100) differ, so its energy is their mean. The (100) slab is polar and has lost the crystal's gap, so its γ may change with the thickness, and a real face would probably reconstruct or take up ions.

## Band edges against the vacuum of Ag₄B₂OF₈, polymorph S38

### Set-up

The slabs are cut from polymorph S38, as DFT relaxed it. The slabs are those of the surface energies, with the same indices.

A crystal's levels have no zero of their own, so a slab ties them to the vacuum. A thin slab's own levels are moved by its faces and by confinement, so the crystal's edges are carried into it instead, by the potential at the cores of the atoms in its middle. The ionisation energy runs from the valence top to the vacuum, and the electron affinity from the conduction bottom. Both depend on the face, through its dipole.

### The crystal

In r²SCAN+rVV10 on a 4×4×3 mesh, VASP printed the potential at each atom's core, and the levels at the k-points of the two edges:

```
 average (electrostatic) potential at core
       1 -32.0288       2 -31.9750       3 -31.9694       4 -32.0325       5-121.5263
       6-121.5297       7-120.3386       8-120.1624       9-120.1638      10-120.3354
      11-118.8139      12-118.7726      13-120.2096      14-120.2369      15-120.2326
      16-120.2111      17-120.2731      18-120.1181      19-120.1149      20-120.2720
      21-118.7641      22-118.8037      23 -94.4501      24 -94.4532      25 -94.7779
      26 -94.5594      27 -94.5220      28 -94.5925      29 -94.5904      30 -94.5273

 k-point    11 :       0.0000    0.0000    0.3333
  band No.  band energies     occupation 
    142       1.9424      2.00000
    143       2.1076      2.00000
    144       2.3796      2.00000
    145       4.0285      0.00000
    146       5.4130      0.00000
    147       7.0151      0.00000

 k-point     1 :       0.0000    0.0000    0.0000
  band No.  band energies     occupation 
    142       2.0021      2.00000
    143       2.0722      2.00000
    144       2.3781      2.00000
    145       3.7601      0.00000
    146       6.1790      0.00000
    147       6.4533      0.00000
```

The highest filled level is 2.380 eV and the lowest empty one 3.760, on the crystal's own zero. The band structure of this state, which has more k-points and is given with its DFT results, found its top 0.001 eV above the mesh's, so at 2.381 eV, and a gap of 1.379.

### The (001) face

The slab has 60 atoms in 2 repeats of the crystal, and as cut is 17.4 Å thick. No thicker one was run in DFT.

This is VASP's electrostatic energy of an electron, averaged over planes, on the slab's own zero. Each pair is a height above the slab's middle in Å and the energy in eV.

```
−15.42 5.305; −14.92 5.304; −14.42 5.304; −13.92 5.304; −13.42 5.303; −12.92 5.303; −12.42 5.302; −11.92 5.301; −11.42 5.301; −10.92 5.299; −10.42 5.290; −9.92 5.234; −9.42 4.819; −8.92 1.587; −8.42 −3.368; −7.92 −9.163; −7.42 −8.562; −6.92 −2.442; −6.42 −1.119; −5.92 0.776; −5.42 −4.946; −4.92 −7.170; −4.42 −7.928; −3.92 −5.568; −3.42 0.057; −2.92 1.508; −2.42 −2.911; −1.92 −7.396; −1.42 −8.246; −0.92 −5.825; −0.42 −1.836; 0.08 1.971; 0.58 −3.711; 1.08 −6.314; 1.58 −8.999; 2.08 −5.441; 2.58 −1.805; 3.08 2.437; 3.58 −2.029; 4.08 −6.271; 4.58 −8.313; 5.08 −6.563; 5.58 −3.376; 6.08 0.734; 6.58 −1.659; 7.08 −4.236; 7.58 −9.299; 8.08 −7.463; 8.58 −1.699; 9.08 3.231; 9.58 5.110; 10.08 5.330; 10.58 5.361; 11.08 5.367; 11.58 5.370; 12.08 5.372; 12.58 5.373; 13.08 5.374; 13.58 5.375; 14.08 5.375; 14.58 5.376; 15.08 5.376; 15.58 5.376
```

The vacuum level, read 1.5 Å from the cell's edge, is 5.304 eV below the slab and 5.376 above it. It changes by 0.001 eV over the next 0.7 Å inward.

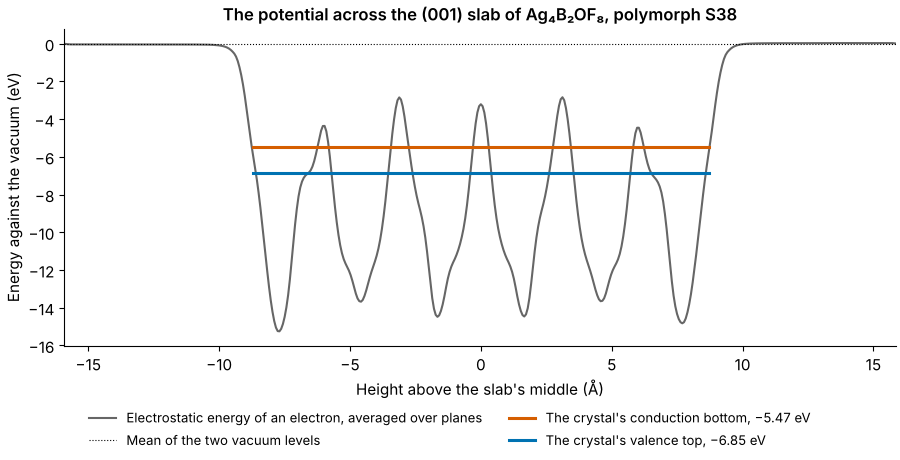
The potential across the (001) slab in r²SCAN+rVV10, with the crystal's band edges placed on it.

VASP printed the potential at each atom's core, and the levels at the k-points of the slab's highest filled one and its lowest empty one:

```
 average (electrostatic) potential at core
       1 -35.6477       2 -35.6702       3 -35.9000       4 -35.8801       5 -35.8824
       6 -35.8986       7 -35.6542       8 -35.6259       9-125.2472      10-125.4183
      11-125.4187      12-125.2044      13-123.6157      14-123.7208      15-123.9320
      16-124.0162      17-123.8851      18-123.8810      19-122.6981      20-122.8696
      21-122.9307      22-122.8217      23-124.1259      24-124.1450      25-124.0838
      26-124.0238      27-124.2003      28-124.0564      29-124.0580      30-124.1960
      31-124.0227      32-124.0758      33-124.1700      34-124.1397      35-122.7922
      36-122.9451      37-122.8527      38-122.6606      39-123.8854      40-123.8944
      41-123.9946      42-123.9126      43-123.7117      44-123.6004      45 -98.9592
      46 -98.5588      47 -98.2812      48 -98.6936      49 -98.6628      50 -98.5854
      51 -98.5082      52 -98.4213      53 -98.4132      54 -98.5057      55 -98.5883
      56 -98.7081      57 -98.6250      58 -98.2848      59 -98.5237      60 -98.8616

 k-point     1 :       0.0000    0.0000    0.0000
  band No.  band energies     occupation 
    286      -1.8603      2.00000
    287      -1.7137      2.00000
    288      -1.6976      2.00000
    289      -0.2402      0.00000
    290      -0.0849      0.00000
    291       1.3558      0.00000
```

The potential at each atom's core, in eV, is compared with that at the same site of the crystal. The atoms marked as inner give the shift between the two zeros, and the others show how far the face's influence reaches.

| Atom | Height (Å) | In the slab | In the crystal | Shift | Inner |
| --- | --- | --- | --- | --- | --- |
| F 13 | −8.77 | −123.616 | −120.162 | −3.453 |  |
| F 14 | −8.50 | −123.721 | −120.335 | −3.385 |  |
| O 9 | −8.06 | −125.247 | −121.526 | −3.721 |  |
| F 15 | −8.03 | −123.932 | −120.115 | −3.817 |  |
| B 1 | −7.89 | −35.648 | −31.969 | −3.678 |  |
| B 2 | −7.65 | −35.670 | −32.029 | −3.641 |  |
| F 16 | −7.57 | −124.016 | −120.273 | −3.743 |  |
| Ag 46 | −7.49 | −98.559 | −94.590 | −3.968 |  |
| Ag 45 | −7.41 | −98.959 | −94.522 | −4.437 |  |
| F 17 | −6.55 | −123.885 | −120.211 | −3.674 |  |
| F 18 | −6.34 | −123.881 | −120.237 | −3.644 |  |
| F 19 | −5.49 | −122.698 | −118.764 | −3.934 |  |
| F 20 | −5.42 | −122.870 | −118.814 | −4.056 |  |
| Ag 47 | −5.08 | −98.281 | −94.450 | −3.831 |  |
| Ag 49 | −4.67 | −98.663 | −94.559 | −4.103 |  |
| Ag 48 | −4.49 | −98.694 | −94.778 | −3.916 |  |
| Ag 50 | −4.24 | −98.585 | −94.453 | −4.132 |  |
| F 21 | −3.81 | −122.931 | −118.804 | −4.127 |  |
| F 22 | −3.65 | −122.822 | −118.773 | −4.049 |  |
| F 23 | −2.57 | −124.126 | −120.233 | −3.893 | yes |
| F 24 | −2.55 | −124.145 | −120.210 | −3.935 | yes |
| F 25 | −2.10 | −124.084 | −120.272 | −3.812 | yes |
| F 26 | −1.71 | −124.024 | −120.118 | −3.906 | yes |
| Ag 51 | −1.53 | −98.508 | −94.593 | −3.916 | yes |
| B 3 | −1.50 | −35.900 | −32.032 | −3.867 | yes |
| Ag 52 | −1.50 | −98.421 | −94.527 | −3.894 | yes |
| B 4 | −1.35 | −35.880 | −31.975 | −3.905 | yes |
| O 10 | −0.75 | −125.418 | −121.530 | −3.889 | yes |
| F 27 | −0.68 | −124.200 | −120.339 | −3.862 | yes |
| F 28 | −0.46 | −124.056 | −120.164 | −3.893 | yes |
| F 29 | 0.46 | −124.058 | −120.162 | −3.896 | yes |
| F 30 | 0.68 | −124.196 | −120.335 | −3.861 | yes |
| O 11 | 0.75 | −125.419 | −121.526 | −3.892 | yes |
| B 5 | 1.35 | −35.882 | −31.969 | −3.913 | yes |
| Ag 53 | 1.50 | −98.413 | −94.522 | −3.891 | yes |
| B 6 | 1.50 | −35.899 | −32.029 | −3.870 | yes |
| Ag 54 | 1.53 | −98.506 | −94.590 | −3.915 | yes |
| F 31 | 1.71 | −124.023 | −120.115 | −3.908 | yes |
| F 32 | 2.10 | −124.076 | −120.273 | −3.803 | yes |
| F 33 | 2.55 | −124.170 | −120.211 | −3.959 | yes |
| F 34 | 2.57 | −124.140 | −120.237 | −3.903 | yes |
| F 35 | 3.65 | −122.792 | −118.764 | −4.028 |  |
| F 36 | 3.81 | −122.945 | −118.814 | −4.131 |  |
| Ag 55 | 4.26 | −98.588 | −94.450 | −4.138 |  |
| Ag 56 | 4.48 | −98.708 | −94.778 | −3.930 |  |
| Ag 57 | 4.68 | −98.625 | −94.559 | −4.066 |  |
| Ag 58 | 5.09 | −98.285 | −94.453 | −3.832 |  |
| F 37 | 5.44 | −122.853 | −118.804 | −4.049 |  |
| F 38 | 5.49 | −122.661 | −118.773 | −3.888 |  |
| F 39 | 6.34 | −123.885 | −120.233 | −3.653 |  |
| F 40 | 6.55 | −123.894 | −120.210 | −3.685 |  |
| Ag 60 | 7.41 | −98.862 | −94.527 | −4.334 |  |
| Ag 59 | 7.42 | −98.524 | −94.593 | −3.931 |  |
| F 41 | 7.56 | −123.995 | −120.272 | −3.723 |  |
| B 7 | 7.66 | −35.654 | −32.032 | −3.622 |  |
| B 8 | 7.90 | −35.626 | −31.975 | −3.651 |  |
| F 42 | 8.05 | −123.913 | −120.118 | −3.794 |  |
| O 12 | 8.08 | −125.204 | −121.530 | −3.675 |  |
| F 43 | 8.48 | −123.712 | −120.339 | −3.373 |  |
| F 44 | 8.75 | −123.600 | −120.164 | −3.437 |  |

The 22 inner atoms' mean shift is −3.890 eV, with a scatter of 0.034 about a slope that, if it went on, would drop 0.01 eV from the middle to a side.

So the crystal's valence top lies at 2.381 + (−3.890) = −1.509 eV on the slab's zero. The ionisation energy is 5.340 − (−1.509) = 6.849 eV, as the mean of 6.81 below and 6.89 above. The electron affinity is that less the gap, 6.849 − 1.379 = 5.470 eV.

To test the mesh, the slab's starting geometry is run on 4×4×1 and on 5×5×1. The cores' potentials and the planar averages, on each in turn:

```
 average (electrostatic) potential at core
       1 -35.6027       2 -35.6833       3 -36.0141       4 -36.0203       5 -36.0214
       6 -36.0144       7 -35.6583       8 -35.5501       9-125.1444      10-125.5425
      11-125.5430      12-125.1010      13-123.5295      14-123.7739      15-123.8692
      16-124.0013      17-123.9678      18-124.0255      19-122.7854      20-122.9513
      21-123.0946      22-122.8627      23-124.2615      24-124.3268      25-124.1716
      26-124.1563      27-124.3064      28-124.1848      29-124.1897      30-124.3048
      31-124.1370      32-124.1664      33-124.3634      34-124.2790      35-122.8156
      36-123.0848      37-122.9378      38-122.7696      39-124.0135      40-123.9312
      41-123.9557      42-123.7876      43-123.7901      44-123.4846      45 -98.8492
      46 -98.6161      47 -98.4381      48 -98.9087      49 -98.7162      50 -98.7481
      51 -98.6371      52 -98.5194      53 -98.5123      54 -98.6419      55 -98.7719
      56 -98.8952      57 -98.6641      58 -98.4274      59 -98.6459      60 -98.8210

−14.42 5.435; −12.92 5.430; −11.42 5.425; −9.92 5.350; −8.42 −4.330; −6.92 −3.037; −5.42 −5.367; −3.92 −5.442; −2.42 −3.021; −0.92 −5.942; 0.58 −3.830; 2.08 −5.559; 3.58 −1.890; 5.08 −6.644; 6.58 −1.992; 8.08 −7.588; 9.58 5.175; 11.08 5.474; 12.58 5.479; 14.08 5.485

 average (electrostatic) potential at core
       1 -35.6033       2 -35.6839       3 -36.0145       4 -36.0208       5 -36.0218
       6 -36.0148       7 -35.6587       8 -35.5505       9-125.1447      10-125.5430
      11-125.5434      12-125.1012      13-123.5301      14-123.7745      15-123.8697
      16-124.0019      17-123.9683      18-124.0260      19-122.7857      20-122.9515
      21-123.0952      22-122.8633      23-124.2621      24-124.3274      25-124.1722
      26-124.1568      27-124.3069      28-124.1854      29-124.1903      30-124.3053
      31-124.1375      32-124.1668      33-124.3639      34-124.2795      35-122.8161
      36-123.0852      37-122.9378      38-122.7697      39-124.0138      40-123.9315
      41-123.9561      42-123.7879      43-123.7905      44-123.4850      45 -98.8498
      46 -98.6166      47 -98.4384      48 -98.9091      49 -98.7165      50 -98.7484
      51 -98.6373      52 -98.5198      53 -98.5126      54 -98.6421      55 -98.7721
      56 -98.8954      57 -98.6643      58 -98.4276      59 -98.6463      60 -98.8215

−14.42 5.437; −12.92 5.432; −11.42 5.425; −9.92 5.349; −8.42 −4.331; −6.92 −3.038; −5.42 −5.368; −3.92 −5.443; −2.42 −3.022; −0.92 −5.943; 0.58 −3.830; 2.08 −5.559; 3.58 −1.891; 5.08 −6.645; 6.58 −1.993; 8.08 −7.589; 9.58 5.174; 11.08 5.474; 12.58 5.481; 14.08 5.487
```

The vacuum level less the inner cores' mean is 5.460 − (−103.651) = 109.111 eV on the first, and 5.463 − (−103.651) = 109.114 on the second.

At each point of the relaxation the driver returned the mean vacuum level and the held cores' mean potential, in eV.

| Point | Vacuum | Cores | Difference |
| --- | --- | --- | --- |
| 1 | 5.461 | −103.651 | 109.112 |
| 2 | 5.355 | −103.536 | 108.891 |
| 3 | 5.340 | −103.525 | 108.865 |

For both energies the error in eV is 0.034 for the inner cores' scatter, 0.012 for the field inside, 0.026 for the last step of the relaxation and 0.003 for the mesh, which combine as √(0.034² + 0.012² + 0.026² + 0.003²) = 0.045. The slab's highest filled level lies 0.19 eV below the crystal's valence top. Within the atoms' spheres it is 73% Ag d and 26% F p, with 4% on the 37% of the atoms that lie within 2.5 Å of the outermost. The slab's lowest empty level lies 0.11 eV below the crystal's conduction bottom. Within the atoms' spheres it is 47% Ag s, 19% F s and 16% Ag d, with 26% on the 37% of the atoms that lie within 2.5 Å of the outermost.

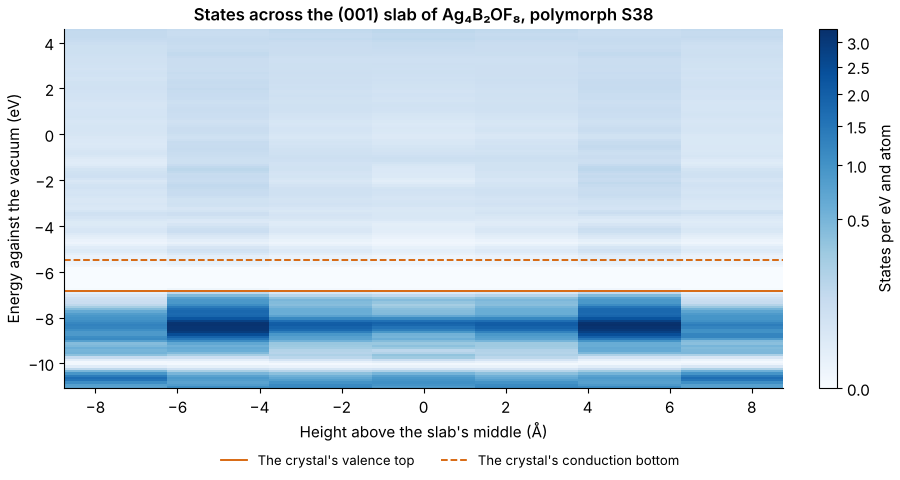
The density of states in slices across the (001) slab in r²SCAN+rVV10, counting only what lies within the atoms' spheres, with each atom shared between its two nearest slices. It comes from a 4×4×1 mesh with each level broadened by a Gaussian of 0.1 eV, so edges are blurred and a wide band can show false dips. The colour scale is stretched at its low end, so that faint states show.

These are the states per eV and atom near the edges, by slices of height in Å. Energies are in eV from the crystal's valence top.

| Energy | −8.8 to −6.3 | −6.3 to −3.8 | −3.8 to −1.3 | −1.3 to 1.3 | 1.3 to 3.8 | 3.8 to 6.3 | 6.3 to 8.8 |
| --- | --- | --- | --- | --- | --- | --- | --- |
| −2.39 | 0.465 | 0.560 | 0.285 | 0.368 | 0.284 | 0.601 | 0.499 |
| −2.19 | 0.788 | 1.116 | 0.534 | 0.424 | 0.498 | 0.977 | 0.441 |
| −1.99 | 1.083 | 1.885 | 0.776 | 0.507 | 0.808 | 1.945 | 1.227 |
| −1.79 | 0.893 | 2.904 | 1.338 | 0.914 | 1.273 | 2.785 | 1.014 |
| −1.59 | 1.227 | 3.138 | 1.913 | 1.561 | 1.902 | 3.178 | 1.247 |
| −1.39 | 1.191 | 3.151 | 2.031 | 1.899 | 2.046 | 3.237 | 1.232 |
| −1.19 | 0.997 | 2.234 | 1.160 | 1.134 | 1.182 | 2.265 | 0.966 |
| −0.99 | 0.837 | 1.755 | 0.593 | 0.442 | 0.597 | 1.749 | 0.873 |
| −0.79 | 0.422 | 1.686 | 0.588 | 0.390 | 0.592 | 1.759 | 0.515 |
| −0.59 | 0.133 | 1.081 | 0.401 | 0.244 | 0.396 | 1.115 | 0.165 |
| −0.39 | 0.074 | 0.906 | 0.477 | 0.413 | 0.474 | 0.916 | 0.081 |
| −0.19 | 0.032 | 0.439 | 0.150 | 0.119 | 0.161 | 0.428 | 0.032 |
| 0.01 | 0.001 | 0.019 | 0.004 | 0.002 | 0.004 | 0.015 | 0.001 |
| 0.21 | 0.000 | 0.000 | 0.000 | 0.000 | 0.000 | 0.000 | 0.000 |
| 0.41 | 0.000 | 0.000 | 0.000 | 0.000 | 0.000 | 0.000 | 0.000 |
| 0.61 | 0.000 | 0.000 | 0.000 | 0.000 | 0.000 | 0.000 | 0.000 |
| 0.81 | 0.000 | 0.000 | 0.000 | 0.000 | 0.000 | 0.000 | 0.000 |
| 1.01 | 0.000 | 0.000 | 0.000 | 0.000 | 0.000 | 0.000 | 0.000 |
| 1.21 | 0.002 | 0.006 | 0.002 | 0.001 | 0.002 | 0.006 | 0.002 |
| 1.41 | 0.004 | 0.009 | 0.004 | 0.002 | 0.004 | 0.009 | 0.004 |
| 1.61 | 0.010 | 0.027 | 0.011 | 0.005 | 0.011 | 0.025 | 0.009 |
| 1.81 | 0.022 | 0.059 | 0.023 | 0.010 | 0.023 | 0.060 | 0.021 |
| 2.01 | 0.006 | 0.015 | 0.006 | 0.002 | 0.006 | 0.016 | 0.006 |
| 2.21 | 0.004 | 0.011 | 0.004 | 0.002 | 0.004 | 0.010 | 0.003 |
| 2.41 | 0.012 | 0.031 | 0.012 | 0.005 | 0.013 | 0.031 | 0.011 |
| 2.61 | 0.036 | 0.079 | 0.030 | 0.013 | 0.031 | 0.077 | 0.030 |
| 2.81 | 0.027 | 0.057 | 0.025 | 0.012 | 0.025 | 0.060 | 0.026 |
| 3.01 | 0.021 | 0.023 | 0.018 | 0.015 | 0.016 | 0.023 | 0.016 |
| 3.21 | 0.044 | 0.047 | 0.038 | 0.033 | 0.031 | 0.033 | 0.027 |
| 3.41 | 0.062 | 0.073 | 0.039 | 0.033 | 0.048 | 0.084 | 0.066 |
| 3.61 | 0.027 | 0.039 | 0.035 | 0.031 | 0.037 | 0.045 | 0.031 |
| 3.81 | 0.034 | 0.063 | 0.053 | 0.047 | 0.053 | 0.057 | 0.031 |

### The (010) face

The slab has 60 atoms in 2 repeats of the crystal, and as cut is 11.6 Å thick. No thicker one was run in DFT.

This is VASP's electrostatic energy of an electron, averaged over planes, on the slab's own zero. Each pair is a height above the slab's middle in Å and the energy in eV.

```
−12.48 3.917; −11.98 3.917; −11.48 3.917; −10.98 3.916; −10.48 3.915; −9.98 3.914; −9.48 3.913; −8.98 3.912; −8.48 3.910; −7.98 3.908; −7.48 3.899; −6.98 3.855; −6.48 3.567; −5.98 1.419; −5.48 −1.938; −4.98 −4.743; −4.48 −7.294; −3.98 −4.361; −3.48 −3.054; −2.98 −5.428; −2.48 −4.636; −1.98 −5.361; −1.48 −6.145; −0.98 −4.279; −0.48 −3.889; 0.02 −6.490; 0.52 −3.651; 1.02 −4.412; 1.52 −6.124; 2.02 −5.300; 2.52 −4.755; 3.02 −5.269; 3.52 −2.969; 4.02 −4.445; 4.52 −7.385; 5.02 −4.438; 5.52 −1.751; 6.02 1.637; 6.52 3.623; 7.02 3.890; 7.52 3.931; 8.02 3.939; 8.52 3.942; 9.02 3.943; 9.52 3.945; 10.02 3.946; 10.52 3.947; 11.02 3.947; 11.52 3.948; 12.02 3.948; 12.52 3.949
```

The vacuum level, read 1.5 Å from the cell's edge, is 3.917 eV below the slab and 3.948 above it. It changes by 0.001 eV over the next 0.7 Å inward.

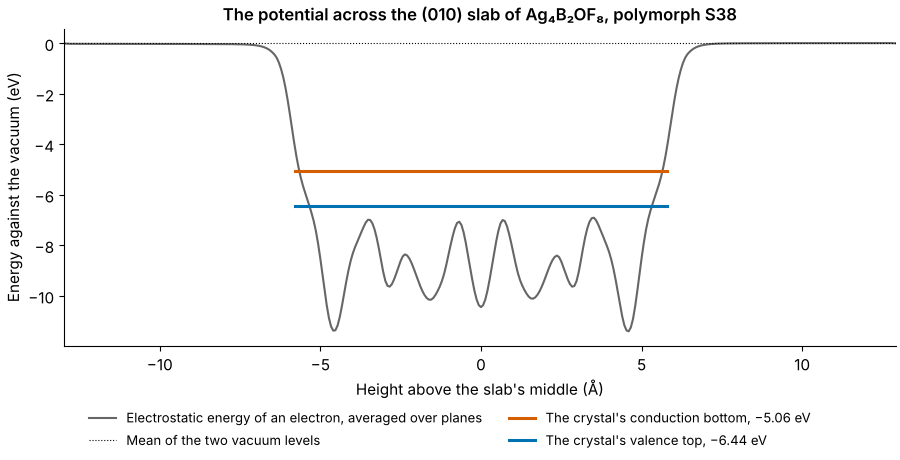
The potential across the (010) slab in r²SCAN+rVV10, with the crystal's band edges placed on it.

VASP printed the potential at each atom's core, and the levels at the k-points of the slab's highest filled one and its lowest empty one:

```
 average (electrostatic) potential at core
       1 -36.3943       2 -36.5396       3 -36.7034       4 -36.9076       5 -36.8861
       6 -36.6844       7 -36.5106       8 -36.3627       9-126.1934      10-126.2603
      11-126.2480      12-126.1616      13-124.4181      14-124.3648      15-123.5184
      16-123.1727      17-124.7398      18-124.5482      19-124.7326      20-124.7365
      21-124.9824      22-125.0912      23-124.9037      24-124.9189      25-123.7679
      26-123.5631      27-125.2954      28-125.2351      29-125.2236      30-125.2704
      31-123.5515      32-123.7617      33-124.9011      34-124.8935      35-125.0709
      36-124.9646      37-124.7117      38-124.7090      39-124.5130      40-124.7189
      41-123.1315      42-123.4916      43-124.3292      44-124.3763      45 -99.7609
      46 -99.2824      47 -99.0502      48 -99.7088      49 -99.2384      50 -99.7131
      51 -99.3924      52 -99.4085      53 -99.4062      54 -99.3784      55 -99.7140
      56 -99.6798      57 -99.2116      58 -99.0168      59 -99.2700      60 -99.7279

 k-point     6 :       0.5000    0.3333    0.0000
  band No.  band energies     occupation 
    286      -2.7438      2.00000
    287      -2.5057      2.00000
    288      -2.4782      2.00000
    289       0.3723      0.00000
    290       0.4694      0.00000
    291       0.8712      0.00000

 k-point     1 :       0.0000    0.0000    0.0000
  band No.  band energies     occupation 
    286      -2.6755      2.00000
    287      -2.5292      2.00000
    288      -2.5018      2.00000
    289      -0.9245      0.00000
    290      -0.1149      0.00000
    291       0.7790      0.00000
```

The potential at each atom's core, in eV, is compared with that at the same site of the crystal. The atoms marked as inner give the shift between the two zeros, and the others show how far the face's influence reaches.

| Atom | Height (Å) | In the slab | In the crystal | Shift | Inner |
| --- | --- | --- | --- | --- | --- |
| F 13 | −5.77 | −124.418 | −120.335 | −4.083 |  |
| F 14 | −5.52 | −124.365 | −120.237 | −4.128 |  |
| Ag 45 | −5.23 | −99.761 | −94.453 | −5.308 |  |
| B 1 | −4.89 | −36.394 | −32.029 | −4.366 |  |
| F 16 | −4.84 | −123.173 | −118.773 | −4.400 |  |
| Ag 46 | −4.66 | −99.282 | −94.590 | −4.692 |  |
| F 15 | −4.59 | −123.518 | −118.814 | −4.704 |  |
| F 19 | −4.56 | −124.733 | −120.273 | −4.460 |  |
| F 17 | −4.31 | −124.740 | −120.164 | −4.576 |  |
| Ag 47 | −4.25 | −99.050 | −94.527 | −4.523 |  |
| F 18 | −4.01 | −124.548 | −120.210 | −4.339 |  |
| O 9 | −3.70 | −126.193 | −121.526 | −4.667 |  |
| B 2 | −3.38 | −36.540 | −31.975 | −4.565 |  |
| Ag 49 | −3.10 | −99.238 | −94.559 | −4.679 |  |
| F 20 | −2.99 | −124.737 | −120.118 | −4.618 |  |
| F 21 | −2.71 | −124.982 | −120.115 | −4.867 |  |
| Ag 48 | −2.68 | −99.709 | −94.778 | −4.931 |  |
| B 3 | −2.50 | −36.703 | −31.969 | −4.734 |  |
| O 10 | −2.24 | −126.260 | −121.530 | −4.731 |  |
| F 22 | −1.88 | −125.091 | −120.272 | −4.819 | yes |
| F 23 | −1.84 | −124.904 | −120.211 | −4.693 | yes |
| Ag 50 | −1.65 | −99.713 | −94.522 | −5.191 | yes |
| F 24 | −1.58 | −124.919 | −120.162 | −4.756 | yes |
| F 25 | −1.43 | −123.768 | −118.764 | −5.004 | yes |
| B 4 | −1.36 | −36.908 | −32.032 | −4.875 | yes |
| F 26 | −1.19 | −123.563 | −118.804 | −4.759 | yes |
| F 27 | −1.08 | −125.295 | −120.233 | −5.063 | yes |
| Ag 51 | −0.56 | −99.392 | −94.593 | −4.800 | yes |
| Ag 52 | −0.13 | −99.409 | −94.450 | −4.958 | yes |
| F 28 | −0.12 | −125.235 | −120.339 | −4.897 | yes |
| Ag 53 | 0.12 | −99.406 | −94.453 | −4.953 | yes |
| F 29 | 0.13 | −125.224 | −120.335 | −4.888 | yes |
| Ag 54 | 0.57 | −99.378 | −94.590 | −4.788 | yes |
| F 30 | 1.09 | −125.270 | −120.237 | −5.033 | yes |
| F 31 | 1.20 | −123.552 | −118.814 | −4.738 | yes |
| B 5 | 1.37 | −36.886 | −32.029 | −4.857 | yes |
| F 32 | 1.43 | −123.762 | −118.773 | −4.989 | yes |
| F 33 | 1.59 | −124.901 | −120.164 | −4.737 | yes |
| Ag 55 | 1.65 | −99.714 | −94.527 | −5.187 | yes |
| F 34 | 1.85 | −124.894 | −120.210 | −4.684 | yes |
| F 35 | 1.89 | −125.071 | −120.273 | −4.798 | yes |
| O 11 | 2.25 | −126.248 | −121.526 | −4.722 |  |
| B 6 | 2.51 | −36.684 | −31.975 | −4.709 |  |
| Ag 56 | 2.68 | −99.680 | −94.778 | −4.902 |  |
| F 36 | 2.72 | −124.965 | −120.118 | −4.847 |  |
| F 37 | 2.99 | −124.712 | −120.115 | −4.597 |  |
| Ag 57 | 3.09 | −99.212 | −94.559 | −4.652 |  |
| B 7 | 3.39 | −36.511 | −31.969 | −4.541 |  |
| O 12 | 3.71 | −126.162 | −121.530 | −4.632 |  |
| F 39 | 4.02 | −124.513 | −120.211 | −4.302 |  |
| Ag 58 | 4.26 | −99.017 | −94.522 | −4.495 |  |
| F 40 | 4.32 | −124.719 | −120.162 | −4.556 |  |
| F 42 | 4.59 | −123.492 | −118.804 | −4.688 |  |
| F 38 | 4.59 | −124.709 | −120.272 | −4.437 |  |
| Ag 59 | 4.66 | −99.270 | −94.593 | −4.677 |  |
| F 41 | 4.83 | −123.132 | −118.764 | −4.367 |  |
| B 8 | 4.90 | −36.363 | −32.032 | −4.330 |  |
| Ag 60 | 5.23 | −99.728 | −94.450 | −5.278 |  |
| F 43 | 5.52 | −124.329 | −120.233 | −4.097 |  |
| F 44 | 5.78 | −124.376 | −120.339 | −4.038 |  |

The 22 inner atoms' mean shift is −4.885 eV, with a scatter of 0.144 about a slope that, if it went on, would drop 0.03 eV from the middle to a side.

So the crystal's valence top lies at 2.381 + (−4.885) = −2.504 eV on the slab's zero. The ionisation energy is 3.933 − (−2.504) = 6.436 eV, as the mean of 6.42 below and 6.45 above. The electron affinity is that less the gap, 6.436 − 1.379 = 5.057 eV.

At each point of the relaxation the driver returned the mean vacuum level and the held cores' mean potential, in eV.

| Point | Vacuum | Cores | Difference |
| --- | --- | --- | --- |
| 1 | 3.993 | −109.921 | 113.914 |
| 2 | 3.932 | −109.830 | 113.762 |

For both energies the error in eV is 0.144 for the inner cores' scatter, 0.032 for the field inside, 0.152 for the last step of the relaxation and 0.003 for the mesh, which combine as √(0.144² + 0.032² + 0.152² + 0.003²) = 0.212, with the mesh's taken from (001). The slab's highest filled level lies 0.03 eV above the crystal's valence top. Within the atoms' spheres it is 76% Ag d, 15% F p and 6% O p, with 91% on the 43% of the atoms that lie within 2.5 Å of the outermost. The slab's lowest empty level lies 0.20 eV above the crystal's conduction bottom. Within the atoms' spheres it is 45% Ag s, 18% F s and 17% Ag d, with 23% on the 43% of the atoms that lie within 2.5 Å of the outermost.

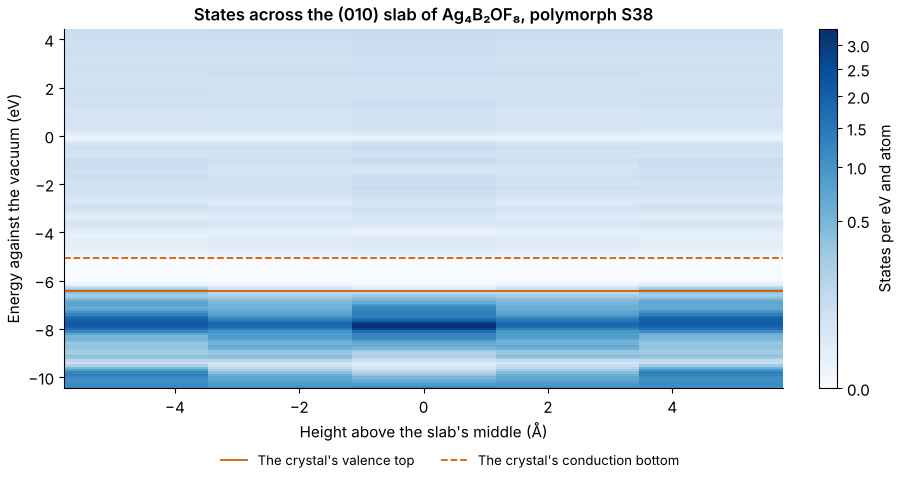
The density of states in slices across the (010) slab in r²SCAN+rVV10, counting only what lies within the atoms' spheres, with each atom shared between its two nearest slices. It comes from a 4×3×1 mesh with each level broadened by a Gaussian of 0.1 eV, so edges are blurred and a wide band can show false dips. The colour scale is stretched at its low end, so that faint states show.

These are the states per eV and atom near the edges, by slices of height in Å. Energies are in eV from the crystal's valence top.

| Energy | −5.8 to −3.5 | −3.5 to −1.2 | −1.2 to 1.2 | 1.2 to 3.5 | 3.5 to 5.8 |
| --- | --- | --- | --- | --- | --- |
| −2.37 | 0.351 | 0.581 | 0.510 | 0.565 | 0.341 |
| −2.17 | 0.322 | 0.529 | 0.638 | 0.542 | 0.314 |
| −1.97 | 0.532 | 0.785 | 1.122 | 0.736 | 0.513 |
| −1.77 | 0.724 | 0.826 | 1.280 | 0.821 | 0.620 |
| −1.57 | 1.734 | 1.402 | 2.702 | 1.322 | 1.673 |
| −1.37 | 2.123 | 1.849 | 3.190 | 1.853 | 2.080 |
| −1.17 | 1.998 | 1.357 | 1.744 | 1.403 | 2.004 |
| −0.97 | 1.283 | 0.790 | 1.344 | 0.844 | 1.389 |
| −0.77 | 0.728 | 0.602 | 1.262 | 0.625 | 0.805 |
| −0.57 | 0.719 | 0.539 | 0.948 | 0.541 | 0.699 |
| −0.37 | 0.549 | 0.418 | 0.495 | 0.424 | 0.580 |
| −0.17 | 0.264 | 0.198 | 0.296 | 0.226 | 0.267 |
| 0.03 | 0.405 | 0.111 | 0.044 | 0.121 | 0.436 |
| 0.23 | 0.026 | 0.007 | 0.002 | 0.012 | 0.048 |
| 0.43 | 0.000 | 0.000 | 0.000 | 0.000 | 0.000 |
| 0.63 | 0.000 | 0.000 | 0.000 | 0.000 | 0.000 |
| 0.83 | 0.000 | 0.000 | 0.000 | 0.000 | 0.000 |
| 1.03 | 0.000 | 0.000 | 0.000 | 0.000 | 0.000 |
| 1.23 | 0.000 | 0.000 | 0.000 | 0.000 | 0.000 |
| 1.43 | 0.001 | 0.001 | 0.002 | 0.001 | 0.001 |
| 1.63 | 0.004 | 0.006 | 0.010 | 0.006 | 0.004 |
| 1.83 | 0.009 | 0.015 | 0.022 | 0.015 | 0.009 |
| 2.03 | 0.013 | 0.020 | 0.029 | 0.019 | 0.012 |
| 2.23 | 0.008 | 0.011 | 0.016 | 0.011 | 0.008 |
| 2.43 | 0.012 | 0.009 | 0.005 | 0.009 | 0.012 |
| 2.63 | 0.025 | 0.019 | 0.013 | 0.020 | 0.025 |
| 2.83 | 0.041 | 0.039 | 0.038 | 0.038 | 0.040 |
| 3.03 | 0.014 | 0.020 | 0.028 | 0.019 | 0.014 |
| 3.23 | 0.023 | 0.033 | 0.048 | 0.033 | 0.022 |
| 3.43 | 0.063 | 0.047 | 0.060 | 0.048 | 0.063 |
| 3.63 | 0.035 | 0.023 | 0.036 | 0.024 | 0.035 |
| 3.83 | 0.026 | 0.034 | 0.054 | 0.034 | 0.026 |

### The (100) face

The slab has 60 atoms in 2 repeats of the crystal, and as cut is 12.1 Å thick. No thicker one was run in DFT.

This is VASP's electrostatic energy of an electron, averaged over planes, on the slab's own zero. Each pair is a height above the slab's middle in Å and the energy in eV.

```
−12.76 2.827; −12.26 2.827; −11.76 2.826; −11.26 2.826; −10.76 2.826; −10.26 2.825; −9.76 2.824; −9.26 2.823; −8.76 2.822; −8.26 2.820; −7.76 2.814; −7.26 2.786; −6.76 2.593; −6.26 1.117; −5.76 −1.237; −5.26 −2.271; −4.76 −3.433; −4.26 −4.779; −3.76 −7.965; −3.26 −5.980; −2.76 −7.398; −2.26 −8.208; −1.76 −3.288; −1.26 −3.651; −0.76 −4.848; −0.26 −6.765; 0.24 −5.806; 0.74 −3.755; 1.24 −2.066; 1.74 −2.921; 2.24 −5.851; 2.74 −4.426; 3.24 −6.922; 3.74 −5.400; 4.24 −1.037; 4.74 −2.509; 5.24 −3.973; 5.74 −2.565; 6.24 1.416; 6.74 4.417; 7.24 4.874; 7.74 4.949; 8.24 4.963; 8.74 4.966; 9.24 4.966; 9.74 4.966; 10.24 4.967; 10.74 4.967; 11.24 4.967; 11.74 4.967; 12.24 4.967; 12.74 4.967
```

The vacuum level, read 1.5 Å from the cell's edge, is 2.826 eV below the slab and 4.967 above it. It changes by 0.000 eV over the next 0.7 Å inward.

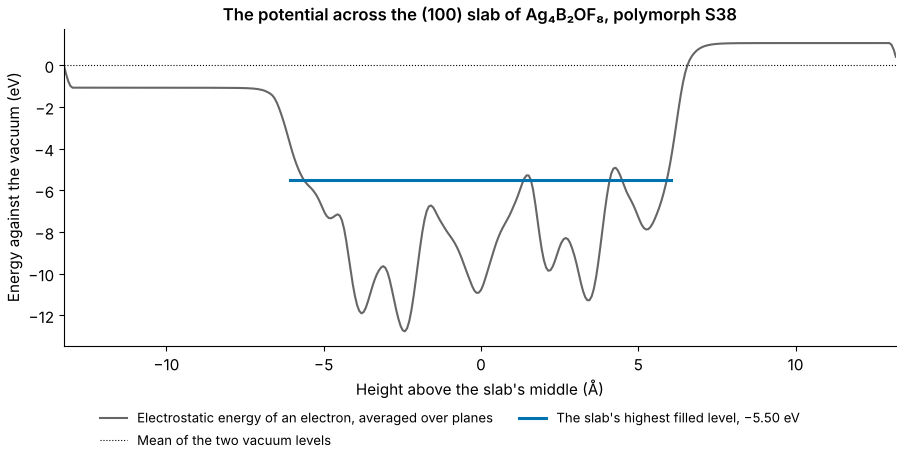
The potential across the (100) slab in r²SCAN+rVV10, with the slab's own highest filled level. The step at the cell's edge is the dipole correction.

VASP printed the potential at each atom's core, and the levels at the k-points of the slab's highest filled one and its lowest empty one:

```
 average (electrostatic) potential at core
       1 -37.2258       2 -37.6077       3 -37.5661       4 -37.2867       5 -36.5651
       6 -36.2241       7 -36.0278       8 -35.7053       9-127.0076      10-127.1470
      11-125.6733      12-125.5992      13-125.2263      14-125.4246      15-125.2232
      16-125.8703      17-125.7282      18-125.9277      19-124.2393      20-124.6288
      21-125.8601      22-125.8169      23-125.7656      24-125.4521      25-125.4029
      26-124.0260      27-125.1663      28-125.0782      29-123.6681      30-124.8571
      31-124.7503      32-124.6347      33-124.5544      34-124.2768      35-122.8485
      36-122.8971      37-124.4213      38-124.0458      39-124.2930      40-123.9801
      41-123.7833      42-121.9026      43-123.6272      44-122.1824      45-100.9644
      46-100.6968      47-100.1725      48-100.1537      49-100.2874      50-100.1170
      51 -99.5691      52 -99.7536      53 -99.2573      54 -98.9959      55 -98.8125
      56 -98.6099      57 -98.8349      58 -98.4053      59 -98.7188      60 -98.6559

 k-point     4 :       0.0000    0.3333    0.0000
  band No.  band energies     occupation 
    286      -2.1114      2.00000
    287      -1.9501      2.00000
    288      -1.6052      1.68055
    289      -1.4064      0.00000
    290      -0.4048      0.00000
    291       0.0185      0.00000

 k-point     1 :       0.0000    0.0000    0.0000
  band No.  band energies     occupation 
    286      -2.0976      2.00000
    287      -1.9474      2.00000
    288      -1.6194      1.90474
    289      -1.5816      0.90672
    290      -0.3819      0.00000
    291       0.1818      0.00000
```

The potential at each atom's core, in eV, is compared with that at the same site of the crystal. The atoms marked as inner give the shift between the two zeros, and the others show how far the face's influence reaches.

| Atom | Height (Å) | In the slab | In the crystal | Shift | Inner |
| --- | --- | --- | --- | --- | --- |
| F 13 | −6.03 | −125.226 | −120.118 | −5.108 |  |
| F 14 | −5.67 | −125.425 | −120.164 | −5.261 |  |
| B 1 | −5.11 | −37.226 | −31.975 | −5.251 |  |
| Ag 45 | −5.10 | −100.964 | −94.593 | −6.372 |  |
| F 15 | −4.86 | −125.223 | −120.210 | −5.014 |  |
| Ag 46 | −4.23 | −100.697 | −94.450 | −6.247 |  |
| F 16 | −4.10 | −125.870 | −120.335 | −5.535 |  |
| F 17 | −3.96 | −125.728 | −120.273 | −5.455 |  |
| O 9 | −3.90 | −127.008 | −121.530 | −5.478 |  |
| F 19 | −3.70 | −124.239 | −118.764 | −5.475 |  |
| Ag 47 | −3.53 | −100.172 | −94.522 | −5.650 |  |
| F 18 | −3.51 | −125.928 | −120.233 | −5.695 |  |
| B 2 | −3.18 | −37.608 | −32.029 | −5.579 |  |
| B 3 | −2.91 | −37.566 | −32.032 | −5.534 |  |
| Ag 48 | −2.75 | −100.154 | −94.559 | −5.594 |  |
| F 20 | −2.53 | −124.629 | −118.773 | −5.856 |  |
| Ag 49 | −2.51 | −100.287 | −94.527 | −5.760 |  |
| F 21 | −2.46 | −125.860 | −120.237 | −5.623 |  |
| O 10 | −2.32 | −127.147 | −121.526 | −5.621 |  |
| F 22 | −2.14 | −125.817 | −120.272 | −5.545 | yes |
| F 23 | −2.03 | −125.766 | −120.339 | −5.427 | yes |
| Ag 50 | −1.46 | −100.117 | −94.453 | −5.664 | yes |
| F 24 | −1.21 | −125.452 | −120.211 | −5.241 | yes |
| B 4 | −1.07 | −37.287 | −31.969 | −5.317 | yes |
| F 25 | −0.71 | −125.403 | −120.162 | −5.240 | yes |
| Ag 51 | −0.62 | −99.569 | −94.590 | −4.979 | yes |
| F 26 | −0.34 | −124.026 | −118.804 | −5.222 | yes |
| F 27 | −0.16 | −125.166 | −120.118 | −5.048 | yes |
| Ag 52 | −0.12 | −99.754 | −94.778 | −4.976 | yes |
| F 28 | 0.00 | −125.078 | −120.115 | −4.963 | yes |
| F 29 | 0.16 | −123.668 | −118.814 | −4.854 | yes |
| Ag 53 | 0.46 | −99.257 | −94.593 | −4.665 | yes |
| F 30 | 0.54 | −124.857 | −120.164 | −4.693 | yes |
| B 5 | 0.90 | −36.565 | −31.975 | −4.590 | yes |
| F 31 | 1.04 | −124.750 | −120.210 | −4.541 | yes |
| Ag 54 | 1.27 | −98.996 | −94.450 | −4.546 | yes |
| F 32 | 1.87 | −124.635 | −120.335 | −4.299 | yes |
| F 33 | 1.98 | −124.554 | −120.273 | −4.281 | yes |
| O 11 | 2.11 | −125.673 | −121.530 | −4.144 | yes |
| F 35 | 2.18 | −122.849 | −118.764 | −4.084 |  |
| F 34 | 2.19 | −124.277 | −120.233 | −4.044 |  |
| Ag 55 | 2.56 | −98.812 | −94.522 | −4.290 |  |
| B 6 | 2.77 | −36.224 | −32.029 | −4.195 |  |
| B 7 | 2.96 | −36.028 | −32.032 | −3.995 |  |
| Ag 56 | 3.04 | −98.610 | −94.559 | −4.050 |  |
| Ag 57 | 3.35 | −98.835 | −94.527 | −4.308 |  |
| F 36 | 3.37 | −122.897 | −118.773 | −4.124 |  |
| F 37 | 3.47 | −124.421 | −120.237 | −4.184 |  |
| O 12 | 3.60 | −125.599 | −121.526 | −4.073 |  |
| F 38 | 3.66 | −124.046 | −120.272 | −3.774 |  |
| F 39 | 3.90 | −124.293 | −120.339 | −3.954 |  |
| Ag 58 | 4.50 | −98.405 | −94.453 | −3.952 |  |
| F 40 | 4.70 | −123.980 | −120.211 | −3.769 |  |
| B 8 | 4.87 | −35.705 | −31.969 | −3.736 |  |
| F 41 | 5.25 | −123.783 | −120.162 | −3.621 |  |
| Ag 59 | 5.25 | −98.719 | −94.590 | −4.128 |  |
| F 42 | 5.39 | −121.903 | −118.804 | −3.099 |  |
| Ag 60 | 5.72 | −98.656 | −94.778 | −3.878 |  |
| F 43 | 5.86 | −123.627 | −120.115 | −3.512 |  |
| F 44 | 6.02 | −122.182 | −118.814 | −3.368 |  |

The 20 inner atoms' mean shift is −4.912 eV, with a scatter of 0.102 about a slope that, if it went on, would drop 2.02 eV from the middle to a side.

No band edges are taken from this face, since its two sides differ, and its middle holds a field of about 0.3 V/Å, in a slab 12 Å thick. Its own highest filled level lies 4.43 and 6.57 eV under the vacuum below and above.

### The hybrid's correction

A semilocal functional usually puts a crystal's filled levels too high and its gap too narrow. The effect of the hybrid HSE06 is found on a thin slab of 30 atoms cut on (001) and relaxed in PET-MAD, and on the crystal. Each is run in both functionals at one geometry, cutoff (500 eV) and mesh, so that those errors cancel. The slab gives the move of the valence top against the vacuum, and the crystal the change of the gap.

The thin slab in r²SCAN+rVV10, with its cycles, its levels at the two edges and its planar average:

```
       N       E                     dE             d eps       ncg     rms          rms(c)
DAV:   1    -0.295134121944E+03   -0.29513E+03   -0.68388E+00  2400   0.150E+01    0.225E+00
DAV:   2    -0.295110938425E+03    0.23184E-01   -0.44085E-01  2790   0.465E+00    0.179E+00
DAV:   3    -0.295073643589E+03    0.37295E-01   -0.17947E-01  2955   0.249E+00    0.917E-01
DAV:   4    -0.295073314711E+03    0.32888E-03   -0.11599E-02  2850   0.689E-01    0.705E-01
DAV:   5    -0.295066031237E+03    0.72835E-02   -0.17026E-02  2820   0.124E+00    0.189E-01
DAV:   6    -0.295066354492E+03   -0.32326E-03   -0.38170E-03  2700   0.398E-01    0.127E-01
DAV:   7    -0.295066295855E+03    0.58638E-04   -0.11076E-03  3000   0.226E-01    0.960E-02
DAV:   8    -0.295066073030E+03    0.22282E-03   -0.84623E-04  2850   0.216E-01    0.484E-02
DAV:   9    -0.295066393141E+03   -0.32011E-03   -0.86823E-04  2880   0.251E-01    0.364E-02
DAV:  10    -0.295066961310E+03   -0.56817E-03   -0.53746E-04  2640   0.130E-01    0.297E-02
DAV:  11    -0.295067374125E+03   -0.41282E-03   -0.86626E-05  2130   0.574E-02    0.189E-02
DAV:  12    -0.295068323348E+03   -0.94922E-03   -0.29534E-04  2310   0.115E-01    0.184E-02
DAV:  13    -0.295068470686E+03   -0.14734E-03   -0.55964E-05  2220   0.468E-02    0.140E-02
DAV:  14    -0.295068683082E+03   -0.21240E-03   -0.62305E-05  1935   0.629E-02    0.101E-02
DAV:  15    -0.295068723224E+03   -0.40141E-04   -0.32101E-05  1980   0.234E-02    0.152E-02
DAV:  16    -0.295068736341E+03   -0.13117E-04   -0.33701E-06  1440   0.196E-02    0.119E-02
DAV:  17    -0.295068779985E+03   -0.43643E-04   -0.14662E-05  1305   0.436E-02    0.480E-03
DAV:  18    -0.295068701016E+03    0.78968E-04   -0.33336E-05  1815   0.200E-02    0.120E-02
DAV:  19    -0.295068714989E+03   -0.13973E-04   -0.38469E-06  1320   0.198E-02    0.898E-03
DAV:  20    -0.295068713260E+03    0.17289E-05   -0.59768E-06  1275   0.192E-02
   1 F= -.29506871E+03 E0= -.29506871E+03  d E =-.721806E-29

 k-point     1 :       0.0000    0.0000    0.0000
  band No.  band energies     occupation 
    142      -3.8463      2.00000
    143      -3.6751      2.00000
    144      -3.4271      2.00000
    145      -1.8789      0.00000
    146      -0.1840      0.00000
    147       0.8482      0.00000

−10.83 3.809; −10.33 3.809; −9.83 3.808; −9.33 3.806; −8.83 3.805; −8.33 3.804; −7.83 3.802; −7.33 3.801; −6.83 3.800; −6.33 3.798; −5.83 3.790; −5.33 3.731; −4.83 3.290; −4.33 0.408; −3.83 −4.542; −3.33 −10.387; −2.83 −10.217; −2.33 −4.434; −1.83 −2.178; −1.33 −0.686; −0.83 −4.651; −0.33 −7.816; 0.17 −10.557; 0.67 −7.903; 1.17 −3.462; 1.67 −1.180; 2.17 −3.114; 2.67 −6.916; 3.17 −10.344; 3.67 −9.147; 4.17 −2.536; 4.67 1.861; 5.17 3.484; 5.67 3.670; 6.17 3.694; 6.67 3.698; 7.17 3.699; 7.67 3.700; 8.17 3.701; 8.67 3.702; 9.17 3.704; 9.67 3.705; 10.17 3.706; 10.67 3.707
```

The crystal in r²SCAN+rVV10:

```
       N       E                     dE             d eps       ncg     rms          rms(c)
DAV:   1    -0.296889729247E+03   -0.29689E+03   -0.59203E+00  3540   0.140E+01    0.206E+00
DAV:   2    -0.296852732545E+03    0.36997E-01   -0.34060E-01  4365   0.432E+00    0.123E+00
DAV:   3    -0.296847691749E+03    0.50408E-02   -0.77126E-02  4350   0.138E+00    0.490E-01
DAV:   4    -0.296847612180E+03    0.79569E-04   -0.61633E-03  4305   0.552E-01    0.184E-01
DAV:   5    -0.296847388760E+03    0.22342E-03   -0.88580E-04  4395   0.205E-01    0.374E-02
DAV:   6    -0.296847435294E+03   -0.46534E-04   -0.21877E-04  4035   0.110E-01    0.197E-02
DAV:   7    -0.296847443685E+03   -0.83908E-05   -0.31869E-05  2895   0.397E-02
   1 F= -.29684744E+03 E0= -.29684744E+03  d E =-.516704E-50

 k-point     5 :       0.0000    0.0000    0.5000
  band No.  band energies     occupation 
    142       1.9273      2.00000
    143       2.1139      2.00000
    144       2.3813      2.00000
    145       4.1569      0.00000
    146       5.2085      0.00000
    147       7.1113      0.00000

 k-point     1 :       0.0000    0.0000    0.0000
  band No.  band energies     occupation 
    142       2.0016      2.00000
    143       2.0723      2.00000
    144       2.3790      2.00000
    145       3.7604      0.00000
    146       6.1793      0.00000
    147       6.4536      0.00000
```

The thin slab in HSE06, with its cycles, its levels at the two edges and its planar average:

```
       N       E                     dE             d eps       ncg     rms          rms(c)
DAV:   1    -0.146272941579E+03   -0.14627E+03   -0.67373E+00  2580   0.146E+01    0.268E+00
DAV:   2    -0.146333728221E+03   -0.60787E-01   -0.45740E-01  2610   0.409E+00    0.217E+00
DAV:   3    -0.146251579647E+03    0.82149E-01   -0.89738E-01  2865   0.561E+00    0.160E+00
DAV:   4    -0.146229680264E+03    0.21899E-01   -0.76595E-02  2550   0.224E+00    0.101E+00
DAV:   5    -0.146288925684E+03   -0.59245E-01   -0.50390E-01  2520   0.478E+00    0.183E+00
DAV:   6    -0.146233856450E+03    0.55069E-01   -0.60429E-02  2550   0.211E+00    0.107E+00
DAV:   7    -0.146221958183E+03    0.11898E-01   -0.40016E-02  2670   0.106E+00    0.492E-01
DAV:   8    -0.146220814609E+03    0.11436E-02   -0.33879E-02  2715   0.106E+00    0.111E-01
DAV:   9    -0.146222234267E+03   -0.14197E-02   -0.30428E-03  2700   0.302E-01    0.159E-01
DAV:  10    -0.146221859068E+03    0.37520E-03   -0.63773E-04  2640   0.217E-01    0.615E-02
DAV:  11    -0.146221962528E+03   -0.10346E-03   -0.50732E-04  2475   0.126E-01    0.217E-02
DAV:  12    -0.146222067711E+03   -0.10518E-03   -0.12082E-04  2730   0.116E-01    0.197E-02
DAV:  13    -0.146222205428E+03   -0.13772E-03   -0.10645E-04  2190   0.939E-02    0.259E-02
DAV:  14    -0.146222321770E+03   -0.11634E-03   -0.85411E-05  2550   0.431E-02    0.443E-02
DAV:  15    -0.146222363308E+03   -0.41538E-04   -0.50064E-05  2355   0.627E-02    0.181E-02
DAV:  16    -0.146222389856E+03   -0.26548E-04   -0.43525E-05  2220   0.316E-02    0.241E-03
DAV:  17    -0.146222409396E+03   -0.19540E-04   -0.72252E-06  1665   0.171E-02    0.572E-03
DAV:  18    -0.146222417007E+03   -0.76113E-05   -0.16234E-06  1335   0.123E-02    0.324E-03
DAV:  19    -0.146222424457E+03   -0.74495E-05   -0.87722E-07  1275   0.815E-03    0.111E-03
DAV:  20    -0.146222429081E+03   -0.46245E-05   -0.56423E-07  1320   0.528E-03    0.166E-03
DAV:  21    -0.146222432196E+03   -0.31148E-05   -0.42700E-07  1275   0.544E-03    0.961E-04
DAV:  22    -0.146222435862E+03   -0.36655E-05   -0.27594E-07  1275   0.521E-03    0.108E-03
DAV:  23    -0.146222438818E+03   -0.29569E-05   -0.23040E-07  1410   0.276E-03
   1 F= -.14622244E+03 E0= -.14622244E+03  d E =-.508092E-60

 k-point     1 :       0.0000    0.0000    0.0000
  band No.  band energies     occupation 
    142      -4.8831      2.00000
    143      -4.7047      2.00000
    144      -4.4314      2.00000
    145      -1.4524      0.00000
    146       0.2796      0.00000
    147       1.3008      0.00000

−10.83 3.814; −10.33 3.814; −9.83 3.814; −9.33 3.814; −8.83 3.814; −8.33 3.813; −7.83 3.813; −7.33 3.813; −6.83 3.813; −6.33 3.812; −5.83 3.803; −5.33 3.745; −4.83 3.305; −4.33 0.428; −3.83 −4.505; −3.33 −10.332; −2.83 −10.173; −2.33 −4.444; −1.83 −2.236; −1.33 −0.754; −0.83 −4.704; −0.33 −7.832; 0.17 −10.559; 0.67 −7.929; 1.17 −3.527; 1.67 −1.262; 2.17 −3.179; 2.67 −6.925; 3.17 −10.309; 3.67 −9.112; 4.17 −2.513; 4.67 1.873; 5.17 3.492; 5.67 3.677; 6.17 3.702; 6.67 3.705; 7.17 3.706; 7.67 3.706; 8.17 3.706; 8.67 3.706; 9.17 3.707; 9.67 3.707; 10.17 3.707; 10.67 3.707
```

The crystal in HSE06:

```
       N       E                     dE             d eps       ncg     rms          rms(c)
DAV:   1    -0.146665307405E+03   -0.14667E+03   -0.58280E+00  4095   0.142E+01    0.262E+00
DAV:   2    -0.146725556654E+03   -0.60249E-01   -0.42924E-01  4305   0.401E+00    0.214E+00
DAV:   3    -0.146676789362E+03    0.48767E-01   -0.10199E+00  4755   0.652E+00    0.191E+00
DAV:   4    -0.146628482795E+03    0.48307E-01   -0.11264E-01  4080   0.288E+00    0.111E+00
DAV:   5    -0.146638064237E+03   -0.95814E-02   -0.21921E-01  4260   0.301E+00    0.836E-01
DAV:   6    -0.146634258803E+03    0.38054E-02   -0.17906E-02  4305   0.806E-01    0.833E-01
DAV:   7    -0.146619837064E+03    0.14422E-01   -0.49148E-02  4320   0.163E+00    0.648E-02
DAV:   8    -0.146622636067E+03   -0.27990E-02   -0.78256E-03  4200   0.390E-01    0.128E-01
DAV:   9    -0.146622389509E+03    0.24656E-03   -0.63364E-04  4080   0.245E-01    0.345E-02
DAV:  10    -0.146622514592E+03   -0.12508E-03   -0.64231E-04  4365   0.133E-01    0.737E-02
DAV:  11    -0.146622408520E+03    0.10607E-03   -0.17414E-04  4320   0.132E-01    0.192E-02
DAV:  12    -0.146622420715E+03   -0.12195E-04   -0.68816E-05  3810   0.299E-02    0.707E-03
DAV:  13    -0.146622424799E+03   -0.40840E-05   -0.23786E-06  2190   0.194E-02    0.107E-02
DAV:  14    -0.146622425982E+03   -0.11830E-05   -0.65220E-06  2910   0.155E-02
   1 F= -.14662243E+03 E0= -.14662243E+03  d E =-.348830E-26

 k-point     5 :       0.0000    0.0000    0.5000
  band No.  band energies     occupation 
    142       0.9399      2.00000
    143       1.1385      2.00000
    144       1.4635      2.00000
    145       4.6732      0.00000
    146       5.7004      0.00000
    147       7.6766      0.00000

 k-point     1 :       0.0000    0.0000    0.0000
  band No.  band energies     occupation 
    142       1.0075      2.00000
    143       1.1045      2.00000
    144       1.4597      2.00000
    145       4.2747      0.00000
    146       6.7100      0.00000
    147       7.0036      0.00000
```

| eV | r²SCAN+rVV10 | HSE06 |
| --- | --- | --- |
| Slab (3×3×1): vacuum level | 3.756 | 3.760 |
| Slab: highest filled level | −3.427 | −4.431 |
| Slab: their difference | 7.183 | 8.191 |
| Crystal (2×2×2): highest filled level | 2.381 | 1.464 |
| Crystal: lowest empty level | 3.760 | 4.275 |
| Crystal: gap on that mesh | 1.379 | 2.811 |

HSE06 changes the ionisation energy by 8.191 − 7.183 = +1.008 eV, and the gap by +1.432 eV, to 2.81. The electron affinity therefore changes by −0.424 eV. These changes are applied to every face, which assumes that the thin slab's levels respond as the crystal's do. As a test, the thin slab's own gap goes from 1.548 to 2.979 eV, a change that differs from the crystal's by 0.001 eV. That is taken as the error of the shift, though it tests the gap and not the valence top alone.

### The alignment

| Face | Ionisation energy, r²SCAN+rVV10 (eV) | Electron affinity (eV) | Ionisation energy, shifted by HSE06 (eV) | Electron affinity (eV) |
| --- | --- | --- | --- | --- |
| (001) | 6.85 | 5.47 | 7.86 | 5.05 |
| (010) | 6.44 | 5.06 | 7.44 | 4.63 |

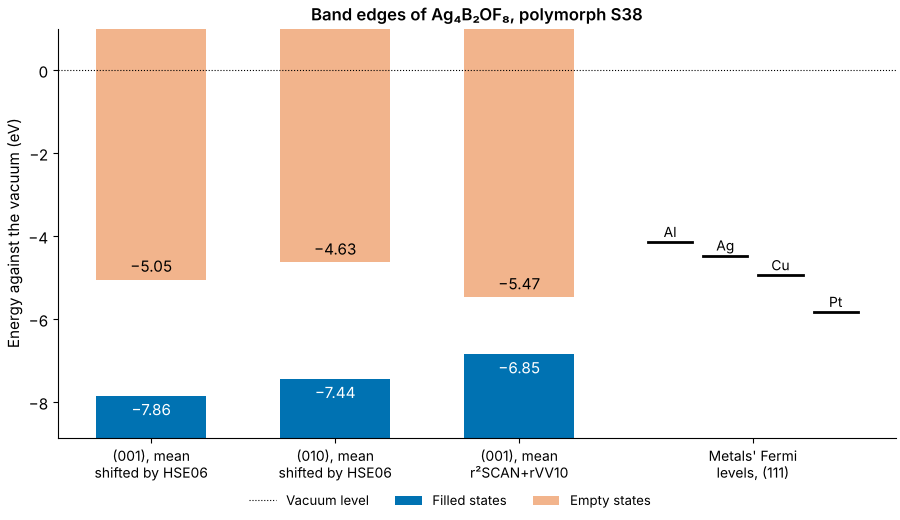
The band edges against the vacuum, face by face, beside the Fermi levels of metals as calculated in r²SCAN+rVV10. A mean is that of a slab's two unlike sides.

In r²SCAN+rVV10 the (001) slab has no state as much as 0.15 eV inside the crystal's gap, on its k-mesh.

By the Schottky–Mott rule a metal of work function Φ has a barrier of Φ less the affinity for electrons, and of the ionisation energy less Φ for holes. A negative barrier means that carriers spill in. Real interfaces have states of their own, which draw the barriers toward a common value. The metals' work functions come from (111) slabs, calculated in r²SCAN+rVV10 by the same method. For each, the Fermi level and the planar average were:

```
Al, 9 layers, 20×20×1 mesh

 E-fermi :   4.0038     XC(G=0):  -7.6679     alpha+bet : -9.9940

−14.64 8.146; −13.14 8.146; −11.64 8.032; −10.14 3.371; −8.64 −3.695; −7.14 −11.490; −5.64 3.044; −4.14 −6.661; −2.64 −9.401; −1.14 3.188; 0.36 −9.142; 1.86 −6.858; 3.36 3.047; 4.86 −11.383; 6.36 −4.547; 7.86 2.814; 9.36 −13.411; 10.86 7.278; 12.36 8.130; 13.86 8.147; 15.36 8.145
```

So Al has 8.146 − (4.004) = 4.14 eV.

```
Ag, 9 layers, 20×20×1 mesh

 E-fermi :   3.0705     XC(G=0):  -8.9833     alpha+bet : -6.3007

−15.12 7.538; −13.62 7.537; −12.12 7.489; −10.62 5.384; −9.12 −10.134; −7.62 −4.396; −6.12 2.654; −4.62 −13.264; −3.12 0.235; −1.62 −0.237; −0.12 −13.071; 1.38 2.918; 2.88 −5.026; 4.38 −9.917; 5.88 3.656; 7.38 −9.875; 8.88 −4.741; 10.38 3.585; 11.88 7.450; 13.38 7.536; 14.88 7.538
```

So Ag has 7.538 − (3.070) = 4.47 eV.

```
Cu, 10 layers, 22×22×1 mesh

 E-fermi :   1.7365     XC(G=0):  -9.4817     alpha+bet : -7.3724

−14.81 6.679; −13.31 6.674; −11.81 6.627; −10.31 4.255; −8.81 −5.879; −7.31 −8.695; −5.81 −1.137; −4.31 0.255; −2.81 −7.567; −1.31 −7.301; 0.19 0.661; 1.69 −1.623; 3.19 −9.003; 4.69 −5.147; 6.19 1.355; 7.69 −3.765; 9.19 −9.046; 10.69 5.743; 12.19 6.656; 13.69 6.675; 15.19 6.680
```

So Cu has 6.679 − (1.736) = 4.94 eV.

```
Pt, 9 layers, 20×20×1 mesh

 E-fermi :   4.3449     XC(G=0): -10.1580     alpha+bet : -9.2344

−14.69 10.172; −13.19 10.170; −11.69 10.127; −10.19 6.765; −8.69 −10.223; −7.19 −10.721; −5.69 3.965; −4.19 −12.144; −2.69 −10.215; −1.19 3.995; 0.31 −12.902; 1.81 −9.117; 3.31 3.831; 4.81 −13.684; 6.31 −8.427; 7.81 4.113; 9.31 −14.334; 10.81 9.616; 12.31 10.164; 13.81 10.171; 15.31 10.172
```

So Pt has 10.172 − (4.345) = 5.83 eV.

The barriers are those on (001), as the mean of its two sides, in the HSE06-shifted levels, whose ionisation energy is 7.86 eV and affinity 5.05 eV. Another face's differ as its edges do.

| Metal | Φ on (111) (eV) | Barrier for electrons (eV) | Barrier for holes (eV) |
| --- | --- | --- | --- |
| Al | 4.14 | −0.90 | 3.71 |
| Ag | 4.47 | −0.58 | 3.39 |
| Cu | 4.94 | −0.10 | 2.91 |
| Pt | 5.83 | 0.78 | 2.03 |



### Result

On (001), the lowest of the faces that give band edges in DFT, the ionisation energy is 7.86 ± 0.04 eV and the electron affinity 5.05 ± 0.04 eV in the HSE06-shifted levels, with a gap of 2.81 eV. These are the means of its two unlike sides. The error in eV is 0.034 for the inner cores' scatter, 0.012 for the field inside, 0.026 for the last step of the relaxation, 0.003 for the mesh and 0.001 for the hybrid's shift, which combine as √(0.034² + 0.012² + 0.026² + 0.003² + 0.001²) = 0.045, and leaves out the functional's own. In r²SCAN+rVV10 they are 6.85 and 5.47 eV, which shows how much the functional matters. In the HSE06-shifted levels they are 7.44 and 4.63 eV on (010).

By the Schottky–Mott rule, which ignores the interface's own states, the barrier for electrons from Al is none, and that for holes from Pt is 2.03 eV. Water's redox levels weren't simulated, so nothing is claimed about splitting it.

### Limits

The faces are clean and in vacuum. Water, adsorbates or another termination add dipoles, which would move these levels. Spin–orbit coupling is left out, and would move an edge that lies on a heavy element. (100) gives no band edges, since its two sides differ, and its middle holds a field of about 0.3 V/Å, in a slab 12 Å thick.
